# Simulated properties of ScTl8FeBr12Cl2, polymorph F2 (part 4 of 4)

The nominal charges in ScTl8FeBr12Cl2 are Sc +3, Tl +1, Fe +3, Br -1 and Cl -1. A structure search gave the polymorphs and their orderings their names. “The learned potential” is the interatomic potential of that search. PET-MAD and PET-OMat are open learned potentials, and are named wherever they're used. These logs supplement a report on the compound, whose other calculations supply the inputs that aren't derived here.

F2-1, one ordering of polymorph F2, as relaxed in r²SCAN+rVV10 with no U, in fractional coordinates:
P-1; a 9.290, b 12.099, c 14.270, α 70.5, β 89.9, γ 89.9
Sc 1c 0.000 0.500 0.000
Sc 1d 0.500 0.000 0.000
Tl 2i 0.250 0.266 0.747
Tl 2i 0.250 0.767 0.747
Tl 2i 0.771 0.491 0.753
Tl 2i 0.899 0.842 0.476
Tl 2i 0.105 0.842 0.981
Tl 2i 0.271 0.012 0.246
Tl 2i 0.396 0.343 0.978
Tl 2i 0.602 0.341 0.479
Fe 1g 0.000 0.500 0.500
Fe 1f 0.500 0.000 0.500
Br 2i 0.080 0.684 0.359
Br 2i 0.912 0.688 0.851
Br 2i 0.735 0.409 0.010
Br 2i 0.765 0.909 0.010
Br 2i 0.071 0.005 0.754
Br 2i 0.571 0.905 0.375
Br 2i 0.930 0.403 0.376
Br 2i 0.589 0.187 0.850
Br 2i 0.421 0.185 0.360
Br 2i 0.240 0.915 0.503
Br 2i 0.260 0.415 0.503
Br 2i 0.572 0.496 0.248
Cl 2i 0.067 0.397 0.884
Cl 2i 0.433 0.896 0.885
Sc has 6 Br/Cl at 2.46–2.68 Å; Tl has 7 or 8 Br/Cl at 3.18–3.82 Å (uncounted ones from 3.86); Fe has 6 Br at 2.51–2.62 Å.
By those neighbours, no two Sc share an anion; the Tl polyhedra share corners, edges and faces with one another and form a three-dimensional network; no two Fe share an anion. All the bonds between cations and anions together form a three-dimensional network.

A calculation below may use another cell or other axes, or relax the structure again.

## Native point defects in polymorph F2 of ScTl₈FeBr₁₂Cl₂

### The set-up

The host is state F2-1, which belongs to polymorph F2. Its space group is P-1, with 48 atoms in its smallest cell. Only one of the polymorph's orderings was used, and it stands for orderings with 39% of the weight at 300 K.

Each defect is put in a supercell of 96 atoms, whose edges are 15.24, 15.27 and 15.32 Å and whose angles are 112.3°, 67.7° and 105.0°. A defect lies 15.24 Å from its nearest image. The supercell's vectors are the rows (1, −1, 0), (1, 1, 0) and (0, −1, 1) in the small cell's. The cell is held at the perfect crystal's size and shape, as suits a dilute defect, and all the atoms move, with no symmetry imposed.

The energies are from VASP in r²SCAN+rVV10, with plane waves to 330 eV and lighter PAW datasets than the crystal's own relaxation had, as is usual for supercells. The supercell has one k-point, (0.230, 0.270, 0.250), chosen so that the waves of the shortest lattice vectors are small there, which is meant to average a defect level's dispersion. A second point, (0.188, 0.228, −0.292), is used to measure the error of that choice. VASP's output for the small cell, with these settings, ended as follows.

```
       N       E                     dE             d eps       ncg     rms          rms(c)
...
DAV:  13    -0.128465382519E+04   -0.29513E-01   -0.86793E-02 11720   0.111E+00    0.132E+00
DAV:  14    -0.128465309073E+04    0.73447E-03   -0.45524E-02 10870   0.111E+00    0.635E-01
DAV:  15    -0.128465431368E+04   -0.12230E-02   -0.79212E-03 10320   0.223E-01    0.418E-01
DAV:  16    -0.128465463505E+04   -0.32137E-03   -0.28853E-03 11490   0.174E-01    0.273E-01
DAV:  17    -0.128465470284E+04   -0.67788E-04   -0.17608E-03  9850   0.161E-01    0.136E-01
DAV:  18    -0.128465489436E+04   -0.19153E-03   -0.49803E-04  9690   0.613E-02    0.522E-02
DAV:  19    -0.128465498061E+04   -0.86245E-04   -0.17164E-04  9700   0.616E-02    0.634E-02
DAV:  20    -0.128465498806E+04   -0.74540E-05   -0.95402E-05  7960   0.248E-02
   1 F= -.12846550E+04 E0= -.12846550E+04  d E =-.417966E-17  mag=    -0.0000

  free  energy   TOTEN  =     -1284.65498806 eV
  energy  without entropy=    -1284.65498806  energy(sigma->0) =    -1284.65498806
```

The perfect supercell's runs took 20 min of wall time on 16 CPU cores. VASP's last iterations for it, and its energy in eV, were these.

```
       N       E                     dE             d eps       ncg     rms          rms(c)
...
DAV:  14    -0.256937601295E+04   -0.90066E-02   -0.11851E-01  2624   0.816E-01    0.845E-01
DAV:  15    -0.256938113347E+04   -0.51205E-02   -0.25320E-02  2400   0.534E-01    0.641E-01
DAV:  16    -0.256938137534E+04   -0.24188E-03   -0.80206E-03  2136   0.288E-01    0.295E-01
DAV:  17    -0.256938231066E+04   -0.93532E-03   -0.26641E-03  1976   0.119E-01    0.183E-01
DAV:  18    -0.256938306868E+04   -0.75802E-03   -0.26432E-03  2104   0.159E-01    0.116E-01
DAV:  19    -0.256938309033E+04   -0.21656E-04   -0.83508E-04  1280   0.107E-01
   1 F= -.25693831E+04 E0= -.25693831E+04  d E =-.149495E-15  mag=    -0.0000

  free  energy   TOTEN  =     -2569.38309033 eV
  energy  without entropy=    -2569.38309033  energy(sigma->0) =    -2569.38309033
```

With the second sampling of k, which measures the error of the first, it gave this.

```
   1 F= -.25693725E+04 E0= -.25693725E+04  d E =-.228908E-11  mag=    -0.0000
```

Its levels round the gap, in eV, were these.

```
 spin component 1
 k-point     1 :       0.2300    0.2700    0.2500
  band No.  band energies     occupation
    437       0.9205      1.00000
    438       0.9441      1.00000
    439       0.9960      1.00000
    440       1.0051      1.00000
    441       1.0250      1.00000
    442       1.0463      1.00000
    443       2.6176      0.00000
    444       2.6319      0.00000
    445       2.6555      0.00000
    446       2.6588      0.00000
    447       2.6722      0.00000
    448       2.6732      0.00000
 spin component 2
 k-point     1 :       0.2300    0.2700    0.2500
  band No.  band energies     occupation
    437       0.9092      1.00000
    438       0.9479      1.00000
    439       0.9899      1.00000
    440       1.0039      1.00000
    441       1.0260      1.00000
    442       1.0539      1.00000
    443       2.6222      0.00000
    444       2.6373      0.00000
    445       2.6552      0.00000
    446       2.6557      0.00000
    447       2.6703      0.00000
    448       2.6729      0.00000
```

It printed this electrostatic potential at each atom, as an electron's energy in eV. Its atoms are Cl 1 to 8, Sc 9 to 12, Fe 13 to 16, Br 17 to 64 and Tl 65 to 96.

```
       1 -96.3252       2 -96.3251       3 -96.3249       4 -96.3251       5 -96.3250
       6 -96.3252       7 -96.3249       8 -96.3252       9 -53.9926      10 -53.9897
      11 -53.9926      12 -53.9898      13 -55.4449      14 -55.4439      15 -55.4449
      16 -55.4440      17 -67.8937      18 -67.7692      19 -68.0848      20 -68.0819
      21 -68.0848      22 -68.0820      23 -67.8938      24 -67.7692      25 -67.2198
      26 -67.2199      27 -67.8734      28 -67.8700      29 -67.7684      30 -67.8911
      31 -68.1117      32 -68.1111      33 -68.1117      34 -68.1109      35 -67.8735
      36 -67.8700      37 -67.7684      38 -67.8911      39 -67.2181      40 -67.2181
      41 -67.8937      42 -67.7691      43 -68.0848      44 -68.0819      45 -68.0848
      46 -68.0820      47 -67.8936      48 -67.7692      49 -67.2200      50 -67.2198
      51 -67.8735      52 -67.8698      53 -67.7684      54 -67.8911      55 -68.1116
      56 -68.1109      57 -68.1116      58 -68.1111      59 -67.8733      60 -67.8700
      61 -67.7683      62 -67.8910      63 -67.2181      64 -67.2181      65 -92.5778
      66 -92.5843      67 -92.4443      68 -92.4443      69 -92.5183      70 -92.5411
      71 -92.5183      72 -92.5411      73 -92.5778      74 -92.5843      75 -92.4436
      76 -92.4436      77 -92.5398      78 -92.5186      79 -92.5398      80 -92.5186
      81 -92.5778      82 -92.5843      83 -92.4443      84 -92.4443      85 -92.5183
      86 -92.5411      87 -92.5183      88 -92.5411      89 -92.5778      90 -92.5843
      91 -92.4436      92 -92.4436      93 -92.5398      94 -92.5186      95 -92.5398
      96 -92.5186
```

With these settings the largest force in the small cell was 0.052 eV/Å, so its atoms were relaxed again, which left 0.015 eV/Å on a 3×2×2 mesh. All the work on the small cell took 35 min of wall time on 60 CPU cores. The perfect supercell's energy is −2569.3831 eV, or −26.7644 eV per atom, against −1284.6550/48 = −26.7636 from the small cell on that mesh. Defects are compared with the perfect supercell, and the second sampling shows how much of that difference cancels. The ions' moments start with 1 Fe up and 1 Fe down in the cell of 48 atoms, an order taken from the study of its magnetism. A Hubbard term is added, with U − J = 2.5 eV on the d shell of Fe (fitted so that the shell has HSE06's moment in polymorph F1), in the crystal and in every phase that holds that element.

A defect's formation energy is

E_f = E_defect − E_perfect + E_corr − Σ n_i μ_i + q (E_v + E_F),

where n_i atoms of element i are added from a reservoir at the chemical potential μ_i, q is the defect's charge, E_v is the top of the valence band, E_F is the Fermi level above it, and E_corr removes what the charge owes to the cell's finite size. The sections that follow find each term.

The builds of VASP (r numbers its revisions) were r9 and r10 for the crystal's own cells, and r8 and an earlier one for the competing phases.

### The band edges and the screening

These are the small cell's levels, in eV, at the k-points that hold the valence band's top and the conduction band's bottom.

```
 spin component 2
 k-point     4 :       0.3333    0.5000    0.0000
  band No.  band energies     occupation
    218       0.9120      1.00000
    219       0.9209      1.00000
    220       1.0899      1.00000
    221       1.1165      1.00000
    222       2.6302      0.00000
    223       2.6594      0.00000
    224       2.6656      0.00000

 spin component 1
 k-point     7 :       0.0000    0.5000    0.5000
  band No.  band energies     occupation
    219       0.8580      1.00000
    220       0.9230      1.00000
    221       0.9724      1.00000
    222       2.5732      0.00000
    223       2.6476      0.00000
    224       2.6711      0.00000
    225       2.7656      0.00000
```

In the small cell the valence band's top is at 1.117 eV and the conduction band's bottom at 2.573 eV, from the cell's mean electrostatic potential. That is a gap of 1.46 eV with the Hubbard term, against 1.01 eV with the fuller PAW datasets and cutoff of the crystal's own relaxation and no such term, where the spins were also parallel.

The edges aren't shifted to a hybrid functional's here, so E_v = 1.117 eV and the gap of 1.46 eV are those of r²SCAN+rVV10+U. The calculation of the optical properties, which has its error bar, gave this polymorph an HSE06 gap of 2.00 eV, 0.54 eV wider than the one used here. So a level's distance from an edge may be off by about that much, and the free carriers are probably overcounted.

A charged defect is screened by both the electrons and the relaxed ions, so its correction needs the static permittivity.

The tensor is the one that DFT gave for this polymorph's dielectric response, and its principal values are 13.6, 16.1 and 19.6.

| Static permittivity | x | y | z |
|---|---|---|---|
| x | 16.07 | 0.00 | 0.00 |
| y | 0.00 | 19.51 | −0.77 |
| z | 0.00 | −0.77 | 13.71 |

### The chemical potentials

The potentials must add up to the crystal's energy, and mustn't be so high that another phase would grow instead. From the competing phases that the structure search had relaxed in its learned potential, those that bound this region were picked, with the pure elements, and calculated with the supercells' settings. Each takes the form that that potential puts lowest at 0 K, or a nearly equal one, so molecular elements are solids or lone molecules with no thermal energy. A U suits ions and not metals, so the pure metals that have one, and their alloys, may be far too high, the more so if they ran without moments. That shifts their Δμ and every value against the pure elements, but cancels under any condition that those phases don't bound. A phase whose cell had already been relaxed in DFT, for the crystal's stability, keeps that cell, and only its atoms move.

VASP's last line for each phase is this, with the cell that it's for.

```
Fe4Br16Tl4      1 F= -.49177762E+03 E0= -.49177762E+03  d E =-.263552E-13  mag=    20.0000
Cl4             1 F= -.23795499E+02 E0= -.23795499E+02  d E =-.137388E-20
Tl4Fe4Br12      1 F= -.43860953E+03 E0= -.43860953E+03  d E =-.106140E-13  mag=    16.0000
Fe4Tl4Cl12      1 F= -.35836445E+03 E0= -.35836445E+03  d E =-.118710E-12  mag=    16.0001
Tl8Br16         1 F= -.64871400E+03 E0= -.64871400E+03  d E =-.156913E-26
Br1Tl1          1 F= -.67796577E+02 E0= -.67796577E+02  d E =-.219402E-20
Cl6Sc2          1 F= -.76599341E+02 E0= -.76599341E+02  d E =-.304624E-22
Fe1             1 F= -.12376255E+02 E0= -.12374557E+02  d E =-.339686E-02  mag=     2.8474
Sc2             1 F= -.22179520E+02 E0= -.22170399E+02  d E =-.182421E-01
Sc2Br12Tl6      1 F= -.52348349E+03 E0= -.52348349E+03  d E =-.630465E-18
Cl12Sc2Tl6      1 F= -.44336209E+03 E0= -.44336209E+03  d E =-.198213E-27
Br4             1 F= -.52246917E+02 E0= -.52246917E+02  d E =-.217037E-35
Tl2             1 F= -.10563659E+03 E0= -.10563469E+03  d E =-.380432E-02
```

A phase's energy is its E0 over its atoms, and its formation energy is that less the pure elements' in the same proportions. For the crystal that is −26.7636 − (0.0417 × (−11.0852) + 0.3333 × (−52.8173) + 0.0417 × (−12.3746) + 0.5000 × (−13.0617) + 0.0833 × (−5.9489)) = −1.154 eV per atom.

| Phase | Space group | Energy (eV/atom) | Formation energy (eV/atom) | In the learned potential | Source | Wall time |
|---|---|---|---|---|---|---|
| TlFeBr₄ | Pnna | −20.4907 | −0.918 | −0.778 | DFT | 72 min on 60 CPU cores, with the cell held |
| Cl | Cmce | −5.9489 | 0.000 | 0.000 | DFT | 3 min on 16 CPU cores, with the cell's relaxation |
| TlFeBr₃ | Pnma | −21.9305 | −1.055 | −0.866 | DFT | 22 min on 60 CPU cores, with the cell's relaxation |
| TlFeCl₃ | Pnma | −17.9182 | −1.311 | −1.096 | DFT | 39 min on 60 CPU cores, with the cell's relaxation |
| TlBr₂ | Pnna | −27.0298 | −0.716 | −0.684 | DFT | 8 min on 60 CPU cores, with the cell's relaxation |
| TlBr | Pm-3m | −33.8983 | −0.959 | −0.860 | DFT | 29 s on 16 CPU cores, with the cell held |
| ScCl₃ | R-3 | −9.5749 | −2.342 | −2.336 | DFT | 2 min on 16 CPU cores, with the cell held |
| Fe | Im-3m | −12.3746 | 0.000 | 0.000 | DFT | 3 min on 16 CPU cores, with the cell's relaxation |
| Sc | P6_3/mmc | −11.0852 | 0.000 | 0.000 | DFT | 4 min on 16 CPU cores, with the cell's relaxation |
| ScTl₃Br₆ | P4_2/m | −26.1742 | −1.383 | −1.328 | DFT | 1 min on 60 CPU cores, with the cell held |
| ScTl₃Cl₆ | P4_2/m | −22.1681 | −1.645 | −1.574 | DFT | 1 min on 60 CPU cores, with the cell held |
| Br | Cmce | −13.0617 | 0.000 | 0.000 | DFT | 4 min on 16 CPU cores, with the cell's relaxation |
| Tl | P6_3/mmc | −52.8173 | 0.000 | 0.000 | DFT | 3 min on 16 CPU cores, with the cell's relaxation |
| ScTl₈FeBr₁₂Cl₂ | P-1 | −26.7636 | −1.154 |  | DFT |  |

With these settings the crystal lies 8 meV per atom above a mixture of TlFeBr₃, TlBr₂, TlBr, ScTl₃Br₆ and ScTl₃Cl₆, so no chemical potentials make it stable. A choice has to be made, and the one made here is to raise every other phase by those 8 meV per atom. The crystal then just touches that mixture, and the potentials can move only as far as the mixture's own can. This describes a metastable crystal that is kept from splitting, and a potential can exceed its pure element's by that much.

Writing Δμ for a potential less the pure element's, the crystal requires 0.0417 Δμ(Sc) + 0.3333 Δμ(Tl) + 0.0417 Δμ(Fe) + 0.5000 Δμ(Br) + 0.0833 Δμ(Cl) = −1.154 eV. The region's corners are these, in eV.

| Δμ(Sc) | Δμ(Tl) | Δμ(Fe) | Δμ(Br) | Δμ(Cl) | Phases that it touches |
|---|---|---|---|---|---|
| −7.38 | −1.68 | −2.89 | −0.22 | −0.66 | TlFeBr₄, TlFeBr₃, TlBr₂, TlBr, ScTl₃Br₆, ScTl₃Cl₆ |

So the neighbouring phases leave the potentials no room, and there is only one condition, fixed by those rival phases.

### Choosing each defect's site

The small cell has 26 distinct sites, and the widest corners of the atoms' Voronoi cells give 8 distinct voids. Its vectors are (9.290, −0.003, 0.001), (0.026, 12.099, −0.017) and (0.026, 4.785, 13.444) Å.

| Site | Fractional coordinates | In the small cell | Nearest atom (Å) |
|---|---|---|---|
| Sc1 | 0.000 0.500 0.000 | 1 |  |
| Sc2 | 0.500 0.000 0.000 | 1 |  |
| Tl1 | 0.250 0.266 0.747 | 2 |  |
| Tl2 | 0.250 0.767 0.747 | 2 |  |
| Tl3 | 0.771 0.491 0.753 | 2 |  |
| Tl4 | 0.899 0.842 0.476 | 2 |  |
| Tl5 | 0.105 0.842 0.981 | 2 |  |
| Tl6 | 0.271 0.012 0.246 | 2 |  |
| Tl7 | 0.396 0.343 0.978 | 2 |  |
| Tl8 | 0.602 0.341 0.479 | 2 |  |
| Fe1 | 0.000 0.500 0.500 | 1 |  |
| Fe2 | 0.500 0.000 0.500 | 1 |  |
| Br1 | 0.080 0.684 0.359 | 2 |  |
| Br2 | 0.912 0.688 0.851 | 2 |  |
| Br3 | 0.735 0.409 0.010 | 2 |  |
| Br4 | 0.765 0.909 0.010 | 2 |  |
| Br5 | 0.071 0.005 0.754 | 2 |  |
| Br6 | 0.571 0.905 0.375 | 2 |  |
| Br7 | 0.930 0.403 0.376 | 2 |  |
| Br8 | 0.589 0.187 0.850 | 2 |  |
| Br9 | 0.421 0.185 0.360 | 2 |  |
| Br10 | 0.240 0.915 0.503 | 2 |  |
| Br11 | 0.260 0.415 0.503 | 2 |  |
| Br12 | 0.572 0.496 0.248 | 2 |  |
| Cl1 | 0.067 0.397 0.884 | 2 |  |
| Cl2 | 0.433 0.896 0.885 | 2 |  |
| void 1 | 0.610 0.640 0.829 | 2 | 2.83 |
| void 2 | 0.884 0.140 0.828 | 2 | 2.82 |
| void 3 | 0.915 0.867 0.665 | 2 | 2.81 |
| void 4 | 0.591 0.367 0.666 | 2 | 2.8 |
| void 5 | 0.489 0.326 0.167 | 2 | 2.78 |
| void 6 | 0.990 0.176 0.832 | 2 | 2.76 |
| void 7 | 0.977 0.125 0.364 | 2 | 2.7 |
| void 8 | 0.526 0.626 0.364 | 2 | 2.68 |

Every vacancy, interstitial and antisite was first relaxed, shaken and neutral, in the potential PET-MAD, with the far atoms held, and the lowest site of each kind went on to DFT. Cations and anions were put on one another's sites only where their electronegativities are close. Such a potential knows no charge states, so a charged defect may prefer another site. The table gives the energy that it returned for each, in eV, with a star where the relaxation hadn't ended. The perfect supercell's was −344.103.

| Defect | Sites | Chosen |
|---|---|---|
| Sc vacancy | Sc1 −329.791; Sc2 −329.796 | Sc2 |
| Sc interstitial | void 1 −352.013; void 2 −352.025; void 3 −352.050; void 4 −352.063; void 5 −352.296*; void 6 −352.306*; void 7 −352.243; void 8 −352.259 | void 6 |
| Sc-on-Tl antisite | Tl1 −349.908*; Tl2 −350.409; Tl3 −350.322; Tl4 −349.616; Tl5 −349.231; Tl6 −350.305; Tl7 −349.199*; Tl8 −349.597 | Tl2 |
| Sc-on-Fe antisite | Fe1 −347.235; Fe2 −347.241 | Fe2 |
| Tl vacancy | Tl1 −339.327; Tl2 −339.334; Tl3 −339.222; Tl4 −339.329; Tl5 −339.444; Tl6 −339.215; Tl7 −339.446; Tl8 −339.319 | Tl7 |
| Tl interstitial | void 1 −347.571; void 2 −347.563; void 3 −347.562; void 4 −347.551; void 5 −347.589; void 6 −347.581; void 7 −347.575; void 8 −347.571 | void 5 |
| Tl-on-Sc antisite | Sc1 −335.619; Sc2 −335.620 | Sc2 |
| Tl-on-Fe antisite | Fe1 −339.026; Fe2 −339.037 | Fe2 |
| Fe vacancy | Fe1 −333.441; Fe2 −333.455 | Fe2 |
| Fe interstitial | void 1 −350.110; void 2 −350.125; void 3 −349.949; void 4 −349.969; void 5 −350.047; void 6 −350.048; void 7 −350.083; void 8 −350.107 | void 2 |
| Fe-on-Sc antisite | Sc1 −340.716; Sc2 −340.728 | Sc2 |
| Fe-on-Tl antisite | Tl1 −347.192*; Tl2 −346.374; Tl3 −347.027; Tl4 −342.839*; Tl5 −341.082*; Tl6 −347.040; Tl7 −346.731*; Tl8 −342.890* | Tl1 |
| Br vacancy | Br1 −341.152; Br2 −340.932; Br3 −340.731; Br4 −340.736; Br5 −341.646; Br6 −341.272; Br7 −341.267; Br8 −340.931; Br9 −341.146; Br10 −341.009; Br11 −341.010; Br12 −341.644 | Br5 |
| Br interstitial | void 1 −345.232; void 2 −345.208; void 3 −345.226*; void 4 −345.221*; void 5 −345.271; void 6 −345.250; void 7 −345.222*; void 8 −345.198* | void 5 |
| Br-on-Cl antisite | Cl1 −343.361; Cl2 −343.362 | Cl2 |
| Cl vacancy | Cl1 −340.304; Cl2 −340.302 | Cl1 |
| Cl interstitial | void 1 −345.944; void 2 −345.921*; void 3 −345.899; void 4 −345.883; void 5 −345.980; void 6 −345.962*; void 7 −345.911; void 8 −345.889 | void 5 |
| Cl-on-Br antisite | Br1 −344.697; Br2 −344.742; Br3 −344.802; Br4 −344.803; Br5 −344.620; Br6 −344.731; Br7 −344.728; Br8 −344.742; Br9 −344.699; Br10 −344.714; Br11 −344.717; Br12 −344.620 | Br4 |

Together these 104 relaxations took 4 min of wall time on 60 CPU cores.

### How a charged supercell is read

A charged supercell has a neutralising background, and its charge meets its own images. The correction is that of Kumagai and Oba: the energy of a point charge's lattice in the permittivity above is taken away, and so is q times the constant by which the potential at the far atoms differs from that point charge's. The scatter about that constant, to which strain, shifted layers and any carrier held far from the defect also add, goes into the error bar. One thing is added to their method. A host atom whose potential misses the far atoms' median by over 1.5 V, and five times their median miss, has usually changed its charge or its bonds. So it and its nearest neighbours aren't counted among the far atoms.

Each defect's orbitals are measured from the perfect supercell's highest filled level, 1.054 eV, after aligning the two cells' mean potentials. Those well inside its gap, which ends at 1.56 eV on this scale, are listed, with the last filled and first empty ones. That highest level isn't E_v, since the supercell's one k-point misses the true band edges. In the same functional those lie at 0.06 and 1.52 eV on this scale. Atoms are numbered as in each supercell.

An orbital spans 1/Σw² atoms, where w are its shares in the atoms' spheres. The perfect supercell's highest filled and lowest empty orbitals span 52.5 and 3.2. A carrier counts as gone to a band if its orbital spans over 40% as many atoms as that band's, and lies no more than 0.35 eV into the gap from it. If the orbital closely resembles the band's own, twice that depth is allowed. An orbital that spans at most 12 atoms, and is centred within 3.2 Å of the defect, always counts as the defect's own. So does one that is mostly on a single ion, or whose band's edge is itself a level of single ions.

### The defects, one by one

Each energy's error bar adds these in quadrature, in this order: its change with the second sampling of k, the charge times the scatter of the far atoms' potentials, and the energy that the optimiser still expected to gain, or that of the last three steps where a large force was left. The sum goes up to the next 0.01 eV, unless it's within 0.003 eV of the one below, and is never under 0.01 eV. In VASP's lines F is the free energy and E0 the energy without smearing, which is the one used, and the count of steps starts again whenever the program did. Each defect's first charges were guessed from its ions' nominal charges or valence electrons, and go up to three steps towards neutral or just past it. The cheaper defects at least got a further charge where the last was stable and wouldn't repel another carrier, or lost a carrier to a band, and some a second start where two charges had relaxed to different structures. Where a cation can lose or gain a lone pair, a charge two away from the nominal one was also started that way, though its carriers may have ended elsewhere, as its orbitals show. A transition level's error bar is found in the same way, from the difference of its two states' changes with k and from their other parts, over the change of charge.

The nominal charges, +3 for Sc, +1 for Tl, +3 for Fe, −1 for Br and −1 for Cl, balance the formula and choose the charges and dopants that are tried. They needn't be the ions' real ones.

#### The Sc vacancy, on site Sc2

##### Charge +1, started with one Tl oxidised by two

VASP printed this energy after each step of the relaxation, in eV, and then these last iterations.

```
   1 F= -.25447780E+04 E0= -.25447719E+04  d E =-.123104E-01  mag=    -0.9944
   1 F= -.25466729E+04 E0= -.25466677E+04  d E =-.254667E+04  mag=     5.5911
   2 F= -.25478456E+04 E0= -.25478423E+04  d E =-.254785E+04  mag=     5.9494
   3 F= -.25484615E+04 E0= -.25484597E+04  d E =-.254846E+04  mag=     5.9578
   4 F= -.25486678E+04 E0= -.25486672E+04  d E =-.254867E+04  mag=     5.9746
   5 F= -.25487521E+04 E0= -.25487515E+04  d E =-.254875E+04  mag=     5.9751
   6 F= -.25489566E+04 E0= -.25489562E+04  d E =-.254896E+04  mag=     5.9862
   7 F= -.25492093E+04 E0= -.25492093E+04  d E =-.254921E+04  mag=     5.9999
   8 F= -.25492485E+04 E0= -.25492485E+04  d E =-.254925E+04  mag=     6.0000
   9 F= -.25493739E+04 E0= -.25493739E+04  d E =-.254937E+04  mag=     5.9999
  10 F= -.25494773E+04 E0= -.25494773E+04  d E =-.254948E+04  mag=     5.9994
  11 F= -.25496616E+04 E0= -.25496616E+04  d E =-.254966E+04  mag=     6.0002
  12 F= -.25498273E+04 E0= -.25498273E+04  d E =-.254983E+04  mag=     6.0002
  13 F= -.25498969E+04 E0= -.25498969E+04  d E =-.254990E+04  mag=     5.9998
  14 F= -.25499177E+04 E0= -.25499177E+04  d E =-.254992E+04  mag=     6.0000
  15 F= -.25499840E+04 E0= -.25499840E+04  d E =-.254998E+04  mag=     5.9992
  16 F= -.25500141E+04 E0= -.25500141E+04  d E =-.255001E+04  mag=     5.9997
  17 F= -.25500336E+04 E0= -.25500336E+04  d E =-.255003E+04  mag=     6.0004
  18 F= -.25500472E+04 E0= -.25500472E+04  d E =-.255005E+04  mag=     6.0000
  19 F= -.25500553E+04 E0= -.25500553E+04  d E =-.255006E+04  mag=     6.0000
  20 F= -.25500618E+04 E0= -.25500618E+04  d E =-.255006E+04  mag=     6.0001
  21 F= -.25500689E+04 E0= -.25500689E+04  d E =-.255007E+04  mag=     5.9999
  22 F= -.25500727E+04 E0= -.25500727E+04  d E =-.255007E+04  mag=     6.0000
  23 F= -.25500757E+04 E0= -.25500757E+04  d E =-.255008E+04  mag=     6.0000
  24 F= -.25500769E+04 E0= -.25500769E+04  d E =-.255008E+04  mag=     6.0000
  25 F= -.25500787E+04 E0= -.25500787E+04  d E =-.255008E+04  mag=     5.9999
  26 F= -.25500788E+04 E0= -.25500788E+04  d E =-.255008E+04  mag=     5.9999
   1 F= -.25500799E+04 E0= -.25500799E+04  d E =-.189524E-49  mag=     6.0000
   1 F= -.25500690E+04 E0= -.25500690E+04  d E =-.868894E-38  mag=     6.0000
   1 F= -.25500808E+04 E0= -.25500808E+04  d E =-.105256E-43  mag=     6.0000
   1 F= -.25500787E+04 E0= -.25500787E+04  d E =-.227678E-45  mag=     6.0000
   1 F= -.25514579E+04 E0= -.25514579E+04  d E =-.753587E-17  mag=     0.0000
   1 F= -.25515431E+04 E0= -.25515431E+04  d E =-.255154E+04  mag=     0.0000
   2 F= -.25515509E+04 E0= -.25515509E+04  d E =-.255155E+04  mag=    -0.0000
   3 F= -.25515517E+04 E0= -.25515517E+04  d E =-.255155E+04  mag=     0.0000
   4 F= -.25515374E+04 E0= -.25515374E+04  d E =-.255154E+04  mag=     0.0000
   5 F= -.25515512E+04 E0= -.25515512E+04  d E =-.255155E+04  mag=     0.0000
   6 F= -.25515240E+04 E0= -.25515240E+04  d E =-.255152E+04  mag=    -0.0000
   7 F= -.25515542E+04 E0= -.25515542E+04  d E =-.255155E+04  mag=     0.0000
   8 F= -.25515549E+04 E0= -.25515549E+04  d E =-.255155E+04  mag=     0.0000
   1 F= -.25515552E+04 E0= -.25515552E+04  d E =-.397890E-57  mag=     0.0000

       N       E                     dE             d eps       ncg     rms          rms(c)
...
DAV:   4    -0.255155430730E+04    0.27532E-01   -0.14678E-01  2088   0.735E-01    0.499E-01
DAV:   5    -0.255155763967E+04   -0.33324E-02   -0.51813E-02  2504   0.347E-01    0.486E-01
DAV:   6    -0.255155709754E+04    0.54213E-03   -0.37995E-03  2128   0.153E-01    0.307E-01
DAV:   7    -0.255155535546E+04    0.17421E-02   -0.39196E-03  1904   0.161E-01    0.118E-01
DAV:   8    -0.255155524828E+04    0.10718E-03   -0.27946E-03  1824   0.107E-01    0.102E-01
DAV:   9    -0.255155517899E+04    0.69288E-04   -0.39645E-04   968   0.493E-02
   1 F= -.25515552E+04 E0= -.25515552E+04  d E =-.397890E-57  mag=     0.0000

  free  energy   TOTEN  =     -2551.55517899 eV
  energy  without entropy=    -2551.55517899  energy(sigma->0) =    -2551.55517899
```

It has 4 holes more than the nominal charges would give. It started from the atoms of charge −1, with that cation's neighbours drawn in. In 41 steps F fell by 6.78 eV, E0 ended at −2551.5552 eV, and the largest force ended at 0.026 eV/Å. The cell's moment is 0.00 μB, against 0.00 without the defect. The last 10 of those steps, a run of their own, and the second sampling of k took 72 min of wall time on 16 CPU cores.

Its atoms are Cl 1 to 8, Sc 9 to 11, Fe 12 to 15, Br 16 to 63 and Tl 64 to 95. These are the relaxed atoms nearest to the defect, and any others that moved far, with the moments that VASP found in their spheres.

| Atom | From the defect (Å) | Offset x, y, z (Å) | Moved (Å) | Moment (μB) |
|---|---|---|---|---|
| Br43 | 2.67 | 2.47 −1.02 0.05 | 0.09 | 0.00 |
| Br45 | 2.68 | −2.49 0.99 −0.08 | 0.12 | 0.00 |
| Cl4 | 2.70 | 0.50 2.04 1.69 | 0.33 | 0.00 |
| Cl2 | 2.77 | −0.50 −2.10 −1.73 | 0.34 | 0.00 |
| Tl74 | 3.00 | −1.42 0.70 2.55 | 1.19 | 0.00 |
| Tl75 | 3.03 | 1.41 −0.74 −2.58 | 1.21 | 0.00 |
| Br60 | 3.14 | −1.01 −1.89 2.30 | 0.48 | 0.00 |
| Br52 | 3.15 | 0.97 1.84 −2.37 | 0.47 | 0.00 |
| Tl92 | 4.13 | −1.08 3.98 −0.28 | 0.10 | 0.00 |
| Tl71 | 4.14 | 3.61 1.99 0.29 | 0.08 | 0.00 |
| Tl94 | 4.16 | 1.06 −4.02 0.27 | 0.08 | 0.00 |
| Tl69 | 4.17 | −3.63 −2.03 −0.32 | 0.05 | 0.00 |
| Tl88 | 4.53 | 2.42 −1.91 3.32 | 0.15 | 0.00 |
| Tl80 | 4.55 | −2.44 1.88 −3.35 | 0.17 | 0.00 |
| Br50 | 4.99 | 0.31 0.57 4.95 | 0.37 | −0.08 |
| Br58 | 5.04 | −0.34 −0.64 −4.99 | 0.34 | −0.08 |
| Br25 | 5.30 | −3.77 1.20 3.53 | 1.58 | 0.00 |
| Br24 | 5.33 | 3.76 −1.25 −3.56 | 1.59 | 0.00 |
| Tl87 | 5.88 | −5.47 2.06 0.61 | 0.44 | 0.00 |
| Tl85 | 5.88 | 5.46 −2.10 −0.62 | 0.40 | 0.00 |
| Br54 | 7.60 | −2.50 1.35 7.05 | 0.33 | −0.10 |
| Tl81 | 8.65 | −2.09 7.72 −3.31 | 0.41 | 0.00 |
| Tl89 | 8.67 | 2.06 −7.76 3.29 | 0.41 | 0.00 |
| Tl68 | 8.71 | −5.61 0.23 6.66 | 0.30 | −0.01 |

VASP's levels round the last filled one were these, in eV.

```
 spin component 1
 k-point     1 :       0.2300    0.2700    0.2500
  band No.  band energies     occupation
    431       0.8167      1.00000
    432       0.8590      1.00000
    433       0.8663      1.00000
    434       0.8919      1.00000
    435       0.9242      1.00000
    436       0.9847      1.00000
    437       2.4181      0.00000
    438       2.4605      0.00000
    439       2.5743      0.00000
    440       2.5967      0.00000
    441       2.6075      0.00000
    442       2.6150      0.00000
 spin component 2
 k-point     1 :       0.2300    0.2700    0.2500
  band No.  band energies     occupation
    431       0.8176      1.00000
    432       0.8408      1.00000
    433       0.8725      1.00000
    434       0.8850      1.00000
    435       0.9271      1.00000
    436       0.9961      1.00000
    437       2.5192      0.00000
    438       2.5377      0.00000
    439       2.5823      0.00000
    440       2.5965      0.00000
    441       2.6121      0.00000
    442       2.6180      0.00000
```

The mean potential at the atoms differs from the perfect cell's so that +0.118 eV is added to each, and the perfect cell's highest filled level, 1.054 eV, is taken away. The shares are from VASP's projections on the atoms.

| Spin | Band | Level (eV) | Filling | Atoms spanned | Largest shares |
|---|---|---|---|---|---|
| up | 436 | 0.05 | 1.00 | 38.6 | Br48 6%, Br39 6%, Br38 6% |
| up | 437 | 1.48 | 0.00 | 8.6 | Fe13 23%, Fe15 19%, Tl74 10% |
| down | 436 | 0.06 | 1.00 | 39.2 | Br48 6%, Br39 6%, Br38 6% |
| down | 437 | 1.58 | 0.00 | 11.2 | Tl75 18%, Fe12 12%, Tl74 11% |

VASP's potentials at the atoms were these, in eV.

```
       1 -96.3971       2 -96.7649       3 -96.3804       4 -96.7595       5 -96.4312
       6 -96.3310       7 -96.4345       8 -96.3053       9 -53.9797      10 -54.0445
      11 -54.0201      12 -55.4812      13 -55.5230      14 -55.4820      15 -55.5131
      16 -67.9621      17 -67.7644      18 -68.0605      19 -68.0165      20 -68.0564
      21 -68.0220      22 -67.9511      23 -67.7385      24 -68.2960      25 -68.2854
      26 -67.9677      27 -67.9605      28 -67.7406      29 -67.8799      30 -68.1244
      31 -68.1804      32 -68.1319      33 -68.1804      34 -67.9834      35 -67.9662
      36 -67.7495      37 -67.8876      38 -67.4005      39 -67.4015      40 -67.9523
      41 -67.8079      42 -68.1058      43 -67.9559      44 -68.1096      45 -67.9511
      46 -67.9496      47 -67.8139      48 -67.3087      49 -67.2984      50 -68.1991
      51 -67.9542      52 -68.2950      53 -67.9386      54 -68.0496      55 -68.1636
      56 -68.0389      57 -68.1627      58 -68.1765      59 -67.9721      60 -68.2665
      61 -67.9497      62 -67.3766      63 -67.3871      64 -92.6787      65 -92.5233
      66 -92.4067      67 -92.4010      68 -92.6682      69 -92.5588      70 -92.6730
      71 -92.5755      72 -92.6820      73 -92.5264      74 -93.8157      75 -93.8264
      76 -92.5851      77 -92.5531      78 -92.5849      79 -92.5496      80 -92.6595
      81 -92.6282      82 -92.4659      83 -92.4543      84 -92.6537      85 -92.6917
      86 -92.6496      87 -92.6713      88 -92.6659      89 -92.6027      90 -92.5442
      91 -92.5509      92 -92.5165      93 -92.6012      94 -92.5159      95 -92.6028
```

The point-charge model gives +0.088 eV for the images. Beyond 7.62 Å the 36 far atoms' potentials differ from the model's by +0.089 V, with a scatter of 0.062 V. So E_corr = 0.088 − (+1)(0.089) = −0.002 eV.

E_defect − E_perfect = −2551.5552 − (−2569.3831) = 17.828 eV.

With the second sampling of k the same atoms gave this.

```
   1 F= -.25515465E+04 E0= -.25515465E+04  d E =-.511138E-13  mag=     0.0000
```

There the difference is −2551.5465 − (−2569.3725) = 17.826 eV. The error bar is √(0.002² + 0.062² + 0.003²), which is rounded to 0.06 eV.

Against the pure elements, with E_F = 0, E_f = 17.828 + (−0.002) + (−11.085) + (+1)(1.117) = 7.86 ± 0.06 eV. It becomes 7.86 + (−7.38) = 0.48 eV when fixed by the rival phases.

Another start ended at nearly the same energy, in 169 min of wall time on 16 CPU cores.

```
1 F= -.25515537E+04 E0= -.25515537E+04  d E =-.143395E-13  mag=     0.0000
```

##### Charge 0

VASP printed this energy after each step of the relaxation, in eV, and then these last iterations.

```
   1 F= -.25463819E+04 E0= -.25463790E+04  d E =-.569026E-02  mag=     2.9967
   1 F= -.25477887E+04 E0= -.25477871E+04  d E =-.254779E+04  mag=    -2.9351
   2 F= -.25482844E+04 E0= -.25482839E+04  d E =-.254828E+04  mag=    -2.9774
   3 F= -.25484522E+04 E0= -.25484517E+04  d E =-.254845E+04  mag=    -2.9812
   4 F= -.25485343E+04 E0= -.25485343E+04  d E =-.254853E+04  mag=    -3.0017
   5 F= -.25485947E+04 E0= -.25485890E+04  d E =-.254859E+04  mag=    -1.9580
   6 F= -.25488207E+04 E0= -.25488207E+04  d E =-.254882E+04  mag=    -0.9776
   7 F= -.25488902E+04 E0= -.25488902E+04  d E =-.254889E+04  mag=    -1.0272
   8 F= -.25491429E+04 E0= -.25491429E+04  d E =-.254914E+04  mag=    -1.0147
   9 F= -.25493452E+04 E0= -.25493452E+04  d E =-.254935E+04  mag=    -1.0186
  10 F= -.25494721E+04 E0= -.25494721E+04  d E =-.254947E+04  mag=    -0.9730
  11 F= -.25495407E+04 E0= -.25495407E+04  d E =-.254954E+04  mag=    -0.9910
  12 F= -.25495754E+04 E0= -.25495754E+04  d E =-.254958E+04  mag=    -1.0103
  13 F= -.25496038E+04 E0= -.25496038E+04  d E =-.254960E+04  mag=    -0.9920
  14 F= -.25496153E+04 E0= -.25496153E+04  d E =-.254962E+04  mag=    -1.0098
  15 F= -.25496221E+04 E0= -.25496221E+04  d E =-.254962E+04  mag=    -1.0042
  16 F= -.25496259E+04 E0= -.25496259E+04  d E =-.254963E+04  mag=    -0.9919
  17 F= -.25496201E+04 E0= -.25496201E+04  d E =-.254962E+04  mag=    -0.9988
  18 F= -.25496275E+04 E0= -.25496275E+04  d E =-.254963E+04  mag=    -0.9990
  19 F= -.25496177E+04 E0= -.25496177E+04  d E =-.254962E+04  mag=    -1.0001
  20 F= -.25496302E+04 E0= -.25496302E+04  d E =-.254963E+04  mag=    -1.0009
  21 F= -.25496250E+04 E0= -.25496250E+04  d E =-.254962E+04  mag=    -0.9998
  22 F= -.25496314E+04 E0= -.25496314E+04  d E =-.254963E+04  mag=    -0.9986
   1 F= -.25496316E+04 E0= -.25496316E+04  d E =-.279440E-19  mag=    -1.0000

       N       E                     dE             d eps       ncg     rms          rms(c)
...
DAV:   7    -0.254963219549E+04    0.79914E-02   -0.26915E-02  1880   0.320E-01    0.365E-01
DAV:   8    -0.254963233548E+04   -0.13999E-03   -0.13276E-02  2232   0.195E-01    0.151E-01
DAV:   9    -0.254963209458E+04    0.24091E-03   -0.15340E-03  1728   0.737E-02    0.143E-01
DAV:  10    -0.254963178199E+04    0.31259E-03   -0.50922E-04  1216   0.534E-02    0.783E-02
DAV:  11    -0.254963151512E+04    0.26687E-03   -0.20610E-03  1720   0.104E-01    0.977E-02
DAV:  12    -0.254963157293E+04   -0.57811E-04   -0.10507E-03  1504   0.559E-02
   1 F= -.25496316E+04 E0= -.25496316E+04  d E =-.279440E-19  mag=    -1.0000

  free  energy   TOTEN  =     -2549.63157293 eV
  energy  without entropy=    -2549.63157293  energy(sigma->0) =    -2549.63157293
```

It has 3 holes more than the nominal charges would give. It started from PET-MAD's structure, with the bonds round one or two ions bent to hold the extra charge, slightly shaken. In 24 steps F fell by 3.25 eV, E0 ended at −2549.6316 eV, and the largest force ended at 0.017 eV/Å. The cell's moment is −1.00 μB, against 0.00 without the defect. The relaxation and the second sampling of k took 143 min of wall time on 16 CPU cores.

Its atoms are Cl 1 to 8, Sc 9 to 11, Fe 12 to 15, Br 16 to 63 and Tl 64 to 95. These are the relaxed atoms nearest to the defect, and any others that moved far, with the moments that VASP found in their spheres.

| Atom | From the defect (Å) | Offset x, y, z (Å) | Moved (Å) | Moment (μB) |
|---|---|---|---|---|
| Br45 | 2.69 | −2.49 1.03 −0.07 | 0.08 | 0.00 |
| Cl2 | 2.73 | −0.57 −2.06 −1.70 | 0.30 | −0.10 |
| Br43 | 2.76 | 2.54 −1.07 0.12 | 0.10 | −0.04 |
| Cl4 | 2.77 | 0.48 2.11 1.72 | 0.37 | 0.00 |
| Tl74 | 3.02 | −1.42 0.74 2.56 | 1.20 | 0.00 |
| Br60 | 3.15 | −1.00 −1.84 2.35 | 0.47 | 0.00 |
| Br52 | 3.16 | 1.06 1.82 −2.35 | 0.50 | −0.11 |
| Tl75 | 3.40 | 1.73 −0.92 −2.78 | 0.77 | −0.25 |
| Tl71 | 4.02 | 3.51 1.94 0.21 | 0.13 | 0.00 |
| Tl69 | 4.03 | −3.48 −2.01 −0.34 | 0.20 | −0.01 |
| Tl94 | 4.05 | 1.03 −3.91 0.17 | 0.18 | 0.00 |
| Tl92 | 4.13 | −1.04 3.98 −0.38 | 0.12 | 0.00 |
| Tl80 | 4.42 | −2.27 1.83 −3.32 | 0.20 | 0.00 |
| Tl88 | 4.53 | 2.43 −1.93 3.30 | 0.18 | −0.01 |
| Br50 | 4.99 | 0.34 0.62 4.94 | 0.32 | −0.08 |
| Br25 | 5.31 | −3.79 1.22 3.52 | 1.57 | 0.00 |
| Br24 | 5.83 | 4.62 −1.08 −3.38 | 0.69 | −0.17 |
| Tl87 | 5.90 | −5.50 2.08 0.50 | 0.31 | 0.00 |
| Tl89 | 8.64 | 2.14 −7.68 3.33 | 0.42 | 0.00 |

VASP's levels round the last filled one were these, in eV.

```
 spin component 1
 k-point     1 :       0.2300    0.2700    0.2500
  band No.  band energies     occupation
    431       0.8138      1.00000
    432       0.8487      1.00000
    433       0.8663      1.00000
    434       0.8978      1.00000
    435       0.9247      1.00000
    436       0.9960      1.00000
    437       1.7676      0.00000
    438       2.3817      0.00000
    439       2.5447      0.00000
    440       2.5618      0.00000
    441       2.5741      0.00000
    442       2.5914      0.00000
 spin component 2
 k-point     1 :       0.2300    0.2700    0.2500
  band No.  band energies     occupation
    432       0.8213      1.00000
    433       0.8671      1.00000
    434       0.8933      1.00000
    435       0.9203      1.00000
    436       0.9967      1.00000
    437       1.3128      1.00000
    438       2.4632      0.00000
    439       2.5572      0.00000
    440       2.5782      0.00000
    441       2.5818      0.00000
    442       2.5993      0.00000
    443       2.6065      0.00000
```

The mean potential at the atoms differs from the perfect cell's so that +0.103 eV is added to each, and the perfect cell's highest filled level, 1.054 eV, is taken away. The shares are from VASP's projections on the atoms.

| Spin | Band | Level (eV) | Filling | Atoms spanned | Largest shares |
|---|---|---|---|---|---|
| up | 436 | 0.05 | 1.00 | 38.9 | Br49 7%, Br62 5%, Br39 5% |
| up | 437 | 0.82 | 0.00 | 5.1 | Tl75 34%, Br24 20%, Br52 14% |
| up | 438 | 1.43 | 0.00 | 5.8 | Fe13 29%, Tl74 24%, Br25 11% |
| down | 437 | 0.36 | 1.00 | 5.7 | Tl75 32%, Br24 18%, Br52 13% |
| down | 438 | 1.51 | 0.00 | 5.6 | Tl74 34%, Br25 15%, Cl4 11% |

E_defect − E_perfect = −2549.6316 − (−2569.3831) = 19.752 eV.

With the second sampling of k the same atoms gave this.

```
   1 F= -.25496282E+04 E0= -.25496282E+04  d E =-.159884E-42  mag=    -1.0000
```

There the difference is −2549.6282 − (−2569.3725) = 19.744 eV. The error bar is √(0.007² + 0.001²), which is rounded to 0.01 eV.

Against the pure elements, with E_F = 0, E_f = 19.752 + (−11.085) = 8.67 ± 0.01 eV. It becomes 8.67 + (−7.38) = 1.28 eV when fixed by the rival phases.

##### Charge 0, another start, from the atoms of charge −1

VASP printed this energy after each step of the relaxation, in eV, and then these last iterations.

```
   1 F= -.25487389E+04 E0= -.25487342E+04  d E =-.937665E-02  mag=     1.0000
   1 F= -.25488230E+04 E0= -.25488178E+04  d E =-.254882E+04  mag=     1.0041
   2 F= -.25489002E+04 E0= -.25488962E+04  d E =-.254890E+04  mag=     0.9998
   3 F= -.25489856E+04 E0= -.25489842E+04  d E =-.254899E+04  mag=     1.0014
   4 F= -.25490545E+04 E0= -.25490545E+04  d E =-.254905E+04  mag=     1.0004
   5 F= -.25492254E+04 E0= -.25492254E+04  d E =-.254923E+04  mag=     1.0025
   6 F= -.25492732E+04 E0= -.25492732E+04  d E =-.254927E+04  mag=     0.9725
   7 F= -.25492831E+04 E0= -.25492831E+04  d E =-.254928E+04  mag=     0.9919
   8 F= -.25493423E+04 E0= -.25493423E+04  d E =-.254934E+04  mag=     0.9969
   9 F= -.25493505E+04 E0= -.25493505E+04  d E =-.254935E+04  mag=     1.0010
  10 F= -.25493635E+04 E0= -.25493635E+04  d E =-.254936E+04  mag=     1.0063
  11 F= -.25493682E+04 E0= -.25493682E+04  d E =-.254937E+04  mag=     1.0006
  12 F= -.25493762E+04 E0= -.25493762E+04  d E =-.254938E+04  mag=     0.9991
  13 F= -.25493799E+04 E0= -.25493799E+04  d E =-.254938E+04  mag=     0.9998
  14 F= -.25493766E+04 E0= -.25493766E+04  d E =-.254938E+04  mag=     0.9992
  15 F= -.25493821E+04 E0= -.25493821E+04  d E =-.254938E+04  mag=     1.0006
  16 F= -.25493862E+04 E0= -.25493862E+04  d E =-.254939E+04  mag=     0.9988
  17 F= -.25493884E+04 E0= -.25493884E+04  d E =-.254939E+04  mag=     1.0007
  18 F= -.25493910E+04 E0= -.25493910E+04  d E =-.254939E+04  mag=     0.9992
   1 F= -.25493921E+04 E0= -.25493921E+04  d E =-.212188E-18  mag=     1.0000

       N       E                     dE             d eps       ncg     rms          rms(c)
...
DAV:   5    -0.254939901721E+04   -0.14003E-01   -0.16458E-01  2568   0.630E-01    0.997E-01
DAV:   6    -0.254939827898E+04    0.73823E-03   -0.12558E-02  2368   0.214E-01    0.610E-01
DAV:   7    -0.254939220269E+04    0.60763E-02   -0.22531E-02  1848   0.300E-01    0.325E-01
DAV:   8    -0.254939245408E+04   -0.25138E-03   -0.11286E-02  2040   0.184E-01    0.153E-01
DAV:   9    -0.254939221308E+04    0.24100E-03   -0.16013E-03  1728   0.762E-02    0.132E-01
DAV:  10    -0.254939206378E+04    0.14930E-03   -0.39731E-04  1144   0.458E-02
   1 F= -.25493921E+04 E0= -.25493921E+04  d E =-.212188E-18  mag=     1.0000

  free  energy   TOTEN  =     -2549.39206378 eV
  energy  without entropy=    -2549.39206378  energy(sigma->0) =    -2549.39206378
```

It has 3 holes more than the nominal charges would give. It started from an earlier relaxed structure of charge −1, whose atoms had ended in other places. In 20 steps F fell by 0.65 eV, E0 ended at −2549.3921 eV, and the largest force ended at 0.046 eV/Å. The cell's moment is 1.00 μB, against 0.00 without the defect. The relaxation and the second sampling of k took 95 min of wall time on 16 CPU cores.

Its atoms are Cl 1 to 8, Sc 9 to 11, Fe 12 to 15, Br 16 to 63 and Tl 64 to 95. These are the relaxed atoms nearest to the defect, and any others that moved far, with the moments that VASP found in their spheres.

| Atom | From the defect (Å) | Offset x, y, z (Å) | Moved (Å) | Moment (μB) |
|---|---|---|---|---|
| Br43 | 2.70 | 2.46 −1.07 0.24 | 0.11 | 0.10 |
| Br45 | 2.75 | −2.43 1.26 −0.26 | 0.22 | 0.00 |
| Cl2 | 2.81 | −0.58 −2.26 −1.56 | 0.46 | 0.12 |
| Tl92 | 2.85 | −0.24 2.75 −0.71 | 1.56 | 0.00 |
| Cl4 | 2.87 | 0.54 2.33 1.59 | 0.53 | 0.00 |
| Br60 | 3.12 | −1.17 −1.71 2.32 | 0.49 | 0.07 |
| Br52 | 3.21 | 1.46 1.61 −2.36 | 0.71 | 0.00 |
| Tl94 | 3.44 | 0.62 −3.32 0.69 | 0.92 | 0.23 |
| Tl69 | 3.92 | −3.40 −1.95 −0.21 | 0.25 | 0.00 |
| Tl75 | 4.04 | 2.07 −1.57 −3.09 | 0.34 | 0.00 |
| Tl74 | 4.08 | −2.16 1.36 3.19 | 0.11 | 0.00 |
| Tl71 | 4.18 | 3.70 1.93 0.35 | 0.15 | 0.01 |
| Tl88 | 4.58 | 2.49 −1.79 3.40 | 0.27 | 0.00 |
| Tl80 | 4.77 | −2.67 1.88 −3.48 | 0.37 | 0.00 |
| Br63 | 5.29 | −0.75 4.67 −2.36 | 1.01 | 0.00 |
| Tl95 | 6.83 | −1.04 −1.59 6.56 | 0.45 | 0.01 |

VASP's levels round the last filled one were these, in eV.

```
 spin component 1
 k-point     1 :       0.2300    0.2700    0.2500
  band No.  band energies     occupation
    432       0.8448      1.00000
    433       0.8716      1.00000
    434       0.9003      1.00000
    435       0.9419      1.00000
    436       0.9676      1.00000
    437       1.1866      1.00000
    438       2.3992      0.00000
    439       2.5187      0.00000
    440       2.5445      0.00000
    441       2.5528      0.00000
    442       2.5593      0.00000
    443       2.5820      0.00000
 spin component 2
 k-point     1 :       0.2300    0.2700    0.2500
  band No.  band energies     occupation
    431       0.8345      1.00000
    432       0.8508      1.00000
    433       0.8804      1.00000
    434       0.9083      1.00000
    435       0.9469      1.00000
    436       0.9791      1.00000
    437       1.5978      0.00000
    438       2.3778      0.00000
    439       2.5205      0.00000
    440       2.5540      0.00000
    441       2.5646      0.00000
    442       2.5692      0.00000
```

The mean potential at the atoms differs from the perfect cell's so that +0.104 eV is added to each, and the perfect cell's highest filled level, 1.054 eV, is taken away. The shares are from VASP's projections on the atoms.

| Spin | Band | Level (eV) | Filling | Atoms spanned | Largest shares |
|---|---|---|---|---|---|
| up | 437 | 0.24 | 1.00 | 8.8 | Tl94 25%, Br62 14%, Br43 11% |
| up | 438 | 1.45 | 0.00 | 5.4 | Tl92 33%, Br63 16%, Cl4 13% |
| down | 436 | 0.03 | 1.00 | 20.6 | Br39 15%, Tl66 8%, Br24 7% |
| down | 437 | 0.65 | 0.00 | 5.6 | Tl94 32%, Br62 19%, Cl2 14% |
| down | 438 | 1.43 | 0.00 | 5.9 | Tl92 32%, Br63 16%, Cl4 13% |

E_defect − E_perfect = −2549.3921 − (−2569.3831) = 19.991 eV.

With the second sampling of k the same atoms gave this.

```
   1 F= -.25493938E+04 E0= -.25493938E+04  d E =-.231292E-51  mag=     1.0000
```

There the difference is −2549.3938 − (−2569.3725) = 19.979 eV. The error bar is √(0.012² + 0.003²), which is rounded to 0.01 eV.

Against the pure elements, with E_F = 0, E_f = 19.991 + (−11.085) = 8.91 ± 0.01 eV. It becomes 8.91 + (−7.38) = 1.52 eV when fixed by the rival phases. The first start shown for this charge has a formation energy lower by 0.240 eV, and that one counts.

##### Charge −1, from the atoms of charge 0

VASP printed this energy after each step of the relaxation, in eV, and then these last iterations.

```
   1 F= -.25476206E+04 E0= -.25476206E+04  d E =-.347488E-04  mag=    -0.0127
   1 F= -.25480690E+04 E0= -.25480690E+04  d E =-.254807E+04  mag=    -0.0000
   2 F= -.25482462E+04 E0= -.25482462E+04  d E =-.254825E+04  mag=    -0.0000
   3 F= -.25482788E+04 E0= -.25482788E+04  d E =-.254828E+04  mag=    -0.0000
   4 F= -.25482819E+04 E0= -.25482819E+04  d E =-.254828E+04  mag=     0.0000
   5 F= -.25482735E+04 E0= -.25482735E+04  d E =-.254827E+04  mag=     0.0000
   6 F= -.25482955E+04 E0= -.25482955E+04  d E =-.254830E+04  mag=     0.0000
   7 F= -.25482944E+04 E0= -.25482944E+04  d E =-.254829E+04  mag=     0.0000
   8 F= -.25482877E+04 E0= -.25482877E+04  d E =-.254829E+04  mag=     0.0000
   9 F= -.25482856E+04 E0= -.25482856E+04  d E =-.254829E+04  mag=    -0.0000
  10 F= -.25482887E+04 E0= -.25482887E+04  d E =-.254829E+04  mag=    -0.0000
  11 F= -.25482646E+04 E0= -.25482646E+04  d E =-.254826E+04  mag=    -0.0000
  12 F= -.25483085E+04 E0= -.25483085E+04  d E =-.254831E+04  mag=     0.0000
  13 F= -.25483081E+04 E0= -.25483081E+04  d E =-.254831E+04  mag=     0.0000
  14 F= -.25483121E+04 E0= -.25483121E+04  d E =-.254831E+04  mag=     0.0000
  15 F= -.25482698E+04 E0= -.25482698E+04  d E =-.254827E+04  mag=     0.0000
  16 F= -.25483149E+04 E0= -.25483149E+04  d E =-.254831E+04  mag=     0.0000
  17 F= -.25483031E+04 E0= -.25483031E+04  d E =-.254830E+04  mag=     0.0000
  18 F= -.25483146E+04 E0= -.25483146E+04  d E =-.254831E+04  mag=     0.0000
  19 F= -.25481056E+04 E0= -.25481056E+04  d E =-.254811E+04  mag=     0.0000
  20 F= -.25483126E+04 E0= -.25483126E+04  d E =-.254831E+04  mag=     0.0000
  21 F= -.25483148E+04 E0= -.25483148E+04  d E =-.254831E+04  mag=     0.0000
   1 F= -.25483156E+04 E0= -.25483156E+04  d E =-.343783E-30  mag=     0.0000

       N       E                     dE             d eps       ncg     rms          rms(c)
DAV:   1    -0.254831555557E+04   -0.25483E+04   -0.29937E-05   928   0.101E-02    0.995E-03
DAV:   2    -0.254831555607E+04   -0.49990E-06   -0.62924E-06   928   0.814E-03    0.561E-03
DAV:   3    -0.254831555630E+04   -0.22225E-06   -0.24135E-06   928   0.453E-03
   1 F= -.25483156E+04 E0= -.25483156E+04  d E =-.343783E-30  mag=     0.0000

  free  energy   TOTEN  =     -2548.31555630 eV
  energy  without entropy=    -2548.31555630  energy(sigma->0) =    -2548.31555630
```

It has 2 holes more than the nominal charges would give. It started from an earlier relaxed structure of charge 0, whose atoms had ended in other places. In 23 steps F fell by 0.69 eV, E0 ended at −2548.3156 eV, and the largest force ended at 0.092 eV/Å. The cell's moment is 0.00 μB, against 0.00 without the defect. The relaxation and the second sampling of k took 218 min of wall time on 16 CPU cores.

Its atoms are Cl 1 to 8, Sc 9 to 11, Fe 12 to 15, Br 16 to 63 and Tl 64 to 95. These are the relaxed atoms nearest to the defect, and any others that moved far, with the moments that VASP found in their spheres.

| Atom | From the defect (Å) | Offset x, y, z (Å) | Moved (Å) | Moment (μB) |
|---|---|---|---|---|
| Br45 | 2.71 | −2.50 1.05 −0.05 | 0.09 | 0.00 |
| Cl2 | 2.75 | −0.69 −2.08 −1.67 | 0.30 | 0.00 |
| Br43 | 2.76 | 2.54 −1.09 0.15 | 0.10 | 0.00 |
| Cl4 | 2.79 | 0.47 2.14 1.73 | 0.40 | 0.00 |
| Tl74 | 3.02 | −1.43 0.75 2.55 | 1.20 | 0.00 |
| Br52 | 3.11 | 1.01 1.90 −2.24 | 0.46 | 0.00 |
| Br60 | 3.16 | −1.00 −1.84 2.37 | 0.48 | 0.00 |
| Tl75 | 3.75 | 1.89 −1.07 −3.05 | 0.42 | 0.00 |
| Tl71 | 3.88 | 3.39 1.89 0.10 | 0.30 | 0.00 |
| Tl94 | 3.95 | 0.99 −3.83 0.07 | 0.31 | 0.00 |
| Tl69 | 3.98 | −3.42 −2.01 −0.32 | 0.25 | 0.00 |
| Tl92 | 4.12 | −0.98 3.97 −0.46 | 0.20 | 0.00 |
| Tl80 | 4.32 | −2.12 1.81 −3.30 | 0.32 | 0.00 |
| Tl88 | 4.52 | 2.43 −1.94 3.27 | 0.19 | 0.00 |
| Br25 | 5.32 | −3.79 1.24 3.53 | 1.58 | 0.00 |
| Tl89 | 8.61 | 2.15 −7.65 3.32 | 0.44 | 0.00 |

VASP's levels round the last filled one were these, in eV.

```
 spin component 1
 k-point     1 :       0.2300    0.2700    0.2500
  band No.  band energies     occupation
    432       0.8571      1.00000
    433       0.8950      1.00000
    434       0.9385      1.00000
    435       1.0054      1.00000
    436       1.0534      1.00000
    437       1.0681      1.00000
    438       2.3390      0.00000
    439       2.5274      0.00000
    440       2.5298      0.00000
    441       2.5519      0.00000
    442       2.5703      0.00000
    443       2.5773      0.00000
 spin component 2
 k-point     1 :       0.2300    0.2700    0.2500
  band No.  band energies     occupation
    432       0.8473      1.00000
    433       0.9001      1.00000
    434       0.9361      1.00000
    435       1.0054      1.00000
    436       1.0518      1.00000
    437       1.0711      1.00000
    438       2.4096      0.00000
    439       2.5236      0.00000
    440       2.5466      0.00000
    441       2.5483      0.00000
    442       2.5686      0.00000
    443       2.5763      0.00000
```

The mean potential at the atoms differs from the perfect cell's so that +0.088 eV is added to each, and the perfect cell's highest filled level, 1.054 eV, is taken away. The shares are from VASP's projections on the atoms.

| Spin | Band | Level (eV) | Filling | Atoms spanned | Largest shares |
|---|---|---|---|---|---|
| up | 437 | 0.10 | 1.00 | 11.9 | Br24 19%, Tl75 16%, Br52 11% |
| up | 438 | 1.37 | 0.00 | 6 | Tl74 26%, Fe13 25%, Br25 12% |
| down | 437 | 0.11 | 1.00 | 19.6 | Br24 13%, Br52 10%, Tl75 10% |
| down | 438 | 1.44 | 0.00 | 5.4 | Tl74 35%, Br25 16%, Cl4 12% |

VASP's potentials at the atoms were these, in eV.

```
       1 -96.3485       2 -95.5528       3 -96.3844       4 -96.8741       5 -96.4052
       6 -96.4263       7 -96.3717       8 -96.3761       9 -54.0022      10 -54.0158
      11 -54.0554      12 -55.5165      13 -55.5603      14 -55.5330      15 -55.5398
      16 -68.0090      17 -67.8252      18 -68.1555      19 -68.0549      20 -68.0638
      21 -68.0943      22 -67.9663      23 -67.7940      24 -67.1999      25 -68.3854
      26 -67.9628      27 -68.0214      28 -67.8542      29 -67.9207      30 -68.1877
      31 -68.1760      32 -68.1960      33 -68.2594      34 -68.0517      35 -67.9505
      36 -67.8085      37 -67.9731      38 -67.4602      39 -67.3176      40 -68.0056
      41 -67.7297      42 -68.0992      43 -67.4782      44 -68.0813      45 -68.0514
      46 -68.0149      47 -67.7988      48 -67.3539      49 -67.2800      50 -68.2848
      51 -67.9865      52 -67.2108      53 -67.9873      54 -68.1417      55 -68.2263
      56 -68.1400      57 -68.1749      58 -68.0032      59 -68.0093      60 -68.4034
      61 -67.9765      62 -67.3800      63 -67.2753      64 -92.6879      65 -92.4424
      66 -92.5141      67 -92.5406      68 -92.8416      69 -92.4380      70 -92.5990
      71 -92.5205      72 -92.7669      73 -92.5934      74 -93.9619      75 -92.2070
      76 -92.5977      77 -92.6556      78 -92.6845      79 -92.6198      80 -92.7352
      81 -92.5948      82 -92.3616      83 -92.5652      84 -92.6988      85 -92.4465
      86 -92.6792      87 -92.7416      88 -92.6067      89 -92.7481      90 -92.5816
      91 -92.6021      92 -92.4828      93 -92.7184      94 -92.4278      95 -92.5971
```

The point-charge model gives +0.088 eV for the images. Beyond 7.62 Å the 35 far atoms' potentials differ from the model's by +0.080 V, with a scatter of 0.058 V. So E_corr = 0.088 − (−1)(0.080) = +0.167 eV.

E_defect − E_perfect = −2548.3156 − (−2569.3831) = 21.068 eV.

With the second sampling of k the same atoms gave this.

```
   1 F= -.25483103E+04 E0= -.25483103E+04  d E =-.153557E-54  mag=     0.0000
```

There the difference is −2548.3103 − (−2569.3725) = 21.062 eV. The error bar is √(0.005² + 0.058² + 0.004²), which is rounded to 0.06 eV.

Against the pure elements, with E_F = 0, E_f = 21.068 + (0.167) + (−11.085) + (−1)(1.117) = 9.03 ± 0.06 eV. It becomes 9.03 + (−7.38) = 1.65 eV when fixed by the rival phases.

##### Charge −1, another start, started with one Tl oxidised by two

VASP printed this energy after each step of the relaxation, in eV, and then these last iterations.

```
   1 F= -.25462368E+04 E0= -.25462368E+04  d E =-.864182E-15  mag=    -0.0000
   1 F= -.25464760E+04 E0= -.25464736E+04  d E =-.254648E+04  mag=    18.1591
   2 F= -.25467132E+04 E0= -.25467119E+04  d E =-.254671E+04  mag=    17.8515
   3 F= -.25469422E+04 E0= -.25469417E+04  d E =-.254694E+04  mag=    17.7124
   4 F= -.25470388E+04 E0= -.25470388E+04  d E =-.254704E+04  mag=    17.5649
   5 F= -.25472186E+04 E0= -.25472166E+04  d E =-.254722E+04  mag=    17.9986
   6 F= -.25476568E+04 E0= -.25476568E+04  d E =-.254766E+04  mag=    18.2511
   7 F= -.25476755E+04 E0= -.25476755E+04  d E =-.254768E+04  mag=    19.8355
   8 F= -.25479585E+04 E0= -.25479585E+04  d E =-.254796E+04  mag=    19.9342
   9 F= -.25480663E+04 E0= -.25480663E+04  d E =-.254807E+04  mag=    19.9172
  10 F= -.25480849E+04 E0= -.25480849E+04  d E =-.254808E+04  mag=    19.8916
  11 F= -.25481011E+04 E0= -.25481011E+04  d E =-.254810E+04  mag=    19.9291
  12 F= -.25481106E+04 E0= -.25481106E+04  d E =-.254811E+04  mag=    20.0039
  13 F= -.25481173E+04 E0= -.25481173E+04  d E =-.254812E+04  mag=    19.9945
  14 F= -.25481246E+04 E0= -.25481246E+04  d E =-.254812E+04  mag=    20.0003
  15 F= -.25481276E+04 E0= -.25481276E+04  d E =-.254813E+04  mag=    19.9984
  16 F= -.25481260E+04 E0= -.25481260E+04  d E =-.254813E+04  mag=    20.0019
  17 F= -.25481315E+04 E0= -.25481315E+04  d E =-.254813E+04  mag=    20.0022
  18 F= -.25481267E+04 E0= -.25481267E+04  d E =-.254813E+04  mag=    19.9992
  19 F= -.25481319E+04 E0= -.25481319E+04  d E =-.254813E+04  mag=    20.0024
  20 F= -.25481268E+04 E0= -.25481268E+04  d E =-.254813E+04  mag=    19.9966
  21 F= -.25481369E+04 E0= -.25481369E+04  d E =-.254814E+04  mag=    20.0010
  22 F= -.25481384E+04 E0= -.25481384E+04  d E =-.254814E+04  mag=    19.9999
  23 F= -.25481352E+04 E0= -.25481352E+04  d E =-.254814E+04  mag=    20.0031
  24 F= -.25481398E+04 E0= -.25481398E+04  d E =-.254814E+04  mag=    20.0008
  25 F= -.25481420E+04 E0= -.25481420E+04  d E =-.254814E+04  mag=    20.0002
  26 F= -.25481422E+04 E0= -.25481422E+04  d E =-.254814E+04  mag=    20.0016
  27 F= -.25481446E+04 E0= -.25481446E+04  d E =-.254814E+04  mag=    20.0003
   1 F= -.25481467E+04 E0= -.25481467E+04  d E =-.624323E-41  mag=    20.0000
   1 F= -.25481467E+04 E0= -.25481467E+04  d E =-.886954E-44  mag=    20.0000
   1 F= -.25481504E+04 E0= -.25481504E+04  d E =-.872988E-35  mag=    20.0000
   1 F= -.25481530E+04 E0= -.25481530E+04  d E =-.223785E-39  mag=    20.0000
   1 F= -.25481627E+04 E0= -.25481627E+04  d E =-.161721E-19  mag=    -0.0000
   1 F= -.25481732E+04 E0= -.25481732E+04  d E =-.402041E-50  mag=    -0.0000
   1 F= -.25481759E+04 E0= -.25481759E+04  d E =-.355565E-16  mag=     0.0000

       N       E                     dE             d eps       ncg     rms          rms(c)
DAV:   1    -0.254817587771E+04   -0.25482E+04   -0.68585E-04   996   0.580E-02    0.586E-02
DAV:   2    -0.254817588789E+04   -0.10179E-04   -0.15023E-04  1000   0.402E-02    0.440E-02
DAV:   3    -0.254817589284E+04   -0.49522E-05   -0.56135E-05  1024   0.201E-02
   1 F= -.25481759E+04 E0= -.25481759E+04  d E =-.355565E-16  mag=     0.0000

  free  energy   TOTEN  =     -2548.17589284 eV
  energy  without entropy=    -2548.17589284  energy(sigma->0) =    -2548.17589284
```

It has 2 holes more than the nominal charges would give. It started from the atoms of charge −2, with that cation's neighbours drawn in. In 35 steps F fell by 1.94 eV, E0 ended at −2548.1759 eV, and the largest force ended at 0.054 eV/Å. The cell's moment is 0.00 μB, against 0.00 without the defect. The relaxation and the second sampling of k took 412 min of wall time on 16 CPU cores.

Its atoms are Cl 1 to 8, Sc 9 to 11, Fe 12 to 15, Br 16 to 63 and Tl 64 to 95. These are the relaxed atoms nearest to the defect, and any others that moved far, with the moments that VASP found in their spheres.

| Atom | From the defect (Å) | Offset x, y, z (Å) | Moved (Å) | Moment (μB) |
|---|---|---|---|---|
| Cl4 | 2.66 | 0.69 2.03 1.57 | 0.23 | 0.00 |
| Br45 | 2.76 | −2.56 1.00 −0.21 | 0.14 | 0.00 |
| Br43 | 2.77 | 2.40 −1.36 0.26 | 0.33 | 0.00 |
| Cl2 | 2.96 | −0.50 −2.44 −1.60 | 0.65 | 0.00 |
| Tl94 | 2.99 | 0.24 −2.89 0.71 | 1.44 | 0.00 |
| Br52 | 3.18 | 1.04 1.75 −2.44 | 0.50 | 0.00 |
| Br60 | 3.24 | −1.41 −1.69 2.38 | 0.70 | 0.00 |
| Tl71 | 3.68 | 3.18 1.84 0.00 | 0.54 | 0.00 |
| Tl92 | 3.86 | −0.89 3.74 −0.38 | 0.34 | 0.00 |
| Tl74 | 3.89 | −1.98 1.51 2.99 | 0.38 | 0.00 |
| Tl75 | 4.03 | 2.13 −1.27 −3.17 | 0.16 | 0.00 |
| Tl69 | 4.18 | −3.68 −1.95 −0.35 | 0.11 | 0.00 |
| Tl80 | 4.41 | −2.26 1.90 −3.28 | 0.18 | 0.00 |
| Tl88 | 4.73 | 2.61 −1.84 3.49 | 0.33 | 0.00 |
| Br62 | 5.40 | 0.76 −4.76 2.43 | 0.91 | 0.00 |
| Tl93 | 6.63 | 1.03 1.61 −6.35 | 0.67 | 0.01 |

VASP's levels round the last filled one were these, in eV.

```
 spin component 1
 k-point     1 :       0.2300    0.2700    0.2500
  band No.  band energies     occupation
    432       0.8818      1.00000
    433       0.8985      1.00000
    434       0.9474      1.00000
    435       0.9732      1.00000
    436       0.9919      1.00000
    437       1.0734      1.00000
    438       2.3610      0.00000
    439       2.4983      0.00000
    440       2.5249      0.00000
    441       2.5372      0.00000
    442       2.5411      0.00000
    443       2.5734      0.00000
 spin component 2
 k-point     1 :       0.2300    0.2700    0.2500
  band No.  band energies     occupation
    432       0.8832      1.00000
    433       0.8951      1.00000
    434       0.9498      1.00000
    435       0.9652      1.00000
    436       0.9938      1.00000
    437       1.0727      1.00000
    438       2.3443      0.00000
    439       2.5082      0.00000
    440       2.5339      0.00000
    441       2.5452      0.00000
    442       2.5621      0.00000
    443       2.5715      0.00000
```

The mean potential at the atoms differs from the perfect cell's so that +0.090 eV is added to each, and the perfect cell's highest filled level, 1.054 eV, is taken away. The shares are from VASP's projections on the atoms.

| Spin | Band | Level (eV) | Filling | Atoms spanned | Largest shares |
|---|---|---|---|---|---|
| up | 437 | 0.11 | 1.00 | 21 | Br63 11%, Br45 10%, Tl92 9% |
| up | 438 | 1.40 | 0.00 | 5.3 | Tl94 34%, Br62 17%, Cl2 13% |
| down | 437 | 0.11 | 1.00 | 21.1 | Br63 11%, Br45 10%, Tl92 9% |
| down | 438 | 1.38 | 0.00 | 5.6 | Tl94 33%, Br62 17%, Cl2 13% |

VASP's potentials at the atoms were these, in eV.

```
       1 -96.3142       2 -97.1032       3 -96.3901       4 -95.6186       5 -96.2374
       6 -96.4189       7 -96.2130       8 -96.4128       9 -53.9126      10 -54.0225
      11 -54.0409      12 -55.5576      13 -55.5277      14 -55.5141      15 -55.5745
      16 -68.0950      17 -67.7272      18 -68.1444      19 -68.1220      20 -68.1523
      21 -68.0425      22 -67.9592      23 -67.8310      24 -67.2835      25 -67.3088
      26 -68.0276      27 -67.9854      28 -67.8328      29 -67.9883      30 -68.2171
      31 -68.2287      32 -68.1799      33 -68.1738      34 -67.9885      35 -67.9830
      36 -67.8168      37 -67.9616      38 -67.2839      39 -67.3534      40 -68.0012
      41 -67.7933      42 -67.8303      43 -68.4665      44 -67.9724      45 -67.3998
      46 -68.1200      47 -67.7760      48 -67.3380      49 -67.3448      50 -67.9748
      51 -67.9566      52 -67.2540      53 -67.9638      54 -68.1618      55 -68.1732
      56 -68.2488      57 -68.2142      58 -68.1012      59 -67.9577      60 -68.3742
      61 -67.9917      62 -68.5133      63 -67.1966      64 -92.6513      65 -92.6783
      66 -92.4889      67 -92.5031      68 -92.6415      69 -92.5448      70 -92.6725
      71 -92.5171      72 -92.6759      73 -92.4108      74 -92.3607      75 -92.5193
      76 -92.6017      77 -92.6130      78 -92.6104      79 -92.7043      80 -92.5835
      81 -92.6190      82 -92.3968      83 -92.6613      84 -92.7330      85 -92.6056
      86 -92.6474      87 -92.4208      88 -92.7650      89 -92.7377      90 -92.5496
      91 -92.5606      92 -92.3838      93 -92.8713      94 -94.1531      95 -92.5906
```

The point-charge model gives +0.088 eV for the images. Beyond 7.62 Å the 35 far atoms' potentials differ from the model's by +0.062 V, with a scatter of 0.033 V. So E_corr = 0.088 − (−1)(0.062) = +0.149 eV.

E_defect − E_perfect = −2548.1759 − (−2569.3831) = 21.207 eV.

With the second sampling of k the same atoms gave this.

```
   1 F= -.25481792E+04 E0= -.25481792E+04  d E =-.174829E-14  mag=     0.0000
```

There the difference is −2548.1792 − (−2569.3725) = 21.193 eV. The error bar is √(0.014² + 0.033² + 0.003²), which is rounded to 0.04 eV.

Against the pure elements, with E_F = 0, E_f = 21.207 + (0.149) + (−11.085) + (−1)(1.117) = 9.15 ± 0.04 eV. It becomes 9.15 + (−7.38) = 1.77 eV when fixed by the rival phases. The first start shown for this charge has a formation energy lower by 0.122 eV, and that one counts.

##### Charge −1, another start

VASP printed this energy after each step of the relaxation, in eV, and then these last iterations.

```
   1 F= -.25456764E+04 E0= -.25456764E+04  d E =-.198885E-20  mag=     2.0005
   1 F= -.25465497E+04 E0= -.25465497E+04  d E =-.100056E-13  mag=    -2.0348
   1 F= -.25467590E+04 E0= -.25467590E+04  d E =-.198344E-07  mag=     2.0000
   1 F= -.25468495E+04 E0= -.25468495E+04  d E =-.381330E-06  mag=     2.0029
   1 F= -.25469806E+04 E0= -.25469806E+04  d E =-.259435E-04  mag=     1.9819
   1 F= -.25470210E+04 E0= -.25470200E+04  d E =-.197166E-02  mag=    -2.0033
   1 F= -.25471509E+04 E0= -.25471508E+04  d E =-.154425E-03  mag=    -1.9982
   1 F= -.25473590E+04 E0= -.25473590E+04  d E =-.951677E-06  mag=     2.0000
   1 F= -.25474259E+04 E0= -.25474259E+04  d E =-.229625E-08  mag=     0.0005
   1 F= -.25475184E+04 E0= -.25475184E+04  d E =-.291846E-11  mag=    -0.0062
   1 F= -.25475741E+04 E0= -.25475741E+04  d E =-.603422E-12  mag=     0.0004
   1 F= -.25476150E+04 E0= -.25476150E+04  d E =-.155328E-20  mag=     0.0000
   1 F= -.25476278E+04 E0= -.25476278E+04  d E =-.871779E-14  mag=     0.0000
   1 F= -.25476403E+04 E0= -.25476403E+04  d E =-.258195E-15  mag=     0.0000
   1 F= -.25476456E+04 E0= -.25476456E+04  d E =-.425545E-17  mag=     0.0000

       N       E                     dE             d eps       ncg     rms          rms(c)
...
DAV:   9    -0.254764969341E+04   -0.25962E-02   -0.52591E-02  2244   0.320E-01    0.392E-01
DAV:  10    -0.254764843885E+04    0.12546E-02   -0.53672E-03  2088   0.130E-01    0.323E-01
DAV:  11    -0.254764627057E+04    0.21683E-02   -0.57821E-03  2356   0.172E-01    0.153E-01
DAV:  12    -0.254764550754E+04    0.76304E-03   -0.87205E-03  2360   0.224E-01    0.147E-01
DAV:  13    -0.254764579136E+04   -0.28382E-03   -0.51680E-03  1560   0.107E-01    0.171E-01
DAV:  14    -0.254764563048E+04    0.16088E-03   -0.62632E-04  1288   0.618E-02
   1 F= -.25476456E+04 E0= -.25476456E+04  d E =-.425545E-17  mag=     0.0000

  free  energy   TOTEN  =     -2547.64563048 eV
  energy  without entropy=    -2547.64563048  energy(sigma->0) =    -2547.64563048
```

It has 2 holes more than the nominal charges would give. It started from the perfect crystal's positions, with the bonds round one or two ions bent to hold the extra charge, slightly shaken. In 15 steps F fell by 1.97 eV, E0 ended at −2547.6456 eV, and the largest force ended at 0.045 eV/Å. The cell's moment is 0.00 μB, against 0.00 without the defect. The relaxation and the second sampling of k took 310 min of wall time on 16 CPU cores.

Its atoms are Cl 1 to 8, Sc 9 to 11, Fe 12 to 15, Br 16 to 63 and Tl 64 to 95. These are the relaxed atoms nearest to the defect, and any others that moved far, with the moments that VASP found in their spheres.

| Atom | From the defect (Å) | Offset x, y, z (Å) | Moved (Å) | Moment (μB) |
|---|---|---|---|---|
| Br43 | 2.80 | 2.54 −1.17 0.17 | 0.13 | −0.09 |
| Br45 | 2.82 | −2.55 1.19 −0.17 | 0.16 | 0.09 |
| Cl4 | 2.88 | 0.53 2.32 1.63 | 0.53 | 0.12 |
| Cl2 | 2.89 | −0.52 −2.32 −1.63 | 0.53 | −0.12 |
| Br52 | 3.06 | 1.06 1.80 −2.24 | 0.40 | 0.06 |
| Br60 | 3.07 | −1.07 −1.80 2.24 | 0.41 | −0.06 |
| Tl92 | 3.54 | −0.68 3.43 −0.59 | 0.76 | 0.23 |
| Tl94 | 3.56 | 0.70 −3.44 0.58 | 0.73 | −0.22 |
| Tl69 | 3.84 | −3.33 −1.90 −0.24 | 0.32 | 0.01 |
| Tl71 | 3.86 | 3.34 1.90 0.24 | 0.31 | −0.02 |
| Tl74 | 3.92 | −2.02 1.23 3.13 | 0.23 | −0.01 |
| Tl75 | 3.93 | 2.02 −1.25 −3.13 | 0.23 | 0.00 |
| Tl80 | 4.52 | −2.43 1.78 −3.37 | 0.25 | 0.00 |
| Tl88 | 4.53 | 2.43 −1.78 3.38 | 0.25 | 0.00 |

VASP's levels round the last filled one were these, in eV.

```
 spin component 1
 k-point     1 :       0.2300    0.2700    0.2500
  band No.  band energies     occupation
    432       0.8377      1.00000
    433       0.8505      1.00000
    434       0.8642      1.00000
    435       0.9125      1.00000
    436       0.9379      1.00000
    437       1.1318      1.00000
    438       1.4963      0.00000
    439       2.4914      0.00000
    440       2.5052      0.00000
    441       2.5217      0.00000
    442       2.5255      0.00000
    443       2.5409      0.00000
 spin component 2
 k-point     1 :       0.2300    0.2700    0.2500
  band No.  band energies     occupation
    432       0.8431      1.00000
    433       0.8472      1.00000
    434       0.8624      1.00000
    435       0.9086      1.00000
    436       0.9453      1.00000
    437       1.1112      1.00000
    438       1.5267      0.00000
    439       2.4966      0.00000
    440       2.5109      0.00000
    441       2.5331      0.00000
    442       2.5349      0.00000
    443       2.5492      0.00000
```

The mean potential at the atoms differs from the perfect cell's so that +0.091 eV is added to each, and the perfect cell's highest filled level, 1.054 eV, is taken away. The shares are from VASP's projections on the atoms.

| Spin | Band | Level (eV) | Filling | Atoms spanned | Largest shares |
|---|---|---|---|---|---|
| up | 437 | 0.17 | 1.00 | 9.7 | Tl92 23%, Br63 14%, Br45 10% |
| up | 438 | 0.53 | 0.00 | 5.8 | Tl94 32%, Br62 18%, Cl2 14% |
| down | 437 | 0.15 | 1.00 | 10.4 | Tl94 23%, Br62 13%, Br43 10% |
| down | 438 | 0.56 | 0.00 | 5.6 | Tl92 32%, Br63 18%, Cl4 14% |

VASP's potentials at the atoms were these, in eV.

```
       1 -96.3776       2 -96.1942       3 -96.3728       4 -96.1886       5 -96.2376
       6 -96.4559       7 -96.2712       8 -96.4520       9 -53.9368      10 -54.0313
      11 -54.0615      12 -55.5584      13 -55.5723      14 -55.5560      15 -55.5779
      16 -68.0374      17 -67.7563      18 -68.1725      19 -68.0625      20 -68.1786
      21 -68.0833      22 -68.0188      23 -67.7525      24 -67.2948      25 -67.3012
      26 -68.0086      27 -67.9960      28 -67.8432      29 -67.9909      30 -68.2075
      31 -68.2148      32 -68.2069      33 -68.2112      34 -68.0087      35 -67.9923
      36 -67.8572      37 -67.9911      38 -67.3335      39 -67.3386      40 -68.0313
      41 -67.7406      42 -67.9421      43 -67.9239      44 -67.9291      45 -67.9262
      46 -68.0294      47 -67.7488      48 -67.4050      49 -67.4073      50 -68.0411
      51 -68.0058      52 -67.6539      53 -68.0202      54 -68.2244      55 -68.2321
      56 -68.2250      57 -68.2269      58 -68.0376      59 -68.0033      60 -67.6152
      61 -68.0235      62 -67.7796      63 -67.7745      64 -92.6915      65 -92.5279
      66 -92.5093      67 -92.5141      68 -92.6603      69 -92.5829      70 -92.6597
      71 -92.5907      72 -92.6940      73 -92.5235      74 -92.4402      75 -92.4389
      76 -92.6083      77 -92.6913      78 -92.6084      79 -92.6867      80 -92.7346
      81 -92.6785      82 -92.5252      83 -92.5280      84 -92.7276      85 -92.5176
      86 -92.7258      87 -92.5159      88 -92.7316      89 -92.6766      90 -92.6066
      91 -92.6113      92 -93.0128      93 -92.7946      94 -93.0069      95 -92.7909
```

The point-charge model gives +0.088 eV for the images. Beyond 7.62 Å the 36 far atoms' potentials differ from the model's by +0.081 V, with a scatter of 0.028 V. So E_corr = 0.088 − (−1)(0.081) = +0.169 eV.

E_defect − E_perfect = −2547.6456 − (−2569.3831) = 21.737 eV.

With the second sampling of k the same atoms gave this.

```
   1 F= -.25476367E+04 E0= -.25476367E+04  d E =-.207055E-26  mag=    -0.0000
```

There the difference is −2547.6367 − (−2569.3725) = 21.736 eV. The error bar is √(0.002² + 0.028² + 0.003²), which is rounded to 0.03 eV.

Against the pure elements, with E_F = 0, E_f = 21.737 + (0.169) + (−11.085) + (−1)(1.117) = 9.70 ± 0.03 eV. It becomes 9.70 + (−7.38) = 2.32 eV when fixed by the rival phases. The first start shown for this charge has a formation energy lower by 0.672 eV, and that one counts.

##### Charge −2

VASP printed this energy after each step of the relaxation, in eV, and then these last iterations.

```
   1 F= -.25443266E+04 E0= -.25443266E+04  d E =-.733931E-09  mag=     1.0001
   1 F= -.25455501E+04 E0= -.25455501E+04  d E =-.254555E+04  mag=     1.0080
   2 F= -.25459526E+04 E0= -.25459526E+04  d E =-.254595E+04  mag=     0.9958
   3 F= -.25460600E+04 E0= -.25460600E+04  d E =-.254606E+04  mag=     0.9971
   4 F= -.25460966E+04 E0= -.25460966E+04  d E =-.254610E+04  mag=     1.0007
   5 F= -.25461891E+04 E0= -.25461891E+04  d E =-.254619E+04  mag=     1.0010
   6 F= -.25462063E+04 E0= -.25462062E+04  d E =-.254621E+04  mag=     0.9991
   7 F= -.25462928E+04 E0= -.25462928E+04  d E =-.254629E+04  mag=     1.0041
   8 F= -.25463614E+04 E0= -.25463614E+04  d E =-.254636E+04  mag=     0.9974
   9 F= -.25464037E+04 E0= -.25464037E+04  d E =-.254640E+04  mag=     1.0013
  10 F= -.25464193E+04 E0= -.25464193E+04  d E =-.254642E+04  mag=     0.9999
  11 F= -.25464065E+04 E0= -.25464065E+04  d E =-.254641E+04  mag=     0.9972
  12 F= -.25464345E+04 E0= -.25464345E+04  d E =-.254643E+04  mag=     1.0017
  13 F= -.25464379E+04 E0= -.25464379E+04  d E =-.254644E+04  mag=     1.0010
  14 F= -.25464328E+04 E0= -.25464328E+04  d E =-.254643E+04  mag=     1.0011
  15 F= -.25464431E+04 E0= -.25464431E+04  d E =-.254644E+04  mag=     1.0000
  16 F= -.25464101E+04 E0= -.25464101E+04  d E =-.254641E+04  mag=     1.0010
  17 F= -.25464479E+04 E0= -.25464479E+04  d E =-.254645E+04  mag=     0.9998
  18 F= -.25464500E+04 E0= -.25464500E+04  d E =-.254645E+04  mag=     1.0002
  19 F= -.25464518E+04 E0= -.25464518E+04  d E =-.254645E+04  mag=     0.9999
  20 F= -.25464449E+04 E0= -.25464449E+04  d E =-.254644E+04  mag=     0.9996
  21 F= -.25464618E+04 E0= -.25464618E+04  d E =-.254646E+04  mag=     0.9999
  22 F= -.25464611E+04 E0= -.25464611E+04  d E =-.254646E+04  mag=     1.0004
  23 F= -.25464732E+04 E0= -.25464732E+04  d E =-.254647E+04  mag=     1.0004
  24 F= -.25464759E+04 E0= -.25464759E+04  d E =-.254648E+04  mag=     1.0000
  25 F= -.25464753E+04 E0= -.25464753E+04  d E =-.254648E+04  mag=     0.9991
  26 F= -.25464765E+04 E0= -.25464765E+04  d E =-.254648E+04  mag=     1.0009
  27 F= -.25464785E+04 E0= -.25464785E+04  d E =-.254648E+04  mag=     0.9998
  28 F= -.25464764E+04 E0= -.25464764E+04  d E =-.254648E+04  mag=     0.9997
  29 F= -.25464801E+04 E0= -.25464801E+04  d E =-.254648E+04  mag=     1.0000
  30 F= -.25464794E+04 E0= -.25464794E+04  d E =-.254648E+04  mag=     1.0000
  31 F= -.25464808E+04 E0= -.25464808E+04  d E =-.254648E+04  mag=     0.9999
   1 F= -.25464806E+04 E0= -.25464806E+04  d E =-.784189E-14  mag=     1.0000

       N       E                     dE             d eps       ncg     rms          rms(c)
...
DAV:   8    -0.254648173485E+04   -0.88233E-03   -0.34021E-02  2480   0.325E-01    0.246E-01
DAV:   9    -0.254648135432E+04    0.38052E-03   -0.36572E-03  1896   0.105E-01    0.221E-01
DAV:  10    -0.254648103957E+04    0.31475E-03   -0.51894E-04  1112   0.475E-02    0.178E-01
DAV:  11    -0.254648043013E+04    0.60944E-03   -0.58277E-03  2440   0.145E-01    0.135E-01
DAV:  12    -0.254648063063E+04   -0.20050E-03   -0.30902E-03  1664   0.782E-02    0.155E-01
DAV:  13    -0.254648055028E+04    0.80345E-04   -0.25257E-04   960   0.426E-02
   1 F= -.25464806E+04 E0= -.25464806E+04  d E =-.784189E-14  mag=     1.0000

  free  energy   TOTEN  =     -2546.48055028 eV
  energy  without entropy=    -2546.48055028  energy(sigma->0) =    -2546.48055028
```

It has 1 hole more than the nominal charges would give. It started from the perfect crystal's positions, with the bonds round one or two ions bent to hold the extra charge, slightly shaken. In 33 steps F fell by 2.15 eV, E0 ended at −2546.4806 eV, and the largest force ended at 0.042 eV/Å. The cell's moment is 1.00 μB, against 0.00 without the defect. The relaxation and the second sampling of k took 253 min of wall time on 16 CPU cores.

Its atoms are Cl 1 to 8, Sc 9 to 11, Fe 12 to 15, Br 16 to 63 and Tl 64 to 95. These are the relaxed atoms nearest to the defect, and any others that moved far, with the moments that VASP found in their spheres.

| Atom | From the defect (Å) | Offset x, y, z (Å) | Moved (Å) | Moment (μB) |
|---|---|---|---|---|
| Cl4 | 2.74 | 0.65 2.07 1.67 | 0.29 | 0.00 |
| Br43 | 2.80 | 2.50 −1.24 0.18 | 0.18 | 0.09 |
| Br45 | 2.84 | −2.63 1.08 −0.13 | 0.18 | 0.00 |
| Cl2 | 2.86 | −0.55 −2.31 −1.59 | 0.51 | 0.12 |
| Br52 | 3.08 | 0.98 1.83 −2.28 | 0.40 | 0.01 |
| Br60 | 3.15 | −1.06 −1.84 2.32 | 0.49 | 0.06 |
| Tl94 | 3.57 | 0.63 −3.46 0.63 | 0.78 | 0.23 |
| Tl71 | 3.64 | 3.15 1.82 0.10 | 0.55 | 0.02 |
| Tl74 | 3.81 | −1.94 1.20 3.05 | 0.34 | 0.00 |
| Tl75 | 3.86 | 1.98 −1.17 −3.10 | 0.31 | 0.00 |
| Tl92 | 3.89 | −0.92 3.77 −0.27 | 0.28 | 0.00 |
| Tl69 | 3.91 | −3.39 −1.93 −0.21 | 0.26 | 0.00 |
| Tl80 | 4.37 | −2.22 1.92 −3.24 | 0.21 | 0.00 |
| Tl88 | 4.53 | 2.44 −1.77 3.38 | 0.25 | 0.00 |

VASP's levels round the last filled one were these, in eV.

```
 spin component 1
 k-point     1 :       0.2300    0.2700    0.2500
  band No.  band energies     occupation
    433       0.8725      1.00000
    434       0.9161      1.00000
    435       0.9476      1.00000
    436       0.9790      1.00000
    437       1.0411      1.00000
    438       1.1570      1.00000
    439       2.4692      0.00000
    440       2.4957      0.00000
    441       2.4980      0.00000
    442       2.5185      0.00000
    443       2.5203      0.00000
    444       2.5445      0.00000
 spin component 2
 k-point     1 :       0.2300    0.2700    0.2500
  band No.  band energies     occupation
    432       0.8549      1.00000
    433       0.8796      1.00000
    434       0.9258      1.00000
    435       0.9602      1.00000
    436       0.9856      1.00000
    437       1.0473      1.00000
    438       1.5391      0.00000
    439       2.4890      0.00000
    440       2.5028      0.00000
    441       2.5155      0.00000
    442       2.5239      0.00000
    443       2.5389      0.00000
```

The mean potential at the atoms differs from the perfect cell's so that +0.075 eV is added to each, and the perfect cell's highest filled level, 1.054 eV, is taken away. The shares are from VASP's projections on the atoms.

| Spin | Band | Level (eV) | Filling | Atoms spanned | Largest shares |
|---|---|---|---|---|---|
| up | 438 | 0.18 | 1.00 | 10.4 | Tl94 22%, Br62 12%, Br43 10% |
| up | 439 | 1.49 | 0.00 | 1.9 | Fe15 72%, Fe13 6%, Br56 6% |
| down | 437 | 0.07 | 1.00 | 22.8 | Br63 10%, Tl92 9%, Br45 9% |
| down | 438 | 0.56 | 0.00 | 5.8 | Tl94 32%, Br62 18%, Cl2 13% |

VASP's potentials at the atoms were these, in eV.

```
       1 -96.3377       2 -96.1725       3 -96.4099       4 -95.6552       5 -96.2919
       6 -96.4459       7 -96.2948       8 -96.4711       9 -53.9773      10 -54.0353
      11 -54.0906      12 -55.5628      13 -55.5668      14 -55.5623      15 -55.5958
      16 -68.0650      17 -67.7807      18 -68.1736      19 -68.1253      20 -68.1912
      21 -68.0978      22 -68.0103      23 -67.8314      24 -67.2622      25 -67.2902
      26 -68.0467      27 -68.0118      28 -67.8752      29 -67.9903      30 -68.2526
      31 -68.2439      32 -68.2292      33 -68.2306      34 -68.0175      35 -67.9945
      36 -67.8854      37 -68.0068      38 -67.3384      39 -67.3656      40 -68.0457
      41 -67.7587      42 -67.9759      43 -67.9720      44 -68.0084      45 -67.5144
      46 -68.0540      47 -67.7424      48 -67.3652      49 -67.4068      50 -68.0445
      51 -68.0145      52 -67.2828      53 -68.0494      54 -68.2134      55 -68.2304
      56 -68.2460      57 -68.2428      58 -68.0787      59 -68.0052      60 -67.6920
      61 -68.0249      62 -67.7585      63 -67.2442      64 -92.7210      65 -92.5818
      66 -92.5679      67 -92.5820      68 -92.6865      69 -92.4795      70 -92.6806
      71 -92.4652      72 -92.7523      73 -92.4631      74 -92.3763      75 -92.3945
      76 -92.6327      77 -92.6787      78 -92.6912      79 -92.7194      80 -92.6584
      81 -92.6642      82 -92.4455      83 -92.5703      84 -92.7708      85 -92.5259
      86 -92.7047      87 -92.4942      88 -92.7554      89 -92.7406      90 -92.6247
      91 -92.6473      92 -92.4108      93 -92.8414      94 -93.0228      95 -92.6608
```

The point-charge model gives +0.350 eV for the images. Beyond 7.62 Å the 35 far atoms' potentials differ from the model's by +0.075 V, with a scatter of 0.027 V. So E_corr = 0.350 − (−2)(0.075) = +0.500 eV.

E_defect − E_perfect = −2546.4806 − (−2569.3831) = 22.903 eV.

With the second sampling of k the same atoms gave this.

```
   1 F= -.25464754E+04 E0= -.25464754E+04  d E =-.843917E-18  mag=     1.0000
```

There the difference is −2546.4754 − (−2569.3725) = 22.897 eV. The error bar is √(0.005² + 0.053² + 0.002²), which is rounded to 0.06 eV.

Against the pure elements, with E_F = 0, E_f = 22.903 + (0.500) + (−11.085) + (−2)(1.117) = 10.08 ± 0.06 eV. It becomes 10.08 + (−7.38) = 2.70 eV when fixed by the rival phases.

##### Charge −3

VASP printed this energy after each step of the relaxation, in eV, and then these last iterations.

```
   1 F= -.25428584E+04 E0= -.25428584E+04  d E =-.187815E-18  mag=     0.0000
   1 F= -.25445816E+04 E0= -.25445816E+04  d E =-.254458E+04  mag=     0.0000
   2 F= -.25451790E+04 E0= -.25451790E+04  d E =-.254518E+04  mag=    -0.0000
   3 F= -.25452868E+04 E0= -.25452868E+04  d E =-.254529E+04  mag=    -0.0000
   4 F= -.25453018E+04 E0= -.25453018E+04  d E =-.254530E+04  mag=    -0.0000
   5 F= -.25453078E+04 E0= -.25453078E+04  d E =-.254531E+04  mag=    -0.0000
   6 F= -.25453088E+04 E0= -.25453088E+04  d E =-.254531E+04  mag=    -0.0000
   7 F= -.25453113E+04 E0= -.25453113E+04  d E =-.254531E+04  mag=    -0.0000
   1 F= -.25453118E+04 E0= -.25453118E+04  d E =-.137228E-17  mag=    -0.0000

       N       E                     dE             d eps       ncg     rms          rms(c)
...
DAV:   4    -0.254530574309E+04    0.31355E-01   -0.49842E-01  1912   0.106E+00    0.849E-01
DAV:   5    -0.254531525609E+04   -0.95130E-02   -0.14145E-01  2464   0.595E-01    0.839E-01
DAV:   6    -0.254531391106E+04    0.13450E-02   -0.92381E-03  2232   0.190E-01    0.467E-01
DAV:   7    -0.254531168490E+04    0.22262E-02   -0.92855E-03  2040   0.169E-01    0.269E-01
DAV:   8    -0.254531184050E+04   -0.15561E-03   -0.43535E-03  1792   0.102E-01    0.103E-01
DAV:   9    -0.254531181238E+04    0.28119E-04   -0.17368E-04   928   0.404E-02
   1 F= -.25453118E+04 E0= -.25453118E+04  d E =-.137228E-17  mag=    -0.0000

  free  energy   TOTEN  =     -2545.31181238 eV
  energy  without entropy=    -2545.31181238  energy(sigma->0) =    -2545.31181238
```

At this charge every ion could keep its nominal one. It started from the perfect crystal's positions, slightly shaken. In 9 steps F fell by 2.45 eV, E0 ended at −2545.3118 eV, and the largest force ended at 0.037 eV/Å. The cell's moment is 0.00 μB, against 0.00 without the defect. The relaxation and the second sampling of k took 65 min of wall time on 16 CPU cores.

Its atoms are Cl 1 to 8, Sc 9 to 11, Fe 12 to 15, Br 16 to 63 and Tl 64 to 95. These are the relaxed atoms nearest to the defect, and any others that moved far, with the moments that VASP found in their spheres.

| Atom | From the defect (Å) | Offset x, y, z (Å) | Moved (Å) | Moment (μB) |
|---|---|---|---|---|
| Cl2 | 2.77 | −0.67 −2.09 −1.68 | 0.32 | 0.00 |
| Cl4 | 2.77 | 0.67 2.09 1.68 | 0.32 | 0.00 |
| Br43 | 2.81 | 2.57 −1.13 0.14 | 0.13 | 0.00 |
| Br45 | 2.81 | −2.57 1.13 −0.14 | 0.13 | 0.00 |
| Br60 | 3.12 | −1.00 −1.87 2.28 | 0.45 | 0.00 |
| Br52 | 3.12 | 1.00 1.87 −2.28 | 0.45 | 0.00 |
| Tl75 | 3.75 | 1.90 −1.11 −3.04 | 0.42 | 0.00 |
| Tl74 | 3.75 | −1.90 1.11 3.04 | 0.42 | 0.00 |
| Tl69 | 3.76 | −3.25 −1.88 −0.15 | 0.42 | 0.00 |
| Tl71 | 3.76 | 3.25 1.89 0.15 | 0.42 | 0.00 |
| Tl94 | 3.90 | 0.88 −3.79 0.26 | 0.28 | 0.00 |
| Tl92 | 3.90 | −0.88 3.79 −0.26 | 0.28 | 0.00 |
| Tl88 | 4.34 | 2.18 −1.88 3.24 | 0.25 | 0.00 |
| Tl80 | 4.34 | −2.18 1.88 −3.25 | 0.25 | 0.00 |

VASP's levels round the last filled one were these, in eV.

```
 spin component 1
 k-point     1 :       0.2300    0.2700    0.2500
  band No.  band energies     occupation
    433       0.8950      1.00000
    434       0.9466      1.00000
    435       0.9756      1.00000
    436       1.0384      1.00000
    437       1.0488      1.00000
    438       1.0920      1.00000
    439       2.4602      0.00000
    440       2.4758      0.00000
    441       2.4869      0.00000
    442       2.4911      0.00000
    443       2.5147      0.00000
    444       2.5191      0.00000
 spin component 2
 k-point     1 :       0.2300    0.2700    0.2500
  band No.  band energies     occupation
    433       0.8899      1.00000
    434       0.9376      1.00000
    435       0.9824      1.00000
    436       1.0324      1.00000
    437       1.0475      1.00000
    438       1.0955      1.00000
    439       2.4804      0.00000
    440       2.4959      0.00000
    441       2.5061      0.00000
    442       2.5088      0.00000
    443       2.5265      0.00000
    444       2.5341      0.00000
```

The mean potential at the atoms differs from the perfect cell's so that +0.059 eV is added to each, and the perfect cell's highest filled level, 1.054 eV, is taken away. The shares are from VASP's projections on the atoms.

| Spin | Band | Level (eV) | Filling | Atoms spanned | Largest shares |
|---|---|---|---|---|---|
| up | 438 | 0.10 | 1.00 | 32.2 | Br43 5%, Br45 5%, Tl71 5% |
| up | 439 | 1.47 | 0.00 | 3.1 | Fe15 45%, Fe13 35%, Br56 4% |
| down | 438 | 0.10 | 1.00 | 34.6 | Br43 5%, Br45 5%, Br62 5% |
| down | 439 | 1.49 | 0.00 | 3 | Fe14 48%, Fe12 32%, Br33 4% |

VASP's potentials at the atoms were these, in eV.

```
       1 -96.3617       2 -95.6311       3 -96.3638       4 -95.6227       5 -96.3577
       6 -96.4658       7 -96.3557       8 -96.4688       9 -54.0196      10 -54.0252
      11 -54.1142      12 -55.5638      13 -55.5881      14 -55.5663      15 -55.5904
      16 -68.0342      17 -67.8693      18 -68.1639      19 -68.1605      20 -68.1642
      21 -68.1596      22 -68.0352      23 -67.8668      24 -67.2748      25 -67.2769
      26 -68.0602      27 -68.0114      28 -67.9205      29 -68.0180      30 -68.2666
      31 -68.2568      32 -68.2632      33 -68.2579      34 -68.0570      35 -68.0093
      36 -67.9182      37 -68.0271      38 -67.3933      39 -67.3947      40 -68.0714
      41 -67.7374      42 -68.0675      43 -67.5382      44 -68.0659      45 -67.5383
      46 -68.0702      47 -67.7388      48 -67.3504      49 -67.3460      50 -68.0752
      51 -68.0243      52 -67.2730      53 -68.0492      54 -68.2434      55 -68.2486
      56 -68.2440      57 -68.2451      58 -68.0787      59 -68.0249      60 -67.2696
      61 -68.0499      62 -67.2631      63 -67.2653      64 -92.8021      65 -92.5124
      66 -92.6450      67 -92.6406      68 -92.7259      69 -92.3674      70 -92.7235
      71 -92.3638      72 -92.8041      73 -92.5083      74 -92.3126      75 -92.3136
      76 -92.7217      77 -92.7278      78 -92.7212      79 -92.7269      80 -92.6737
      81 -92.7375      82 -92.4782      83 -92.4790      84 -92.7310      85 -92.5012
      86 -92.7340      87 -92.5034      88 -92.6668      89 -92.7368      90 -92.6541
      91 -92.6564      92 -92.4110      93 -92.7079      94 -92.4108      95 -92.7082
```

The point-charge model gives +0.788 eV for the images. Beyond 7.62 Å the 36 far atoms' potentials differ from the model's by +0.071 V, with a scatter of 0.035 V. So E_corr = 0.788 − (−3)(0.071) = +1.000 eV.

E_defect − E_perfect = −2545.3118 − (−2569.3831) = 24.071 eV.

With the second sampling of k the same atoms gave this.

```
   1 F= -.25453046E+04 E0= -.25453046E+04  d E =-.895183E-22  mag=     0.0000
```

There the difference is −2545.3046 − (−2569.3725) = 24.068 eV. The error bar is √(0.003² + 0.105² + 0.002²), which is rounded to 0.11 eV.

Against the pure elements, with E_F = 0, E_f = 24.071 + (1.000) + (−11.085) + (−3)(1.117) = 10.64 ± 0.11 eV. It becomes 10.64 + (−7.38) = 3.25 eV when fixed by the rival phases.

##### Its transition levels

Its lowest states cross where E_F = (9.03 − (7.86))/2 = 0.59 eV, from +1 to −1 and E_F = (10.64 − (9.03))/2 = 0.80 eV, from −1 to −3.

#### The Sc interstitial, from void 6

##### Charge +3

VASP printed this energy after each step of the relaxation, in eV, and then these last iterations.

```
   1 F= -.25901783E+04 E0= -.25901783E+04  d E =-.681859E-24  mag=     0.0000
   1 F= -.25906115E+04 E0= -.25906115E+04  d E =-.259061E+04  mag=    -0.0000
   2 F= -.25906999E+04 E0= -.25906999E+04  d E =-.259070E+04  mag=     0.0000
   3 F= -.25907400E+04 E0= -.25907400E+04  d E =-.259074E+04  mag=     0.0000
   4 F= -.25907658E+04 E0= -.25907658E+04  d E =-.259077E+04  mag=    -0.0000
   5 F= -.25907647E+04 E0= -.25907647E+04  d E =-.259076E+04  mag=    -0.0000
   6 F= -.25907807E+04 E0= -.25907807E+04  d E =-.259078E+04  mag=    -0.0000
   7 F= -.25907658E+04 E0= -.25907658E+04  d E =-.259077E+04  mag=    -0.0000
   8 F= -.25907856E+04 E0= -.25907856E+04  d E =-.259079E+04  mag=    -0.0000
   9 F= -.25907720E+04 E0= -.25907720E+04  d E =-.259077E+04  mag=     0.0000
  10 F= -.25907898E+04 E0= -.25907898E+04  d E =-.259079E+04  mag=    -0.0000
  11 F= -.25907892E+04 E0= -.25907892E+04  d E =-.259079E+04  mag=    -0.0000
  12 F= -.25907898E+04 E0= -.25907898E+04  d E =-.259079E+04  mag=    -0.0000
  13 F= -.25907909E+04 E0= -.25907909E+04  d E =-.259079E+04  mag=    -0.0000
  14 F= -.25907926E+04 E0= -.25907926E+04  d E =-.259079E+04  mag=    -0.0000
  15 F= -.25907911E+04 E0= -.25907911E+04  d E =-.259079E+04  mag=    -0.0000
  16 F= -.25907938E+04 E0= -.25907938E+04  d E =-.259079E+04  mag=    -0.0000
  17 F= -.25907888E+04 E0= -.25907888E+04  d E =-.259079E+04  mag=    -0.0000
   1 F= -.25907889E+04 E0= -.25907889E+04  d E =-.582309E-12  mag=    -0.0000

       N       E                     dE             d eps       ncg     rms          rms(c)
DAV:   1    -0.259078894348E+04   -0.25908E+04   -0.28151E-03  2224   0.171E-01    0.671E-02
DAV:   2    -0.259078898094E+04   -0.37462E-04   -0.12706E-03  1520   0.656E-02    0.713E-02
DAV:   3    -0.259078894650E+04    0.34442E-04   -0.89447E-05   944   0.361E-02    0.475E-02
DAV:   4    -0.259078888223E+04    0.64267E-04   -0.49687E-05   944   0.249E-02
   1 F= -.25907889E+04 E0= -.25907889E+04  d E =-.582309E-12  mag=    -0.0000

  free  energy   TOTEN  =     -2590.78888223 eV
  energy  without entropy=    -2590.78888223  energy(sigma->0) =    -2590.78888223
```

At this charge every ion could keep its nominal one. It started from PET-MAD's structure, slightly shaken. In 19 steps F fell by 0.61 eV, E0 ended at −2590.7889 eV, and the largest force ended at 0.112 eV/Å. The cell's moment is 0.00 μB, against 0.00 without the defect. The relaxation and the second sampling of k took 130 min of wall time on 16 CPU cores.

Its atoms are Cl 1 to 8, Sc 9 to 13, Fe 14 to 17, Br 18 to 65 and Tl 66 to 97. These are the relaxed atoms nearest to the defect, and any others that moved far, with the moments that VASP found in their spheres.

| Atom | From the defect (Å) | Offset x, y, z (Å) | Moved (Å) | Moment (μB) |
|---|---|---|---|---|
| Sc13 (the defect's) | 0.00 | 0.00 0.00 0.00 |  | 0.00 |
| Cl5 | 2.45 | 1.38 1.95 0.52 | 0.45 | 0.00 |
| Br24 | 2.51 | −0.11 0.20 −2.50 | 0.31 | 0.02 |
| Br50 | 2.52 | 1.21 −2.20 −0.23 | 1.22 | 0.00 |
| Br30 | 2.58 | −2.53 −0.44 0.30 | 0.32 | 0.00 |
| Tl89 | 3.12 | 0.03 −0.17 3.11 | 0.57 | 0.00 |
| Tl68 | 3.86 | −1.45 3.34 −1.28 | 0.69 | 0.00 |
| Tl82 | 3.97 | 3.80 0.14 −1.11 | 0.55 | 0.00 |
| Br44 | 3.99 | −1.49 2.90 2.30 | 0.21 | 0.00 |
| Br47 | 4.08 | 3.26 −0.79 2.32 | 0.21 | 0.00 |
| Tl93 | 4.17 | −1.71 −3.69 −0.93 | 0.41 | 0.00 |
| Br21 | 4.24 | −1.22 −3.15 2.57 | 0.13 | 0.00 |
| Br61 | 4.74 | 1.63 3.47 −2.80 | 0.09 | 0.12 |
| Sc9 | 4.76 | 0.89 4.07 2.30 | 0.09 | 0.00 |
| Fe16 | 5.14 | 1.04 1.95 −4.64 | 0.38 | 4.03 |
| Tl71 | 5.17 | 2.11 −3.97 2.55 | 0.47 | 0.00 |
| Tl91 | 6.36 | −1.52 2.33 5.72 | 0.31 | 0.00 |
| Tl67 | 7.21 | 3.38 −6.29 −0.99 | 0.30 | 0.00 |

These pairs are much closer than any of their kind in the perfect crystal: Tl–Sc at 3.12 Å.

VASP's levels round the last filled one were these, in eV.

```
 spin component 1
 k-point     1 :       0.2300    0.2700    0.2500
  band No.  band energies     occupation
    441       0.9998      1.00000
    442       1.0229      1.00000
    443       1.0509      1.00000
    444       1.1050      1.00000
    445       1.1377      1.00000
    446       1.1486      1.00000
    447       2.7181      0.00000
    448       2.7589      0.00000
    449       2.7859      0.00000
    450       2.8056      0.00000
    451       2.8251      0.00000
    452       2.8331      0.00000
 spin component 2
 k-point     1 :       0.2300    0.2700    0.2500
  band No.  band energies     occupation
    441       0.9894      1.00000
    442       1.0266      1.00000
    443       1.0676      1.00000
    444       1.1128      1.00000
    445       1.1340      1.00000
    446       1.1526      1.00000
    447       2.5603      0.00000
    448       2.5811      0.00000
    449       2.6469      0.00000
    450       2.7220      0.00000
    451       2.8035      0.00000
    452       2.8270      0.00000
```

The mean potential at the atoms differs from the perfect cell's so that −0.058 eV is added to each, and the perfect cell's highest filled level, 1.054 eV, is taken away. The shares are from VASP's projections on the atoms.

| Spin | Band | Level (eV) | Filling | Atoms spanned | Largest shares |
|---|---|---|---|---|---|
| up | 446 | 0.04 | 1.00 | 15 | Br51 19%, Tl92 10%, Br26 9% |
| up | 447 | 1.61 | 0.00 | 1.7 | Fe17 75%, Br58 6%, Br32 5% |
| down | 446 | 0.04 | 1.00 | 30.1 | Br51 11%, Br41 6%, Tl86 5% |
| down | 447 | 1.45 | 0.00 | 1.6 | Fe16 79%, Br42 8%, Br57 3% |

VASP's potentials at the atoms were these, in eV.

```
       1 -96.1739       2 -96.1394       3 -96.2067       4 -96.1521       5 -97.1317
       6 -96.3762       7 -96.4344       8 -96.3815       9 -54.0594      10 -53.8301
      11 -53.8395      12 -53.9984      13 -54.4776      14 -55.2818      15 -55.2890
      16 -55.4248      17 -55.3492      18 -67.7243      19 -67.7902      20 -67.9678
      21 -68.0686      22 -68.0193      23 -67.9645      24 -68.3990      25 -67.7914
      26 -67.0879      27 -67.5459      28 -67.7482      29 -67.8749      30 -68.4771
      31 -67.7678      32 -67.9812      33 -67.9476      34 -67.8752      35 -68.1090
      36 -67.7144      37 -67.7166      38 -67.8766      39 -67.8590      40 -67.1278
      41 -67.2367      42 -68.0942      43 -67.6333      44 -67.9932      45 -67.9146
      46 -67.9392      47 -67.8856      48 -67.7336      49 -67.6135      50 -68.2416
      51 -67.0705      52 -67.7311      53 -67.7287      54 -67.7111      55 -67.8426
      56 -67.9205      57 -68.1093      58 -67.9860      59 -67.9447      60 -67.7689
      61 -67.8791      62 -67.6788      63 -67.8150      64 -67.1679      65 -67.1301
      66 -92.3790      67 -92.4844      68 -92.4641      69 -92.2995      70 -92.4701
      71 -92.5417      72 -92.3464      73 -92.3164      74 -92.3975      75 -92.3510
      76 -92.2335      77 -92.2317      78 -92.4004      79 -92.3579      80 -92.4382
      81 -92.4355      82 -92.4832      83 -92.3682      84 -92.2356      85 -92.2718
      86 -92.2649      87 -92.4148      88 -92.6331      89 -92.8646      90 -92.3371
      91 -92.4933      92 -92.2417      93 -92.4214      94 -92.4240      95 -92.4099
      96 -92.4064      97 -92.3449
```

The point-charge model gives +0.788 eV for the images. Beyond 7.62 Å the 35 far atoms' potentials differ from the model's by −0.055 V, with a scatter of 0.048 V. So E_corr = 0.788 − (+3)(−0.055) = +0.952 eV.

E_defect − E_perfect = −2590.7889 − (−2569.3831) = −21.406 eV.

With the second sampling of k the same atoms gave this.

```
   1 F= -.25907874E+04 E0= -.25907874E+04  d E =-.356135E-12  mag=    -0.0000
```

There the difference is −2590.7874 − (−2569.3725) = −21.415 eV. The error bar is √(0.009² + 0.144² + 0.011²), which is rounded to 0.15 eV.

Against the pure elements, with E_F = 0, E_f = −21.406 + (0.952) − (−11.085) + (+3)(1.117) = −6.02 ± 0.15 eV. It becomes −6.02 − (−7.38) = 1.36 eV when fixed by the rival phases.

##### Charge +2

VASP printed this energy after each step of the relaxation, in eV, and then these last iterations.

```
   1 F= -.25881168E+04 E0= -.25881168E+04  d E =-.326012E-49  mag=    -0.9976
   1 F= -.25888092E+04 E0= -.25888092E+04  d E =-.258881E+04  mag=    -1.0000
   2 F= -.25889181E+04 E0= -.25889181E+04  d E =-.258892E+04  mag=    -1.0000
   3 F= -.25889660E+04 E0= -.25889660E+04  d E =-.258897E+04  mag=    -1.0000
   4 F= -.25889906E+04 E0= -.25889906E+04  d E =-.258899E+04  mag=    -1.0000
   5 F= -.25890033E+04 E0= -.25890033E+04  d E =-.258900E+04  mag=    -1.0000
   6 F= -.25890088E+04 E0= -.25890088E+04  d E =-.258901E+04  mag=    -1.0000
   7 F= -.25889256E+04 E0= -.25889256E+04  d E =-.258893E+04  mag=    -1.0000
   8 F= -.25890121E+04 E0= -.25890121E+04  d E =-.258901E+04  mag=    -1.0000
   9 F= -.25890139E+04 E0= -.25890139E+04  d E =-.258901E+04  mag=    -1.0000
  10 F= -.25890103E+04 E0= -.25890103E+04  d E =-.258901E+04  mag=    -1.0000
  11 F= -.25890142E+04 E0= -.25890142E+04  d E =-.258901E+04  mag=    -1.0000
  12 F= -.25890011E+04 E0= -.25890011E+04  d E =-.258900E+04  mag=    -1.0000
  13 F= -.25890155E+04 E0= -.25890155E+04  d E =-.258902E+04  mag=    -1.0000
   1 F= -.25890155E+04 E0= -.25890155E+04  d E =-.104598E-28  mag=    -1.0000

       N       E                     dE             d eps       ncg     rms          rms(c)
...
DAV:   4    -0.258900435815E+04    0.93449E-01   -0.74693E-01  2016   0.172E+00    0.104E+00
DAV:   5    -0.258902269335E+04   -0.18335E-01   -0.24341E-01  2496   0.829E-01    0.108E+00
DAV:   6    -0.258902107870E+04    0.16147E-02   -0.23057E-02  2472   0.317E-01    0.634E-01
DAV:   7    -0.258901566360E+04    0.54151E-02   -0.14303E-02  2232   0.300E-01    0.327E-01
DAV:   8    -0.258901561114E+04    0.52461E-04   -0.74921E-03  1984   0.148E-01    0.127E-01
DAV:   9    -0.258901551453E+04    0.96608E-04   -0.60192E-04  1224   0.623E-02
   1 F= -.25890155E+04 E0= -.25890155E+04  d E =-.104598E-28  mag=    -1.0000

  free  energy   TOTEN  =     -2589.01551453 eV
  energy  without entropy=    -2589.01551453  energy(sigma->0) =    -2589.01551453
```

It has 1 electron more than the nominal charges would give. It started from PET-MAD's structure, with the bonds round one or two ions bent to hold the extra charge, slightly shaken. In 15 steps F fell by 0.90 eV, E0 ended at −2589.0155 eV, and the largest force ended at 0.024 eV/Å. The cell's moment is −1.00 μB, against 0.00 without the defect. The relaxation and the second sampling of k took 187 min of wall time on 16 CPU cores.

Its atoms are Cl 1 to 8, Sc 9 to 13, Fe 14 to 17, Br 18 to 65 and Tl 66 to 97. These are the relaxed atoms nearest to the defect, and any others that moved far, with the moments that VASP found in their spheres.

| Atom | From the defect (Å) | Offset x, y, z (Å) | Moved (Å) | Moment (μB) |
|---|---|---|---|---|
| Sc13 (the defect's) | 0.00 | 0.00 0.00 0.00 |  | 0.01 |
| Cl5 | 2.45 | 1.33 1.99 0.53 | 0.46 | 0.00 |
| Br24 | 2.50 | −0.14 0.25 −2.49 | 0.30 | 0.01 |
| Br50 | 2.51 | 1.21 −2.19 −0.24 | 1.18 | 0.00 |
| Br30 | 2.59 | −2.54 −0.40 0.29 | 0.35 | 0.00 |
| Tl89 | 3.11 | −0.02 −0.10 3.11 | 0.56 | 0.00 |
| Tl68 | 3.90 | −1.44 3.38 −1.32 | 0.68 | 0.00 |
| Tl82 | 3.93 | 3.74 0.24 −1.19 | 0.55 | −0.01 |
| Br47 | 4.05 | 3.21 −0.76 2.34 | 0.21 | 0.00 |
| Br44 | 4.07 | −1.53 2.97 2.33 | 0.16 | 0.00 |
| Tl93 | 4.16 | −1.76 −3.64 −0.97 | 0.42 | 0.00 |
| Br21 | 4.22 | −1.26 −3.08 2.59 | 0.14 | 0.00 |
| Br61 | 4.77 | 1.60 3.56 −2.75 | 0.08 | 0.04 |
| Sc9 | 4.79 | 0.85 4.11 2.31 | 0.08 | 0.00 |
| Fe16 | 5.08 | 0.98 1.94 −4.59 | 0.30 | 3.67 |
| Tl71 | 5.14 | 2.08 −3.93 2.58 | 0.51 | 0.00 |
| Tl91 | 6.41 | −1.55 2.39 5.74 | 0.33 | 0.00 |
| Tl67 | 7.17 | 3.34 −6.26 −1.00 | 0.32 | 0.00 |
| Br42 | 7.60 | 1.80 3.48 −6.51 | 0.32 | 0.03 |

These pairs are much closer than any of their kind in the perfect crystal: Tl–Sc at 3.11 Å.

VASP's levels round the last filled one were these, in eV.

```
 spin component 1
 k-point     1 :       0.2300    0.2700    0.2500
  band No.  band energies     occupation
    441       1.0204      1.00000
    442       1.0451      1.00000
    443       1.0837      1.00000
    444       1.1248      1.00000
    445       1.1452      1.00000
    446       1.1702      1.00000
    447       2.7319      0.00000
    448       2.7605      0.00000
    449       2.7708      0.00000
    450       2.8035      0.00000
    451       2.8136      0.00000
    452       2.8209      0.00000
 spin component 2
 k-point     1 :       0.2300    0.2700    0.2500
  band No.  band energies     occupation
    442       1.0245      1.00000
    443       1.0657      1.00000
    444       1.1144      1.00000
    445       1.1244      1.00000
    446       1.1549      1.00000
    447       1.4740      1.00000
    448       2.7805      0.00000
    449       2.7984      0.00000
    450       2.8240      0.00000
    451       2.8825      0.00000
    452       2.9342      0.00000
    453       3.6736      0.00000
```

The mean potential at the atoms differs from the perfect cell's so that −0.092 eV is added to each, and the perfect cell's highest filled level, 1.054 eV, is taken away. The shares are from VASP's projections on the atoms.

| Spin | Band | Level (eV) | Filling | Atoms spanned | Largest shares |
|---|---|---|---|---|---|
| up | 446 | 0.02 | 1.00 | 25.7 | Br64 11%, Br41 8%, Tl85 7% |
| up | 447 | 1.59 | 0.00 | 1.8 | Fe17 73%, Br58 5%, Br32 5% |
| down | 447 | 0.33 | 1.00 | 1.9 | Fe16 72%, Br42 9%, Br35 4% |
| down | 448 | 1.63 | 0.00 | 1.5 | Fe14 81%, Br59 5%, Br33 5% |

VASP's potentials at the atoms were these, in eV.

```
       1 -96.2185       2 -96.1601       3 -96.2521       4 -96.1709       5 -97.1882
       6 -96.4174       7 -96.4650       8 -96.4103       9 -54.1010      10 -53.8515
      11 -53.8707      12 -54.0313      13 -54.4893      14 -55.3067      15 -55.3135
      16 -52.5992      17 -55.3320      18 -67.7641      19 -67.8107      20 -67.9897
      21 -68.0488      22 -68.0698      23 -68.0373      24 -68.3940      25 -67.8335
      26 -67.1182      27 -67.5567      28 -67.7134      29 -67.5731      30 -68.5202
      31 -67.7609      32 -67.9354      33 -67.9523      34 -67.9204      35 -67.7372
      36 -67.7526      37 -67.7398      38 -67.8729      39 -67.8378      40 -67.1560
      41 -67.2370      42 -67.4050      43 -67.6547      44 -68.0025      45 -67.9531
      46 -68.0012      47 -67.9160      48 -67.7603      49 -67.6351      50 -68.2628
      51 -67.1083      52 -67.7480      53 -67.7537      54 -67.7511      55 -67.8660
      56 -67.9512      57 -67.7536      58 -67.9400      59 -67.9392      60 -67.7478
      61 -67.5440      62 -67.7306      63 -67.8198      64 -67.1391      65 -67.1675
      66 -92.4464      67 -92.5171      68 -92.4182      69 -92.3582      70 -92.3873
      71 -92.5856      72 -92.3753      73 -92.3767      74 -92.3550      75 -92.3915
      76 -92.2672      77 -92.2768      78 -92.4549      79 -92.3409      80 -92.4650
      81 -92.3599      82 -92.5024      83 -92.3890      84 -92.2671      85 -92.2057
      86 -92.3109      87 -92.4798      88 -92.5715      89 -92.9059      90 -92.3867
      91 -92.4954      92 -92.3029      93 -92.4764      94 -92.4726      95 -92.3406
      96 -92.4391      97 -92.2956
```

The point-charge model gives +0.350 eV for the images. Beyond 7.62 Å the 35 far atoms' potentials differ from the model's by −0.066 V, with a scatter of 0.045 V. So E_corr = 0.350 − (+2)(−0.066) = +0.483 eV.

E_defect − E_perfect = −2589.0155 − (−2569.3831) = −19.632 eV.

With the second sampling of k the same atoms gave this.

```
   1 F= -.25890130E+04 E0= -.25890130E+04  d E =-.641116E-18  mag=    -0.9973
```

There the difference is −2589.0130 − (−2569.3725) = −19.640 eV. The error bar is √(0.008² + 0.091² + 0.004²), which is rounded to 0.09 eV.

Against the pure elements, with E_F = 0, E_f = −19.632 + (0.483) − (−11.085) + (+2)(1.117) = −5.83 ± 0.09 eV. It becomes −5.83 − (−7.38) = 1.55 eV when fixed by the rival phases.

##### Its transition levels

Its lowest states cross where E_F = (−5.83 − (−6.02))/1 = 0.19 eV, from +3 to +2. This leaves out charge +1, for which no run reached a usable energy, and which could add a level or replace one.

#### The Sc-on-Tl antisite, on site Tl2

##### Charge +2, from the atoms of charge +1

VASP printed this energy after each step of the relaxation, in eV, and then these last iterations.

```
   1 F= -.25350099E+04 E0= -.25350034E+04  d E =-.130791E-01  mag=     1.0000
   1 F= -.25350914E+04 E0= -.25350854E+04  d E =-.253509E+04  mag=     1.0000
   2 F= -.25350987E+04 E0= -.25350929E+04  d E =-.253510E+04  mag=     1.0000
   3 F= -.25350998E+04 E0= -.25350940E+04  d E =-.253510E+04  mag=     1.0000
   4 F= -.25350917E+04 E0= -.25350861E+04  d E =-.253509E+04  mag=     1.0000
   5 F= -.25351029E+04 E0= -.25350973E+04  d E =-.253510E+04  mag=     1.0000
   6 F= -.25350971E+04 E0= -.25350912E+04  d E =-.253510E+04  mag=     1.0000
   7 F= -.25351057E+04 E0= -.25351000E+04  d E =-.253511E+04  mag=     1.0000
   8 F= -.25351068E+04 E0= -.25351011E+04  d E =-.253511E+04  mag=     1.0000
   1 F= -.25351078E+04 E0= -.25351021E+04  d E =-.113017E-01  mag=     1.0000

       N       E                     dE             d eps       ncg     rms          rms(c)
...
DAV:   4    -0.253510343484E+04    0.33347E-01   -0.24772E-01  1948   0.105E+00    0.502E-01
DAV:   5    -0.253510997199E+04   -0.65372E-02   -0.85525E-02  2256   0.470E-01    0.579E-01
DAV:   6    -0.253510955361E+04    0.41838E-03   -0.11378E-02  2288   0.196E-01    0.353E-01
DAV:   7    -0.253510818202E+04    0.13716E-02   -0.39003E-03  1768   0.145E-01    0.294E-01
DAV:   8    -0.253510777431E+04    0.40772E-03   -0.47483E-03  1704   0.138E-01    0.795E-02
DAV:   9    -0.253510778947E+04   -0.15168E-04   -0.10401E-03  1488   0.629E-02
   1 F= -.25351078E+04 E0= -.25351021E+04  d E =-.113017E-01  mag=     1.0000

  free  energy   TOTEN  =     -2535.10778947 eV
  energy  without entropy=    -2535.09648779  energy(sigma->0) =    -2535.10213863
```

At this charge every ion could keep its nominal one. It started from an earlier relaxed structure of charge +1, whose atoms had ended in other places. In 10 steps F fell by 0.10 eV, E0 ended at −2535.1021 eV, and the largest force ended at 0.028 eV/Å. The cell's moment is 1.00 μB, against 0.00 without the defect. The relaxation and the second sampling of k took 67 min of wall time on 16 CPU cores.

Its atoms are Cl 1 to 8, Sc 9 to 13, Fe 14 to 17, Br 18 to 65 and Tl 66 to 96. These are the relaxed atoms nearest to the defect, and any others that moved far, with the moments that VASP found in their spheres.

| Atom | From the defect (Å) | Offset x, y, z (Å) | Moved (Å) | Moment (μB) |
|---|---|---|---|---|
| Sc11 (the defect's) | 0.00 | 0.00 0.00 0.00 | 1.58 | 0.00 |
| Cl2 | 2.51 | 0.90 0.93 2.15 | 0.19 | 0.00 |
| Br41 | 2.52 | −0.15 −2.38 0.83 | 2.21 | 0.02 |
| Br50 | 2.60 | −2.27 1.20 0.42 | 0.56 | 0.00 |
| Br32 | 2.71 | −0.85 −0.60 −2.51 | 0.29 | −0.03 |
| Br60 | 2.73 | 0.86 2.30 −1.20 | 0.15 | −0.04 |
| Br39 | 2.74 | 2.45 −0.85 −0.90 | 0.39 | −0.04 |
| Fe17 | 3.50 | 1.65 0.52 −3.05 | 0.30 | −3.88 |
| Tl80 | 4.24 | 0.43 −3.54 −2.29 | 0.27 | 0.01 |
| Tl87 | 4.33 | −2.23 2.50 −2.74 | 0.23 | 0.00 |
| Tl76 | 4.35 | 3.88 1.93 0.40 | 0.56 | 0.00 |
| Tl70 | 4.38 | −2.21 0.64 3.73 | 0.19 | 0.00 |
| Br22 | 4.78 | −0.73 −2.19 4.18 | 0.43 | 0.03 |
| Br43 | 4.83 | −4.04 −1.73 2.01 | 0.13 | 0.01 |
| Tl66 | 7.63 | −1.06 −7.54 0.56 | 0.31 | 0.00 |

These pairs are much closer than any of their kind in the perfect crystal: Sc–Fe at 3.50 Å.

VASP's levels round the last filled one were these, in eV.

```
 spin component 1
 k-point     1 :       0.2300    0.2700    0.2500
  band No.  band energies     occupation
    435       0.8662      1.00000
    436       0.8903      1.00000
    437       0.9478      1.00000
    438       0.9639      1.00000
    439       0.9860      1.00000
    440       1.0121      1.00000
    441       1.4461      0.50000
    442       2.6190      0.00000
    443       2.6442      0.00000
    444       2.6711      0.00000
    445       2.7465      0.00000
    446       2.8047      0.00000
 spin component 2
 k-point     1 :       0.2300    0.2700    0.2500
  band No.  band energies     occupation
    435       0.8721      1.00000
    436       0.8948      1.00000
    437       0.9644      1.00000
    438       0.9889      1.00000
    439       1.0103      0.99965
    440       1.0582      0.50035
    441       2.5798      0.00000
    442       2.6038      0.00000
    443       2.6110      0.00000
    444       2.6425      0.00000
    445       2.6817      0.00000
    446       2.6943      0.00000
```

The mean potential at the atoms differs from the perfect cell's so that +0.037 eV is added to each, and the perfect cell's highest filled level, 1.054 eV, is taken away. The shares are from VASP's projections on the atoms.

| Spin | Band | Level (eV) | Filling | Atoms spanned | Largest shares |
|---|---|---|---|---|---|
| up | 440 | 0.00 | 1.00 | 32.2 | Br40 10%, Br51 6%, Tl78 5% |
| up | 441 | 0.43 | 0.50 | 1.5 | Fe17 81%, Br55 4%, Br58 4% |
| down | 440 | 0.04 | 0.50 | 19.2 | Br64 14%, Tl84 12%, Br22 7% |
| down | 441 | 1.56 | 0.00 | 1.6 | Fe16 80%, Br35 6%, Br57 5% |

Some of these orbitals are only partly filled, so a further distortion or another spin state could lower the energy.

VASP's potentials at the atoms were these, in eV.

```
       1 -96.2808       2 -97.0151       3 -96.2866       4 -96.5021       5 -96.4276
       6 -96.3333       7 -96.3343       8 -96.3469       9 -53.9822      10 -54.1301
      11 -54.1683      12 -53.9311      13 -54.0041      14 -55.3996      15 -55.4560
      16 -55.5131      17 -54.3991      18 -67.8777      19 -67.7346      20 -68.0277
      21 -68.0668      22 -68.0239      23 -68.1273      24 -67.9351      25 -67.7576
      26 -67.4104      27 -67.2567      28 -67.9169      29 -68.0116      30 -67.7592
      31 -67.8993      32 -68.4274      33 -68.0705      34 -68.0911      35 -68.1142
      36 -67.9028      37 -67.8587      38 -67.7563      39 -68.1794      40 -67.2202
      41 -67.6863      42 -67.9551      43 -67.6030      44 -68.0617      45 -68.0763
      46 -68.0619      47 -68.0594      48 -67.8838      49 -67.7427      50 -67.8906
      51 -67.2473      52 -67.8786      53 -67.9003      54 -67.8450      55 -67.9218
      56 -68.0977      57 -68.1939      58 -68.1136      59 -68.1034      60 -68.3238
      61 -67.9876      62 -67.7994      63 -67.8928      64 -67.4309      65 -67.3287
      66 -92.6439      67 -92.7209      68 -92.3894      69 -92.5345      70 -92.5832
      71 -92.5268      72 -92.4939      73 -92.5174      74 -92.5065      75 -92.4659
      76 -92.4874      77 -92.7138      78 -92.4539      79 -92.4422      80 -92.6985
      81 -92.5628      82 -92.4989      83 -92.4289      84 -92.4983      85 -92.4939
      86 -92.5305      87 -92.6937      88 -92.5002      89 -92.5545      90 -92.5400
      91 -92.4731      92 -92.6048      93 -92.5586      94 -92.5381      95 -92.4848
      96 -92.5347
```

The point-charge model gives +0.350 eV for the images. Beyond 7.62 Å the 43 far atoms' potentials differ from the model's by +0.069 V, with a scatter of 0.053 V. So E_corr = 0.350 − (+2)(0.069) = +0.212 eV.

E_defect − E_perfect = −2535.1021 − (−2569.3831) = 34.281 eV.

With the second sampling of k the same atoms gave this.

```
   1 F= -.25350965E+04 E0= -.25350908E+04  d E =-.113315E-01  mag=     1.0000
```

There the difference is −2535.0908 − (−2569.3725) = 34.282 eV. The error bar is √(0.001² + 0.106² + 0.002²), which is rounded to 0.11 eV.

Against the pure elements, with E_F = 0, E_f = 34.281 + (0.212) − (−11.085) + (−52.817) + (+2)(1.117) = −5.01 ± 0.11 eV. It becomes −5.01 − (−7.38) + (−1.68) = 0.70 eV when fixed by the rival phases.

##### Charge +2, another start

VASP printed this energy after each step of the relaxation, in eV, and then these last iterations.

```
   1 F= -.25311079E+04 E0= -.25311079E+04  d E =-.601676E-06  mag=    -0.0000
   1 F= -.25325937E+04 E0= -.25325937E+04  d E =-.160751E-11  mag=    -0.0000
   1 F= -.25334961E+04 E0= -.25334961E+04  d E =-.138366E-16  mag=     0.0000
   1 F= -.25340131E+04 E0= -.25340131E+04  d E =-.164405E-26  mag=    -0.0000
   1 F= -.25341378E+04 E0= -.25341378E+04  d E =-.787257E-13  mag=    -0.0000
   1 F= -.25342560E+04 E0= -.25342560E+04  d E =-.325135E-59  mag=    -0.0000
   1 F= -.25343205E+04 E0= -.25343205E+04  d E =-.219579E-18  mag=    -0.0000
   1 F= -.25343976E+04 E0= -.25343976E+04  d E =-.772994E-44  mag=     0.0000
   1 F= -.25312001E+04 E0= -.25311967E+04  d E =-.687371E-02  mag=    -0.0000
   1 F= -.25344639E+04 E0= -.25344639E+04  d E =-.271763E-24  mag=     0.0000
   1 F= -.25345091E+04 E0= -.25345091E+04  d E =-.109478E-21  mag=    -0.0000
   1 F= -.25345290E+04 E0= -.25345290E+04  d E =-.256577E-37  mag=     0.0000
   1 F= -.25345690E+04 E0= -.25345690E+04  d E =-.160371E-17  mag=    -0.0000
   1 F= -.25346639E+04 E0= -.25346639E+04  d E =-.363911E-12  mag=    -0.0000
   1 F= -.25347093E+04 E0= -.25347093E+04  d E =-.234553E-16  mag=    -0.0000
   1 F= -.25348090E+04 E0= -.25348090E+04  d E =-.813575E-14  mag=     0.0000
   1 F= -.25314464E+04 E0= -.25314464E+04  d E =-.832468E-19  mag=     0.0000
   1 F= -.25349037E+04 E0= -.25349037E+04  d E =-.228271E-40  mag=     0.0000
   1 F= -.25349839E+04 E0= -.25349839E+04  d E =-.160334E-17  mag=     0.0000
   1 F= -.25350084E+04 E0= -.25350084E+04  d E =-.442592E-16  mag=     0.0000
   1 F= -.25350320E+04 E0= -.25350320E+04  d E =-.127903E-11  mag=     0.0000
   1 F= -.25350397E+04 E0= -.25350397E+04  d E =-.285199E-17  mag=     0.0000
   1 F= -.25350460E+04 E0= -.25350460E+04  d E =-.648829E-14  mag=     0.0000

       N       E                     dE             d eps       ncg     rms          rms(c)
...
DAV:   9    -0.253504768960E+04    0.20268E-03   -0.15292E-02  2184   0.208E-01    0.280E-01
DAV:  10    -0.253504738483E+04    0.30477E-03   -0.17781E-03  1848   0.716E-02    0.246E-01
DAV:  11    -0.253504653015E+04    0.85468E-03   -0.11951E-03  1592   0.810E-02    0.160E-01
DAV:  12    -0.253504587807E+04    0.65209E-03   -0.70085E-03  2336   0.179E-01    0.179E-01
DAV:  13    -0.253504602450E+04   -0.14644E-03   -0.34177E-03  1784   0.825E-02    0.143E-01
DAV:  14    -0.253504600268E+04    0.21820E-04   -0.16823E-04   928   0.363E-02
   1 F= -.25350460E+04 E0= -.25350460E+04  d E =-.648829E-14  mag=     0.0000

  free  energy   TOTEN  =     -2535.04600268 eV
  energy  without entropy=    -2535.04600268  energy(sigma->0) =    -2535.04600268
```

At this charge every ion could keep its nominal one. It started from the perfect crystal's positions, slightly shaken. In 23 steps F fell by 3.94 eV, E0 ended at −2535.0460 eV, and the largest force ended at 0.096 eV/Å. The cell's moment is 0.00 μB, against 0.00 without the defect. The relaxation and the second sampling of k took 368 min of wall time on 16 CPU cores.

Its atoms are Cl 1 to 8, Sc 9 to 13, Fe 14 to 17, Br 18 to 65 and Tl 66 to 96. These are the relaxed atoms nearest to the defect, and any others that moved far, with the moments that VASP found in their spheres.

| Atom | From the defect (Å) | Offset x, y, z (Å) | Moved (Å) | Moment (μB) |
|---|---|---|---|---|
| Sc11 (the defect's) | 0.00 | 0.00 0.00 0.00 | 1.00 | 0.00 |
| Cl2 | 2.48 | 1.07 1.57 1.59 | 0.30 | 0.00 |
| Br50 | 2.61 | −2.13 1.49 0.17 | 1.00 | 0.00 |
| Br41 | 2.64 | 0.55 −2.58 0.04 | 1.10 | 0.00 |
| Br39 | 2.75 | 2.44 −0.08 −1.27 | 0.52 | −0.08 |
| Br32 | 2.77 | −0.75 −0.04 −2.67 | 0.75 | −0.07 |
| Br22 | 3.09 | −0.91 −1.12 2.73 | 0.58 | 0.00 |
| Br60 | 3.55 | 0.80 3.02 −1.67 | 0.16 | −0.10 |
| Fe17 | 3.87 | 1.52 1.25 −3.34 | 0.16 | −4.04 |
| Tl95 | 4.43 | 2.53 −0.59 3.59 | 0.09 | 0.00 |
| Tl70 | 4.45 | −2.25 1.64 3.47 | 0.45 | 0.00 |
| Tl80 | 4.45 | 0.38 −3.04 −3.23 | 0.19 | 0.01 |
| Br37 | 4.54 | −2.54 −3.33 −1.74 | 0.18 | 0.12 |
| Tl76 | 4.69 | 3.84 2.70 −0.13 | 0.57 | 0.00 |
| Br43 | 4.72 | −4.42 −1.10 1.22 | 0.43 | 0.00 |
| Tl81 | 5.92 | −0.79 5.86 −0.15 | 0.35 | 0.00 |

These pairs are much closer than any of their kind in the perfect crystal: Sc–Fe at 3.87 Å.

VASP's levels round the last filled one were these, in eV.

```
 spin component 1
 k-point     1 :       0.2300    0.2700    0.2500
  band No.  band energies     occupation
    435       0.8925      1.00000
    436       0.9374      1.00000
    437       0.9651      1.00000
    438       1.0010      1.00000
    439       1.0255      1.00000
    440       1.0531      1.00000
    441       2.4734      0.00000
    442       2.4900      0.00000
    443       2.4980      0.00000
    444       2.5729      0.00000
    445       2.6572      0.00000
    446       2.6697      0.00000
 spin component 2
 k-point     1 :       0.2300    0.2700    0.2500
  band No.  band energies     occupation
    435       0.8897      1.00000
    436       0.9244      1.00000
    437       0.9603      1.00000
    438       0.9936      1.00000
    439       1.0346      1.00000
    440       1.0597      1.00000
    441       2.5949      0.00000
    442       2.6320      0.00000
    443       2.6346      0.00000
    444       2.6548      0.00000
    445       2.6781      0.00000
    446       2.7084      0.00000
```

The mean potential at the atoms differs from the perfect cell's so that +0.041 eV is added to each, and the perfect cell's highest filled level, 1.054 eV, is taken away. The shares are from VASP's projections on the atoms.

| Spin | Band | Level (eV) | Filling | Atoms spanned | Largest shares |
|---|---|---|---|---|---|
| up | 440 | 0.04 | 1.00 | 28.9 | Br40 9%, Br26 8%, Br65 6% |
| up | 441 | 1.46 | 0.00 | 1.2 | Fe17 92%, Br55 3% |
| down | 440 | 0.05 | 1.00 | 25.4 | Br65 10%, Br40 9%, Br26 8% |
| down | 441 | 1.58 | 0.00 | 1.7 | Fe16 77%, Br35 6%, Br57 6% |

VASP's potentials at the atoms were these, in eV.

```
       1 -96.3144       2 -97.0325       3 -96.3447       4 -96.5213       5 -96.3536
       6 -96.3116       7 -96.3555       8 -96.3238       9 -53.9449      10 -54.1650
      11 -54.7438      12 -53.9567      13 -53.9909      14 -55.4092      15 -55.4149
      16 -55.4851      17 -55.5936      18 -67.8879      19 -67.6985      20 -67.9817
      21 -68.0528      22 -68.1844      23 -68.1032      24 -67.9057      25 -67.7420
      26 -67.3467      27 -67.2266      28 -68.0222      29 -67.9325      30 -67.7389
      31 -67.8617      32 -68.5458      33 -68.0900      34 -68.0653      35 -68.1148
      36 -67.8486      37 -67.7927      38 -67.7575      39 -68.3497      40 -67.1559
      41 -67.8799      42 -67.9161      43 -67.5652      44 -68.0675      45 -68.0875
      46 -68.0651      47 -68.1077      48 -67.8862      49 -67.7235      50 -67.7892
      51 -67.1834      52 -67.8287      53 -67.8303      54 -67.8748      55 -68.1056
      56 -68.0755      57 -68.1294      58 -68.2884      59 -68.0976      60 -68.0341
      61 -67.9313      62 -67.9163      63 -67.8698      64 -67.2637      65 -67.3107
      66 -92.6382      67 -92.6340      68 -92.3523      69 -92.5464      70 -92.5662
      71 -92.5459      72 -92.4707      73 -92.5583      74 -92.4960      75 -92.4764
      76 -92.4104      77 -92.7066      78 -92.4304      79 -92.3850      80 -92.6293
      81 -92.5444      82 -92.4798      83 -92.2806      84 -92.4394      85 -92.5147
      86 -92.5319      87 -92.7178      88 -92.5079      89 -92.6050      90 -92.5518
      91 -92.4850      92 -92.6250      93 -92.5329      94 -92.4886      95 -92.4983
      96 -92.5058
```

The point-charge model gives +0.350 eV for the images. Beyond 7.62 Å the 39 far atoms' potentials differ from the model's by +0.045 V, with a scatter of 0.045 V. So E_corr = 0.350 − (+2)(0.045) = +0.260 eV.

E_defect − E_perfect = −2535.0460 − (−2569.3831) = 34.337 eV.

With the second sampling of k the same atoms gave this.

```
   1 F= -.25350324E+04 E0= -.25350324E+04  d E =-.613879E-32  mag=    -0.0000
```

There the difference is −2535.0324 − (−2569.3725) = 34.340 eV. The error bar is √(0.003² + 0.091² + 0.038²), which is rounded to 0.10 eV.

Against the pure elements, with E_F = 0, E_f = 34.337 + (0.260) − (−11.085) + (−52.817) + (+2)(1.117) = −4.90 ± 0.10 eV. It becomes −4.90 − (−7.38) + (−1.68) = 0.80 eV when fixed by the rival phases. The first start shown for this charge has a formation energy lower by 0.104 eV, and that one counts.

##### Charge +1

VASP printed this energy after each step of the relaxation, in eV, and then these last iterations.

```
   1 F= -.25289178E+04 E0= -.25289178E+04  d E =-.278745E-11  mag=     1.0000
   1 F= -.25301393E+04 E0= -.25301393E+04  d E =-.253014E+04  mag=     1.0000
   2 F= -.25310849E+04 E0= -.25310849E+04  d E =-.253108E+04  mag=     1.0000
   3 F= -.25319321E+04 E0= -.25319321E+04  d E =-.253193E+04  mag=     1.0000
   4 F= -.25323229E+04 E0= -.25323229E+04  d E =-.253232E+04  mag=     1.0000
   5 F= -.25323236E+04 E0= -.25323236E+04  d E =-.253232E+04  mag=     1.0000
   6 F= -.25324865E+04 E0= -.25324865E+04  d E =-.253249E+04  mag=     1.0000
   7 F= -.25325748E+04 E0= -.25325748E+04  d E =-.253257E+04  mag=     1.0000
   8 F= -.25329979E+04 E0= -.25329979E+04  d E =-.253300E+04  mag=     1.0000
   9 F= -.25331683E+04 E0= -.25331683E+04  d E =-.253317E+04  mag=     1.0000
  10 F= -.25332361E+04 E0= -.25332361E+04  d E =-.253324E+04  mag=     1.0000
  11 F= -.25333141E+04 E0= -.25333141E+04  d E =-.253331E+04  mag=     1.0000
  12 F= -.25332832E+04 E0= -.25332832E+04  d E =-.253328E+04  mag=     1.0000
  13 F= -.25333624E+04 E0= -.25333624E+04  d E =-.253336E+04  mag=     1.0000
  14 F= -.25333519E+04 E0= -.25333519E+04  d E =-.253335E+04  mag=     1.0000
  15 F= -.25333788E+04 E0= -.25333788E+04  d E =-.253338E+04  mag=     1.0000
  16 F= -.25333910E+04 E0= -.25333910E+04  d E =-.253339E+04  mag=     1.0000
  17 F= -.25334922E+04 E0= -.25334922E+04  d E =-.253349E+04  mag=     1.0000
  18 F= -.25334158E+04 E0= -.25334158E+04  d E =-.253342E+04  mag=     1.0000
  19 F= -.25335597E+04 E0= -.25335597E+04  d E =-.253356E+04  mag=     1.0000
  20 F= -.25335609E+04 E0= -.25335609E+04  d E =-.253356E+04  mag=     1.0000
  21 F= -.25336439E+04 E0= -.25336439E+04  d E =-.253364E+04  mag=     1.0000
  22 F= -.25336960E+04 E0= -.25336960E+04  d E =-.253370E+04  mag=     1.0000
  23 F= -.25337129E+04 E0= -.25337129E+04  d E =-.253371E+04  mag=     1.0000
  24 F= -.25337473E+04 E0= -.25337473E+04  d E =-.253375E+04  mag=     1.0000
  25 F= -.25337444E+04 E0= -.25337444E+04  d E =-.253374E+04  mag=     1.0000
  26 F= -.25338060E+04 E0= -.25338060E+04  d E =-.253381E+04  mag=     1.0000
  27 F= -.25338232E+04 E0= -.25338232E+04  d E =-.253382E+04  mag=     1.0000
  28 F= -.25337811E+04 E0= -.25337811E+04  d E =-.253378E+04  mag=     1.0000
  29 F= -.25338363E+04 E0= -.25338363E+04  d E =-.253384E+04  mag=     1.0000
  30 F= -.25338458E+04 E0= -.25338458E+04  d E =-.253385E+04  mag=     1.0000
  31 F= -.25337893E+04 E0= -.25337893E+04  d E =-.253379E+04  mag=     1.0000
  32 F= -.25338555E+04 E0= -.25338555E+04  d E =-.253386E+04  mag=     1.0000
  33 F= -.25338451E+04 E0= -.25338451E+04  d E =-.253385E+04  mag=     1.0000
  34 F= -.25338543E+04 E0= -.25338543E+04  d E =-.253385E+04  mag=     1.0000
  35 F= -.25338533E+04 E0= -.25338533E+04  d E =-.253385E+04  mag=     1.0000
  36 F= -.25338804E+04 E0= -.25338804E+04  d E =-.253388E+04  mag=     1.0000
  37 F= -.25338528E+04 E0= -.25338528E+04  d E =-.253385E+04  mag=     1.0000
  38 F= -.25338897E+04 E0= -.25338897E+04  d E =-.253389E+04  mag=     1.0000
  39 F= -.25338900E+04 E0= -.25338900E+04  d E =-.253389E+04  mag=     1.0000
  40 F= -.25338909E+04 E0= -.25338909E+04  d E =-.253389E+04  mag=     1.0000
  41 F= -.25338940E+04 E0= -.25338940E+04  d E =-.253389E+04  mag=     1.0000
  42 F= -.25338750E+04 E0= -.25338750E+04  d E =-.253387E+04  mag=     1.0000
  43 F= -.25338962E+04 E0= -.25338962E+04  d E =-.253390E+04  mag=     1.0000
  44 F= -.25338826E+04 E0= -.25338826E+04  d E =-.253388E+04  mag=     1.0000
  45 F= -.25338978E+04 E0= -.25338978E+04  d E =-.253390E+04  mag=     1.0000
  46 F= -.25338739E+04 E0= -.25338739E+04  d E =-.253387E+04  mag=     1.0000
  47 F= -.25338996E+04 E0= -.25338996E+04  d E =-.253390E+04  mag=     1.0000
  48 F= -.25338974E+04 E0= -.25338974E+04  d E =-.253390E+04  mag=     1.0000
   1 F= -.25338990E+04 E0= -.25338990E+04  d E =-.706331E-45  mag=     1.0000

       N       E                     dE             d eps       ncg     rms          rms(c)
DAV:   1    -0.253389896012E+04   -0.25339E+04   -0.35645E-04   984   0.305E-02    0.253E-02
DAV:   2    -0.253389896393E+04   -0.38132E-05   -0.45991E-05   968   0.214E-02    0.232E-02
DAV:   3    -0.253389896582E+04   -0.18904E-05   -0.16077E-05   960   0.103E-02
   1 F= -.25338990E+04 E0= -.25338990E+04  d E =-.706331E-45  mag=     1.0000

  free  energy   TOTEN  =     -2533.89896582 eV
  energy  without entropy=    -2533.89896582  energy(sigma->0) =    -2533.89896582
```

It has 1 electron more than the nominal charges would give. It started from the perfect crystal's positions, with the bonds round one or two ions bent to hold the extra charge, slightly shaken. In 50 steps F fell by 4.98 eV, E0 ended at −2533.8990 eV, and the largest force ended at 0.175 eV/Å. The cell's moment is 1.00 μB, against 0.00 without the defect. The relaxation and the second sampling of k took 354 min of wall time on 16 CPU cores.

Its atoms are Cl 1 to 8, Sc 9 to 13, Fe 14 to 17, Br 18 to 65 and Tl 66 to 96. These are the relaxed atoms nearest to the defect, and any others that moved far, with the moments that VASP found in their spheres.

| Atom | From the defect (Å) | Offset x, y, z (Å) | Moved (Å) | Moment (μB) |
|---|---|---|---|---|
| Sc11 (the defect's) | 0.00 | 0.00 0.00 0.00 | 1.57 | 0.00 |
| Br41 | 2.51 | −0.18 −2.37 0.82 | 2.17 | 0.01 |
| Cl2 | 2.53 | 0.86 0.97 2.17 | 0.19 | 0.00 |
| Br50 | 2.62 | −2.29 1.21 0.43 | 0.60 | 0.00 |
| Br32 | 2.71 | −0.92 −0.57 −2.48 | 0.30 | −0.02 |
| Br39 | 2.72 | 2.45 −0.82 −0.85 | 0.41 | −0.02 |
| Br60 | 2.74 | 0.81 2.33 −1.19 | 0.13 | −0.03 |
| Fe17 | 3.48 | 1.60 0.56 −3.04 | 0.29 | −3.67 |
| Tl80 | 4.20 | 0.40 −3.48 −2.31 | 0.25 | 0.01 |
| Tl76 | 4.32 | 3.83 1.96 0.39 | 0.55 | 0.00 |
| Tl87 | 4.35 | −2.22 2.53 −2.76 | 0.25 | 0.00 |
| Tl70 | 4.40 | −2.25 0.65 3.73 | 0.21 | 0.00 |
| Br22 | 4.77 | −0.79 −2.17 4.18 | 0.43 | 0.00 |
| Br37 | 4.85 | −2.60 −3.94 −1.10 | 0.13 | 0.12 |

These pairs are much closer than any of their kind in the perfect crystal: Sc–Fe at 3.48 Å.

VASP's levels round the last filled one were these, in eV.

```
 spin component 1
 k-point     1 :       0.2300    0.2700    0.2500
  band No.  band energies     occupation
    436       0.9001      1.00000
    437       0.9703      1.00000
    438       0.9887      1.00000
    439       1.0072      1.00000
    440       1.0496      1.00000
    441       1.2606      1.00000
    442       2.6074      0.00000
    443       2.6303      0.00000
    444       2.6573      0.00000
    445       2.7298      0.00000
    446       2.7898      0.00000
    447       3.9793      0.00000
 spin component 2
 k-point     1 :       0.2300    0.2700    0.2500
  band No.  band energies     occupation
    435       0.8760      1.00000
    436       0.9035      1.00000
    437       0.9823      1.00000
    438       1.0003      1.00000
    439       1.0167      1.00000
    440       1.0564      1.00000
    441       2.6012      0.00000
    442       2.6199      0.00000
    443       2.6355      0.00000
    444       2.6398      0.00000
    445       2.6886      0.00000
    446       2.7082      0.00000
```

The mean potential at the atoms differs from the perfect cell's so that +0.011 eV is added to each, and the perfect cell's highest filled level, 1.054 eV, is taken away. The shares are from VASP's projections on the atoms.

| Spin | Band | Level (eV) | Filling | Atoms spanned | Largest shares |
|---|---|---|---|---|---|
| up | 441 | 0.22 | 1.00 | 1.9 | Fe17 73%, Br55 8%, Br58 5% |
| up | 442 | 1.56 | 0.00 | 1.6 | Fe15 79%, Br56 6%, Br34 6% |
| down | 440 | 0.01 | 1.00 | 23.1 | Br64 14%, Tl84 9%, Br22 6% |
| down | 441 | 1.56 | 0.00 | 1.5 | Fe16 82%, Br35 4%, Br57 4% |

VASP's potentials at the atoms were these, in eV.

```
       1 -96.3190       2 -96.9918       3 -96.2830       4 -96.5400       5 -96.4429
       6 -96.3693       7 -96.3611       8 -96.3872       9 -54.0029      10 -54.1521
      11 -54.1331      12 -53.9352      13 -54.0320      14 -55.3938      15 -55.4683
      16 -55.4860      17 -52.8543      18 -67.8708      19 -67.7699      20 -68.0360
      21 -68.0570      22 -67.9502      23 -68.1941      24 -67.8960      25 -67.7571
      26 -67.4155      27 -67.2307      28 -67.7446      29 -67.9554      30 -67.7967
      31 -67.9094      32 -68.3282      33 -68.0648      34 -68.0920      35 -68.1133
      36 -67.9163      37 -67.8482      38 -67.7718      39 -68.0337      40 -67.1776
      41 -67.6550      42 -67.8692      43 -67.6149      44 -68.0973      45 -68.0934
      46 -68.0946      47 -68.0710      48 -67.8977      49 -67.7671      50 -67.8272
      51 -67.1967      52 -67.8901      53 -67.8736      54 -67.8655      55 -67.6197
      56 -68.1160      57 -68.1720      58 -67.8658      59 -68.0770      60 -68.2578
      61 -67.9607      62 -67.8126      63 -67.9214      64 -67.2340      65 -67.3139
      66 -92.6929      67 -92.7692      68 -92.4035      69 -92.4932      70 -92.6061
      71 -92.5110      72 -92.5178      73 -92.5290      74 -92.5287      75 -92.4953
      76 -92.4818      77 -92.7847      78 -92.4561      79 -92.4726      80 -92.6804
      81 -92.5828      82 -92.5426      83 -92.4310      84 -92.3150      85 -92.4967
      86 -92.5770      87 -92.6976      88 -92.5228      89 -92.5453      90 -92.5088
      91 -92.4595      92 -92.6530      93 -92.5991      94 -92.4980      95 -92.4832
      96 -92.5673
```

The point-charge model gives +0.088 eV for the images. Beyond 7.62 Å the 42 far atoms' potentials differ from the model's by +0.039 V, with a scatter of 0.049 V. So E_corr = 0.088 − (+1)(0.039) = +0.049 eV.

E_defect − E_perfect = −2533.8990 − (−2569.3831) = 35.484 eV.

With the second sampling of k the same atoms gave this.

```
   1 F= -.25338879E+04 E0= -.25338879E+04  d E =-.315734E-45  mag=     1.0000
```

There the difference is −2533.8879 − (−2569.3725) = 35.485 eV. The error bar is √(0.000² + 0.049² + 0.006²), which is rounded to 0.05 eV.

Against the pure elements, with E_F = 0, E_f = 35.484 + (0.049) − (−11.085) + (−52.817) + (+1)(1.117) = −5.08 ± 0.05 eV. It becomes −5.08 − (−7.38) + (−1.68) = 0.62 eV when fixed by the rival phases.

##### Charge 0

VASP printed this energy after each step of the relaxation, in eV, and then these last iterations.

```
   1 F= -.25312950E+04 E0= -.25312950E+04  d E =-.896682E-12  mag=     0.0000
   1 F= -.25319021E+04 E0= -.25319021E+04  d E =-.253190E+04  mag=     0.0000
   2 F= -.25320000E+04 E0= -.25320000E+04  d E =-.253200E+04  mag=     0.0000
   3 F= -.25320044E+04 E0= -.25320044E+04  d E =-.253200E+04  mag=    -0.0000
   4 F= -.25320514E+04 E0= -.25320514E+04  d E =-.253205E+04  mag=    -0.0000
   5 F= -.25319522E+04 E0= -.25319522E+04  d E =-.253195E+04  mag=    -0.0000
   6 F= -.25320776E+04 E0= -.25320776E+04  d E =-.253208E+04  mag=    -0.0000
   7 F= -.25320854E+04 E0= -.25320854E+04  d E =-.253209E+04  mag=    -0.0000
   8 F= -.25320819E+04 E0= -.25320819E+04  d E =-.253208E+04  mag=    -0.0000
   9 F= -.25320666E+04 E0= -.25320666E+04  d E =-.253207E+04  mag=    -0.0000
  10 F= -.25320530E+04 E0= -.25320530E+04  d E =-.253205E+04  mag=    -0.0000
  11 F= -.25320771E+04 E0= -.25320771E+04  d E =-.253208E+04  mag=    -0.0000
  12 F= -.25318385E+04 E0= -.25318385E+04  d E =-.253184E+04  mag=    -0.0000
  13 F= -.25320767E+04 E0= -.25320767E+04  d E =-.253208E+04  mag=    -0.0000
  14 F= -.25320371E+04 E0= -.25320371E+04  d E =-.253204E+04  mag=    -0.0000
   1 F= -.25320857E+04 E0= -.25320857E+04  d E =-.871596E-52  mag=    -0.0000

       N       E                     dE             d eps       ncg     rms          rms(c)
DAV:   1    -0.253208565175E+04   -0.25321E+04   -0.18691E-03  1040   0.110E-01    0.979E-02
DAV:   2    -0.253208568041E+04   -0.28663E-04   -0.41440E-04   984   0.722E-02    0.796E-02
DAV:   3    -0.253208569885E+04   -0.18439E-04   -0.19557E-04   984   0.410E-02
   1 F= -.25320857E+04 E0= -.25320857E+04  d E =-.871596E-52  mag=    -0.0000

  free  energy   TOTEN  =     -2532.08569885 eV
  energy  without entropy=    -2532.08569885  energy(sigma->0) =    -2532.08569885
```

It has 2 electrons more than the nominal charges would give. It started from PET-MAD's structure, with the bonds round one or two ions bent to hold the extra charge, slightly shaken. In 16 steps F fell by 0.79 eV, E0 ended at −2532.0857 eV, and the largest force ended at 0.217 eV/Å. The cell's moment is 0.00 μB, against 0.00 without the defect. The relaxation and the second sampling of k took 368 min of wall time on 16 CPU cores.

Its atoms are Cl 1 to 8, Sc 9 to 13, Fe 14 to 17, Br 18 to 65 and Tl 66 to 96. These are the relaxed atoms nearest to the defect, and any others that moved far, with the moments that VASP found in their spheres.

| Atom | From the defect (Å) | Offset x, y, z (Å) | Moved (Å) | Moment (μB) |
|---|---|---|---|---|
| Sc11 (the defect's) | 0.00 | 0.00 0.00 0.00 | 1.59 | 0.00 |
| Br41 | 2.51 | −0.17 −2.36 0.83 | 2.20 | 0.00 |
| Cl2 | 2.54 | 0.86 0.94 2.19 | 0.18 | 0.00 |
| Br50 | 2.64 | −2.28 1.25 0.47 | 0.54 | 0.00 |
| Br39 | 2.72 | 2.44 −0.82 −0.88 | 0.41 | −0.03 |
| Br32 | 2.72 | −0.93 −0.57 −2.49 | 0.29 | −0.02 |
| Br60 | 2.74 | 0.81 2.34 −1.18 | 0.17 | −0.02 |
| Fe17 | 3.47 | 1.57 0.53 −3.05 | 0.28 | −3.67 |
| Tl80 | 4.32 | 0.27 −3.57 −2.41 | 0.22 | 0.00 |
| Tl87 | 4.33 | −2.20 2.51 −2.76 | 0.25 | 0.00 |
| Tl76 | 4.36 | 3.87 1.98 0.35 | 0.62 | 0.00 |
| Tl70 | 4.39 | −2.23 0.65 3.73 | 0.19 | 0.00 |
| Br22 | 4.78 | −0.77 −2.17 4.19 | 0.43 | 0.00 |
| Br37 | 4.86 | −2.61 −3.95 −1.09 | 0.12 | 0.04 |
| Tl77 | 6.58 | 0.30 −5.28 3.91 | 0.31 | 0.00 |
| Tl66 | 7.55 | −1.21 −7.44 0.48 | 0.34 | 0.00 |

These pairs are much closer than any of their kind in the perfect crystal: Sc–Fe at 3.47 Å.

VASP's levels round the last filled one were these, in eV.

```
 spin component 1
 k-point     1 :       0.2300    0.2700    0.2500
  band No.  band energies     occupation
    436       0.9648      1.00000
    437       1.0179      1.00000
    438       1.0284      1.00000
    439       1.0634      1.00000
    440       1.0981      1.00000
    441       1.2843      1.00000
    442       2.6093      0.00000
    443       2.6411      0.00000
    444       2.6702      0.00000
    445       2.7411      0.00000
    446       2.8118      0.00000
    447       3.9093      0.00000
 spin component 2
 k-point     1 :       0.2300    0.2700    0.2500
  band No.  band energies     occupation
    436       0.9302      1.00000
    437       0.9779      1.00000
    438       1.0010      1.00000
    439       1.0453      1.00000
    440       1.0684      1.00000
    441       1.4257      1.00000
    442       2.5769      0.00000
    443       2.5958      0.00000
    444       2.6116      0.00000
    445       2.6741      0.00000
    446       2.7323      0.00000
    447       3.9555      0.00000
```

The mean potential at the atoms differs from the perfect cell's so that −0.024 eV is added to each, and the perfect cell's highest filled level, 1.054 eV, is taken away. The shares are from VASP's projections on the atoms.

| Spin | Band | Level (eV) | Filling | Atoms spanned | Largest shares |
|---|---|---|---|---|---|
| up | 441 | 0.21 | 1.00 | 2.1 | Fe17 69%, Br28 7%, Br58 4% |
| up | 442 | 1.53 | 0.00 | 1.6 | Fe15 78%, Br56 6%, Br34 6% |
| down | 441 | 0.35 | 1.00 | 1.5 | Fe14 82%, Br18 3%, Br59 3% |
| down | 442 | 1.50 | 0.00 | 1.4 | Fe16 83%, Br35 4%, Br57 4% |

E_defect − E_perfect = −2532.0857 − (−2569.3831) = 37.297 eV.

With the second sampling of k the same atoms gave this.

```
   1 F= -.25320753E+04 E0= -.25320753E+04  d E =-.834852E-41  mag=    -0.0000
```

There the difference is −2532.0753 − (−2569.3725) = 37.297 eV. The error bar is √(0.000² + 0.006²), which is rounded to 0.01 eV.

Against the pure elements, with E_F = 0, E_f = 37.297 − (−11.085) + (−52.817) = −4.43 ± 0.01 eV. It becomes −4.43 − (−7.38) + (−1.68) = 1.27 eV when fixed by the rival phases.

##### Charge −1

VASP printed this energy after each step of the relaxation, in eV, and then these last iterations.

```
   1 F= -.25253457E+04 E0= -.25253457E+04  d E =-.894856E-17  mag=     1.0000
   1 F= -.25266657E+04 E0= -.25266647E+04  d E =-.252667E+04  mag=     0.9410
   2 F= -.25267332E+04 E0= -.25267269E+04  d E =-.252673E+04  mag=     0.5195
   3 F= -.25272224E+04 E0= -.25272153E+04  d E =-.252722E+04  mag=     0.3673
   4 F= -.25277811E+04 E0= -.25277757E+04  d E =-.252778E+04  mag=    -0.2389
   5 F= -.25283981E+04 E0= -.25283981E+04  d E =-.252840E+04  mag=    -1.0000
   6 F= -.25288144E+04 E0= -.25288144E+04  d E =-.252881E+04  mag=    -1.0000
   7 F= -.25291035E+04 E0= -.25291035E+04  d E =-.252910E+04  mag=    -1.0000
   8 F= -.25293939E+04 E0= -.25293939E+04  d E =-.252939E+04  mag=    -1.0000
   9 F= -.25295240E+04 E0= -.25295240E+04  d E =-.252952E+04  mag=    -1.0000
  10 F= -.25297570E+04 E0= -.25297570E+04  d E =-.252976E+04  mag=    -1.0000
  11 F= -.25298138E+04 E0= -.25298138E+04  d E =-.252981E+04  mag=    -1.0000
  12 F= -.25299110E+04 E0= -.25299110E+04  d E =-.252991E+04  mag=    -1.0000
  13 F= -.25299132E+04 E0= -.25299132E+04  d E =-.252991E+04  mag=    -1.0000
  14 F= -.25299402E+04 E0= -.25299402E+04  d E =-.252994E+04  mag=    -1.0000
  15 F= -.25299927E+04 E0= -.25299927E+04  d E =-.252999E+04  mag=    -1.0000
  16 F= -.25300099E+04 E0= -.25300099E+04  d E =-.253001E+04  mag=    -1.0000
  17 F= -.25300336E+04 E0= -.25300336E+04  d E =-.253003E+04  mag=    -1.0000
   1 F= -.25300352E+04 E0= -.25300352E+04  d E =-.908841E-13  mag=    -1.0000

       N       E                     dE             d eps       ncg     rms          rms(c)
DAV:   1    -0.253003514524E+04   -0.25300E+04   -0.20195E-03  1016   0.757E-02    0.614E-02
DAV:   2    -0.253003517200E+04   -0.26761E-04   -0.36103E-04  1008   0.594E-02    0.611E-02
DAV:   3    -0.253003518327E+04   -0.11270E-04   -0.11867E-04   984   0.283E-02
   1 F= -.25300352E+04 E0= -.25300352E+04  d E =-.908841E-13  mag=    -1.0000

  free  energy   TOTEN  =     -2530.03518327 eV
  energy  without entropy=    -2530.03518327  energy(sigma->0) =    -2530.03518327
```

It has 3 electrons more than the nominal charges would give. It started from the perfect crystal's positions, with the bonds round one or two ions bent to hold the extra charge, slightly shaken. In 19 steps F fell by 4.69 eV, E0 ended at −2530.0352 eV, and the largest force ended at 0.116 eV/Å. The relaxation hadn't ended, with about 0.20 eV still to gain, so the energy is an upper bound. The cell's moment is −1.00 μB, against 0.00 without the defect. The relaxation and the second sampling of k took 446 min of wall time on 16 CPU cores.

Its atoms are Cl 1 to 8, Sc 9 to 13, Fe 14 to 17, Br 18 to 65 and Tl 66 to 96. These are the relaxed atoms nearest to the defect, and any others that moved far, with the moments that VASP found in their spheres.

| Atom | From the defect (Å) | Offset x, y, z (Å) | Moved (Å) | Moment (μB) |
|---|---|---|---|---|
| Sc11 (the defect's) | 0.00 | 0.00 0.00 0.00 | 0.95 | 0.00 |
| Br37 | 2.61 | −1.89 −1.58 −0.85 | 0.40 | 0.01 |
| Br50 | 2.61 | −1.39 2.18 0.39 | 1.54 | 0.00 |
| Br39 | 2.68 | 2.53 0.82 −0.33 | 0.66 | −0.02 |
| Br41 | 2.71 | 1.30 −2.36 0.26 | 0.47 | 0.00 |
| Br32 | 2.79 | −0.19 0.97 −2.61 | 0.36 | −0.02 |
| Br22 | 2.83 | −0.14 −0.24 2.81 | 1.06 | 0.00 |
| Tl80 | 3.96 | 1.29 −1.97 −3.18 | 0.81 | 0.00 |
| Fe17 | 4.14 | 2.12 2.39 −2.63 | 0.11 | −3.68 |
| Cl2 | 4.22 | 1.56 3.08 2.43 | 0.14 | 0.00 |
| Br43 | 4.30 | −3.81 0.13 2.00 | 0.52 | 0.00 |
| Cl1 | 4.47 | −2.01 −3.24 2.33 | 0.24 | 0.00 |
| Br60 | 4.62 | 1.47 4.26 −1.01 | 0.16 | −0.04 |
| Tl70 | 4.63 | −1.32 2.72 3.51 | 0.28 | 0.00 |
| Cl3 | 6.09 | −2.83 0.54 5.36 | 0.33 | 0.00 |
| Br49 | 6.50 | −1.38 −2.70 5.75 | 0.39 | 0.00 |
| Tl81 | 7.09 | −0.09 7.07 0.47 | 0.34 | 0.00 |

VASP's levels round the last filled one were these, in eV.

```
 spin component 1
 k-point     1 :       0.2300    0.2700    0.2500
  band No.  band energies     occupation
    436       0.9484      1.00000
    437       0.9917      1.00000
    438       1.0371      1.00000
    439       1.0534      1.00000
    440       1.0938      1.00000
    441       1.3126      1.00000
    442       2.6091      0.00000
    443       2.6169      0.00000
    444       2.6569      0.00000
    445       2.7213      0.00000
    446       2.7964      0.00000
    447       3.8361      0.00000
 spin component 2
 k-point     1 :       0.2300    0.2700    0.2500
  band No.  band energies     occupation
    437       0.9615      1.00000
    438       1.0048      1.00000
    439       1.0238      1.00000
    440       1.0594      1.00000
    441       1.3245      1.00000
    442       1.3920      1.00000
    443       3.8332      0.00000
    444       3.8830      0.00000
    445       4.0718      0.00000
    446       4.1056      0.00000
    447       4.1244      0.00000
    448       4.1734      0.00000
```

The mean potential at the atoms differs from the perfect cell's so that −0.063 eV is added to each, and the perfect cell's highest filled level, 1.054 eV, is taken away. The shares are from VASP's projections on the atoms.

| Spin | Band | Level (eV) | Filling | Atoms spanned | Largest shares |
|---|---|---|---|---|---|
| up | 441 | 0.20 | 1.00 | 1.8 | Fe17 74%, Br55 6%, Br58 6% |
| up | 442 | 1.49 | 0.00 | 1.4 | Fe15 85%, Br56 4%, Br34 3% |
| down | 441 | 0.21 | 1.00 | 3.4 | Fe14 50%, Fe16 19%, Br53 6% |
| down | 442 | 0.28 | 1.00 | 2.7 | Fe16 59%, Fe14 11%, Br42 3% |
| down | 443 | 2.72 | 0.00 | 1.5 | Sc11 80%, Sc12 5% |

VASP's potentials at the atoms were these, in eV.

```
       1 -96.4554       2 -96.3100       3 -96.4886       4 -96.3910       5 -96.4069
       6 -96.4482       7 -96.4093       8 -96.4403       9 -54.0200      10 -54.0045
      11 -54.4345      12 -54.1330      13 -54.1068      14 -52.8073      15 -55.4567
      16 -52.6577      17 -52.7198      18 -67.8316      19 -67.7838      20 -68.1893
      21 -68.1139      22 -68.5606      23 -68.1795      24 -67.5025      25 -67.8126
      26 -67.2850      27 -67.2827      28 -67.6450      29 -67.7217      30 -67.8717
      31 -67.9285      32 -68.2106      33 -67.8082      34 -68.1755      35 -67.8400
      36 -67.9559      37 -67.9625      38 -67.8669      39 -67.9543      40 -67.2474
      41 -67.7700      42 -67.5702      43 -67.7058      44 -68.0795      45 -68.1102
      46 -68.1267      47 -68.1209      48 -67.7648      49 -67.8564      50 -67.7887
      51 -67.2331      52 -67.9244      53 -67.5579      54 -67.8432      55 -67.5500
      56 -68.1458      57 -67.8436      58 -67.7254      59 -67.8259      60 -67.5639
      61 -67.6853      62 -67.8603      63 -67.9484      64 -67.2661      65 -67.3754
      66 -92.6052      67 -92.6243      68 -92.5042      69 -92.5015      70 -92.6742
      71 -92.4680      72 -92.5771      73 -92.6625      74 -92.5956      75 -92.4835
      76 -92.4640      77 -92.8709      78 -92.4909      79 -92.6003      80 -92.6802
      81 -92.5880      82 -92.6095      83 -92.3861      84 -92.4144      85 -92.4196
      86 -92.6521      87 -92.6025      88 -92.5957      89 -92.6311      90 -92.5743
      91 -92.4865      92 -92.8095      93 -92.6626      94 -92.3936      95 -92.7105
      96 -92.4986
```

Fe16, 8.3 Å away, lies 2.8 V from the far atoms' median, and its moment has gone from 4.04 to 3.68 μB, so it holds a carrier. So the alignment leaves out Br29, Fe16, Br42, Br57 and Br61. Fe14, 5.4 Å away, lies 2.6 V from the far atoms' median, and its moment has gone from 4.04 to 3.68 μB, so it holds a carrier. So the alignment leaves out Br53.

The point-charge model gives +0.088 eV for the images. Beyond 7.62 Å the 34 remaining far atoms' potentials differ from the model's by +0.020 V, with a scatter of 0.053 V. So E_corr = 0.088 − (−1)(0.020) = +0.108 eV.

E_defect − E_perfect = −2530.0352 − (−2569.3831) = 39.348 eV.

With the second sampling of k the same atoms gave this.

```
   1 F= -.25299366E+04 E0= -.25299366E+04  d E =-.504543E-11  mag=    -1.0000
```

There the difference is −2529.9366 − (−2569.3725) = 39.436 eV. The error bar is √(0.088² + 0.053² + 0.196²), which is rounded to 0.22 eV.

Against the pure elements, with E_F = 0, E_f = 39.348 + (0.108) − (−11.085) + (−52.817) + (−1)(1.117) = −3.39 ± 0.22 eV. It becomes −3.39 − (−7.38) + (−1.68) = 2.31 eV when fixed by the rival phases.

##### Its transition levels

Its lowest states cross where E_F = (−4.43 − (−5.08))/1 = 0.65 eV, from +1 to 0 and E_F = (−3.39 − (−4.43))/1 = 1.04 eV, from 0 to −1.

#### The Sc-on-Fe antisite, on site Fe2

##### Charge +2, started with one Tl oxidised by two

VASP printed this energy after each step of the relaxation, in eV, and then these last iterations.

```
   1 F= -.25737717E+04 E0= -.25737694E+04  d E =-.457417E-02  mag=     3.0136
   1 F= -.25743893E+04 E0= -.25743879E+04  d E =-.257439E+04  mag=     3.0422
   2 F= -.25745238E+04 E0= -.25745220E+04  d E =-.257452E+04  mag=     3.0859
   3 F= -.25745681E+04 E0= -.25745650E+04  d E =-.257457E+04  mag=     3.2673
   4 F= -.25745887E+04 E0= -.25745846E+04  d E =-.257459E+04  mag=     3.4135
   5 F= -.25745978E+04 E0= -.25745926E+04  d E =-.257460E+04  mag=     3.6739
   6 F= -.25746013E+04 E0= -.25745957E+04  d E =-.257460E+04  mag=     3.8626
   7 F= -.25745960E+04 E0= -.25745906E+04  d E =-.257460E+04  mag=     4.3291
   8 F= -.25746049E+04 E0= -.25745999E+04  d E =-.257460E+04  mag=     4.4512
   9 F= -.25745829E+04 E0= -.25745812E+04  d E =-.257458E+04  mag=     4.9577
  10 F= -.25746130E+04 E0= -.25746107E+04  d E =-.257461E+04  mag=     4.8720
  11 F= -.25746155E+04 E0= -.25746141E+04  d E =-.257462E+04  mag=     4.9689
  12 F= -.25746169E+04 E0= -.25746161E+04  d E =-.257462E+04  mag=     4.9855
  13 F= -.25746170E+04 E0= -.25746166E+04  d E =-.257462E+04  mag=     4.9948
  14 F= -.25746182E+04 E0= -.25746177E+04  d E =-.257462E+04  mag=     4.9870
  15 F= -.25746184E+04 E0= -.25746175E+04  d E =-.257462E+04  mag=     4.9820
  16 F= -.25746191E+04 E0= -.25746180E+04  d E =-.257462E+04  mag=     4.9582
  17 F= -.25746211E+04 E0= -.25746204E+04  d E =-.257462E+04  mag=     4.9812
  18 F= -.25746215E+04 E0= -.25746209E+04  d E =-.257462E+04  mag=     4.9931
   1 F= -.25746201E+04 E0= -.25746197E+04  d E =-.834040E-03  mag=     4.9940

       N       E                     dE             d eps       ncg     rms          rms(c)
...
DAV:   4    -0.257461279819E+04    0.91026E-01   -0.53865E-01  2264   0.162E+00    0.103E+00
DAV:   5    -0.257462367831E+04   -0.10880E-01   -0.12846E-01  2464   0.572E-01    0.914E-01
DAV:   6    -0.257462366903E+04    0.92865E-05   -0.12062E-02  2512   0.223E-01    0.673E-01
DAV:   7    -0.257462040033E+04    0.32687E-02   -0.77361E-03  2424   0.232E-01    0.287E-01
DAV:   8    -0.257462018134E+04    0.21900E-03   -0.45032E-03  1760   0.135E-01    0.917E-02
DAV:   9    -0.257462009311E+04    0.88225E-04   -0.61071E-04  1240   0.648E-02
   1 F= -.25746201E+04 E0= -.25746197E+04  d E =-.834040E-03  mag=     4.9940

  free  energy   TOTEN  =     -2574.62009311 eV
  energy  without entropy=    -2574.61925907  energy(sigma->0) =    -2574.61967609
```

It started from the atoms of charge 0, with that cation's neighbours drawn in. In 20 steps F fell by 0.85 eV, E0 ended at −2574.6197 eV, and the largest force ended at 0.041 eV/Å. The cell's moment is 4.99 μB, against 0.00 without the defect. The relaxation and the second sampling of k took 103 min of wall time on 16 CPU cores.

Its atoms are Cl 1 to 8, Sc 9 to 13, Fe 14 to 16, Br 17 to 64 and Tl 65 to 96. These are the relaxed atoms nearest to the defect, and any others that moved far, with the moments that VASP found in their spheres.

| Atom | From the defect (Å) | Offset x, y, z (Å) | Moved (Å) | Moment (μB) |
|---|---|---|---|---|
| Sc11 (the defect's) | 0.00 | 0.00 0.00 0.00 | 0.01 | 0.00 |
| Br51 | 2.62 | 0.61 −1.86 −1.74 | 0.14 | 0.00 |
| Br35 | 2.63 | −0.61 1.87 1.74 | 0.13 | 0.00 |
| Br62 | 2.66 | 0.81 −1.62 1.95 | 0.10 | 0.00 |
| Br30 | 2.66 | −0.83 1.63 −1.94 | 0.10 | 0.00 |
| Br33 | 2.69 | 2.49 1.02 −0.08 | 0.11 | 0.00 |
| Br55 | 2.69 | −2.50 −1.00 0.09 | 0.11 | 0.00 |
| Tl96 | 4.14 | −1.02 −4.01 0.29 | 0.04 | 0.01 |
| Tl78 | 4.16 | 1.01 4.02 −0.28 | 0.03 | 0.01 |
| Tl75 | 4.20 | −2.17 −1.08 −3.44 | 0.04 | 0.00 |
| Tl85 | 4.21 | 3.64 −2.07 −0.38 | 0.10 | 0.01 |
| Tl92 | 4.21 | 2.16 1.09 3.44 | 0.03 | 0.00 |
| Tl71 | 4.22 | −3.65 2.09 0.38 | 0.09 | 0.01 |
| Tl74 | 4.42 | 2.30 1.72 −3.36 | 0.08 | 0.00 |

VASP's levels round the last filled one were these, in eV.

```
 spin component 1
 k-point     1 :       0.2300    0.2700    0.2500
  band No.  band energies     occupation
    440       0.8634      1.00000
    441       0.8810      1.00000
    442       0.9081      1.00000
    443       0.9674      1.00000
    444       0.9846      0.99964
    445       0.9972      0.99375
    446       1.0704      0.00365
    447       2.5907      0.00000
    448       2.6053      0.00000
    449       2.6389      0.00000
    450       2.7193      0.00000
    451       2.7920      0.00000
 spin component 2
 k-point     1 :       0.2300    0.2700    0.2500
  band No.  band energies     occupation
    435       0.8745      1.00000
    436       0.8858      1.00000
    437       0.9072      1.00000
    438       0.9573      1.00000
    439       0.9884      0.99908
    440       0.9929      0.99744
    441       1.0677      0.00643
    442       2.5936      0.00000
    443       2.6106      0.00000
    444       2.6346      0.00000
    445       2.6407      0.00000
    446       2.6556      0.00000
```

The mean potential at the atoms differs from the perfect cell's so that +0.015 eV is added to each, and the perfect cell's highest filled level, 1.054 eV, is taken away. The shares are from VASP's projections on the atoms.

| Spin | Band | Level (eV) | Filling | Atoms spanned | Largest shares |
|---|---|---|---|---|---|
| up | 445 | −0.04 | 0.99 | 45 | Br50 6%, Br25 6%, Br64 5% |
| up | 446 | 0.03 | 0.00 | 53.4 | Br26 4%, Br49 4%, Br64 4% |
| down | 440 | −0.05 | 1.00 | 43.2 | Br39 6%, Br64 5%, Br40 5% |
| down | 441 | 0.03 | 0.01 | 54.7 | Br25 4%, Br50 4%, Tl71 3% |

The orbital that holds the hole, or part of it, spans 54.7 atoms and lies near the valence band's edge, so the hole has gone to the band. From this start the defect doesn't localise that carrier, so this isn't counted as a charge state of its own. The carrier is taken as free, which leaves out any weaker binding.

##### Charge +1

VASP printed this energy after each step of the relaxation, in eV, and then these last iterations.

```
   1 F= -.25721639E+04 E0= -.25721574E+04  d E =-.128528E-01  mag=     5.9259
   1 F= -.25733961E+04 E0= -.25733904E+04  d E =-.257340E+04  mag=     4.4058
   2 F= -.25735413E+04 E0= -.25735371E+04  d E =-.257354E+04  mag=     4.3108
   3 F= -.25735620E+04 E0= -.25735586E+04  d E =-.257356E+04  mag=     4.2300
   4 F= -.25735657E+04 E0= -.25735625E+04  d E =-.257357E+04  mag=     4.2254
   5 F= -.25735673E+04 E0= -.25735643E+04  d E =-.257357E+04  mag=     4.2219
   6 F= -.25735668E+04 E0= -.25735641E+04  d E =-.257357E+04  mag=     4.2143
   7 F= -.25735682E+04 E0= -.25735654E+04  d E =-.257357E+04  mag=     4.2076
   8 F= -.25735658E+04 E0= -.25735630E+04  d E =-.257357E+04  mag=     4.1987
   9 F= -.25735685E+04 E0= -.25735657E+04  d E =-.257357E+04  mag=     4.2097
  10 F= -.25735666E+04 E0= -.25735638E+04  d E =-.257357E+04  mag=     4.2096
  11 F= -.25735691E+04 E0= -.25735663E+04  d E =-.257357E+04  mag=     4.2120
   1 F= -.25735692E+04 E0= -.25735666E+04  d E =-.523181E-02  mag=     4.1981

       N       E                     dE             d eps       ncg     rms          rms(c)
...
DAV:   4    -0.257355812815E+04    0.73002E-01   -0.59304E-01  2104   0.158E+00    0.922E-01
DAV:   5    -0.257357331732E+04   -0.15189E-01   -0.16524E-01  2496   0.678E-01    0.954E-01
DAV:   6    -0.257357226448E+04    0.10528E-02   -0.13572E-02  2480   0.236E-01    0.605E-01
DAV:   7    -0.257356901831E+04    0.32462E-02   -0.11929E-02  2248   0.269E-01    0.298E-01
DAV:   8    -0.257356927672E+04   -0.25841E-03   -0.71515E-03  1768   0.155E-01    0.108E-01
DAV:   9    -0.257356920309E+04    0.73635E-04   -0.76468E-04  1384   0.662E-02
   1 F= -.25735692E+04 E0= -.25735666E+04  d E =-.523181E-02  mag=     4.1981

  free  energy   TOTEN  =     -2573.56920309 eV
  energy  without entropy=    -2573.56397128  energy(sigma->0) =    -2573.56658719
```

It started from the perfect crystal's positions, with the bonds round one or two ions bent to hold the extra charge, slightly shaken. In 13 steps F fell by 1.41 eV, E0 ended at −2573.5666 eV, and the largest force ended at 0.025 eV/Å. The cell's moment is 4.20 μB, against 0.00 without the defect. The relaxation and the second sampling of k took 75 min of wall time on 16 CPU cores.

Its atoms are Cl 1 to 8, Sc 9 to 13, Fe 14 to 16, Br 17 to 64 and Tl 65 to 96. These are the relaxed atoms nearest to the defect, and any others that moved far, with the moments that VASP found in their spheres.

| Atom | From the defect (Å) | Offset x, y, z (Å) | Moved (Å) | Moment (μB) |
|---|---|---|---|---|
| Sc11 (the defect's) | 0.00 | 0.00 0.00 0.00 | 0.00 | 0.00 |
| Br51 | 2.62 | 0.64 −1.85 −1.74 | 0.12 | 0.00 |
| Br35 | 2.62 | −0.64 1.86 1.74 | 0.11 | 0.00 |
| Br62 | 2.66 | 0.82 −1.62 1.95 | 0.10 | 0.00 |
| Br30 | 2.67 | −0.82 1.62 −1.95 | 0.10 | 0.00 |
| Br55 | 2.69 | −2.48 −1.04 0.09 | 0.09 | −0.01 |
| Br33 | 2.69 | 2.48 1.05 −0.08 | 0.08 | −0.01 |
| Tl96 | 4.17 | −1.00 −4.04 0.30 | 0.02 | 0.00 |
| Tl78 | 4.18 | 1.00 4.05 −0.30 | 0.03 | 0.00 |
| Tl75 | 4.20 | −2.17 −1.09 −3.43 | 0.03 | 0.00 |
| Tl92 | 4.20 | 2.17 1.10 3.43 | 0.04 | 0.00 |
| Tl85 | 4.21 | 3.66 −2.05 −0.33 | 0.04 | −0.01 |
| Tl71 | 4.22 | −3.67 2.05 0.34 | 0.04 | −0.01 |
| Tl74 | 4.42 | 2.32 1.69 −3.36 | 0.06 | 0.00 |

VASP's levels round the last filled one were these, in eV.

```
 spin component 1
 k-point     1 :       0.2300    0.2700    0.2500
  band No.  band energies     occupation
    440       0.8951      1.00000
    441       0.9137      1.00000
    442       0.9408      1.00000
    443       0.9912      1.00000
    444       1.0089      0.99991
    445       1.0257      0.99478
    446       1.0797      0.10405
    447       2.6245      0.00000
    448       2.6419      0.00000
    449       2.6703      0.00000
    450       2.7476      0.00000
    451       2.8170      0.00000
 spin component 2
 k-point     1 :       0.2300    0.2700    0.2500
  band No.  band energies     occupation
    436       0.8857      1.00000
    437       0.9244      1.00000
    438       0.9731      1.00000
    439       0.9894      1.00000
    440       1.0030      0.99998
    441       1.0437      0.90127
    442       2.6149      0.00000
    443       2.6331      0.00000
    444       2.6448      0.00000
    445       2.6548      0.00000
    446       2.6643      0.00000
    447       2.6739      0.00000
```

The mean potential at the atoms differs from the perfect cell's so that −0.003 eV is added to each, and the perfect cell's highest filled level, 1.054 eV, is taken away. The shares are from VASP's projections on the atoms.

| Spin | Band | Level (eV) | Filling | Atoms spanned | Largest shares |
|---|---|---|---|---|---|
| up | 445 | −0.03 | 0.99 | 38.2 | Br25 7%, Br50 7%, Br64 4% |
| up | 446 | 0.02 | 0.10 | 51.1 | Br64 4%, Br39 4%, Br49 4% |
| down | 441 | −0.01 | 0.90 | 54.7 | Br25 4%, Br50 4%, Br63 3% |
| down | 442 | 1.56 | 0.00 | 2.3 | Fe15 64%, Fe14 16%, Br34 4% |

The orbital that holds the hole, or part of it, spans 51.1 atoms and lies near the valence band's edge, so the hole has gone to the band. From this start the defect doesn't localise that carrier, so this isn't counted as a charge state of its own. The carrier is taken as free, which leaves out any weaker binding.

##### Charge 0

VASP printed this energy after each step of the relaxation, in eV, and then these last iterations.

```
   1 F= -.25722617E+04 E0= -.25722617E+04  d E =-.108666E-14  mag=     5.0000
   1 F= -.25724495E+04 E0= -.25724495E+04  d E =-.257245E+04  mag=     5.0000
   2 F= -.25724912E+04 E0= -.25724912E+04  d E =-.257249E+04  mag=     5.0000
   3 F= -.25724939E+04 E0= -.25724939E+04  d E =-.257249E+04  mag=     5.0000
   4 F= -.25724834E+04 E0= -.25724834E+04  d E =-.257248E+04  mag=     5.0000
   5 F= -.25724951E+04 E0= -.25724951E+04  d E =-.257250E+04  mag=     5.0000
   6 F= -.25724953E+04 E0= -.25724953E+04  d E =-.257250E+04  mag=     5.0000
   7 F= -.25724938E+04 E0= -.25724938E+04  d E =-.257249E+04  mag=     5.0000
   8 F= -.25724959E+04 E0= -.25724959E+04  d E =-.257250E+04  mag=     5.0000
   9 F= -.25724943E+04 E0= -.25724943E+04  d E =-.257249E+04  mag=     5.0000
  10 F= -.25724962E+04 E0= -.25724962E+04  d E =-.257250E+04  mag=     5.0000
   1 F= -.25724965E+04 E0= -.25724965E+04  d E =-.342264E-13  mag=     5.0000

       N       E                     dE             d eps       ncg     rms          rms(c)
...
DAV:   5    -0.257250126912E+04   -0.50312E-02   -0.91554E-02  2600   0.460E-01    0.547E-01
DAV:   6    -0.257250070816E+04    0.56096E-03   -0.50402E-03  2120   0.161E-01    0.446E-01
DAV:   7    -0.257249775445E+04    0.29537E-02   -0.34414E-03  2112   0.197E-01    0.223E-01
DAV:   8    -0.257249651765E+04    0.12368E-02   -0.50219E-03  1944   0.209E-01    0.119E-01
DAV:   9    -0.257249653413E+04   -0.16479E-04   -0.26821E-03  1952   0.837E-02    0.975E-02
DAV:  10    -0.257249649770E+04    0.36427E-04   -0.19082E-04   992   0.381E-02
   1 F= -.25724965E+04 E0= -.25724965E+04  d E =-.342264E-13  mag=     5.0000

  free  energy   TOTEN  =     -2572.49649770 eV
  energy  without entropy=    -2572.49649770  energy(sigma->0) =    -2572.49649770
```

At this charge every ion could keep its nominal one. It started from PET-MAD's structure, slightly shaken. In 12 steps F fell by 0.23 eV, E0 ended at −2572.4965 eV, and the largest force ended at 0.031 eV/Å. The cell's moment is 5.00 μB, against 0.00 without the defect. The relaxation and the second sampling of k took 65 min of wall time on 16 CPU cores.

Its atoms are Cl 1 to 8, Sc 9 to 13, Fe 14 to 16, Br 17 to 64 and Tl 65 to 96. These are the relaxed atoms nearest to the defect, and any others that moved far, with the moments that VASP found in their spheres.

| Atom | From the defect (Å) | Offset x, y, z (Å) | Moved (Å) | Moment (μB) |
|---|---|---|---|---|
| Sc11 (the defect's) | 0.00 | 0.00 0.00 0.00 | 0.00 | 0.00 |
| Br35 | 2.62 | −0.65 1.86 1.73 | 0.11 | 0.00 |
| Br51 | 2.62 | 0.65 −1.86 −1.73 | 0.12 | 0.00 |
| Br30 | 2.66 | −0.81 1.61 −1.96 | 0.11 | 0.00 |
| Br62 | 2.67 | 0.82 −1.61 1.96 | 0.10 | 0.00 |
| Br33 | 2.68 | 2.46 1.05 −0.08 | 0.07 | 0.00 |
| Br55 | 2.68 | −2.46 −1.06 0.08 | 0.08 | 0.00 |
| Tl78 | 4.19 | 1.00 4.06 −0.32 | 0.04 | 0.01 |
| Tl96 | 4.19 | −1.00 −4.06 0.32 | 0.05 | 0.01 |
| Tl75 | 4.20 | −2.17 −1.11 −3.42 | 0.05 | 0.00 |
| Tl92 | 4.20 | 2.17 1.10 3.42 | 0.04 | 0.00 |
| Tl71 | 4.22 | −3.68 2.03 0.33 | 0.02 | 0.00 |
| Tl85 | 4.22 | 3.68 −2.03 −0.32 | 0.02 | 0.00 |
| Tl74 | 4.42 | 2.32 1.68 −3.36 | 0.05 | 0.00 |

VASP's levels round the last filled one were these, in eV.

```
 spin component 1
 k-point     1 :       0.2300    0.2700    0.2500
  band No.  band energies     occupation
    441       0.9339      1.00000
    442       0.9570      1.00000
    443       1.0099      1.00000
    444       1.0218      1.00000
    445       1.0351      1.00000
    446       1.0635      1.00000
    447       2.6410      0.00000
    448       2.6703      0.00000
    449       2.6891      0.00000
    450       2.7699      0.00000
    451       2.8392      0.00000
    452       4.2165      0.00000
 spin component 2
 k-point     1 :       0.2300    0.2700    0.2500
  band No.  band energies     occupation
    436       0.9226      1.00000
    437       0.9630      1.00000
    438       1.0069      1.00000
    439       1.0182      1.00000
    440       1.0403      1.00000
    441       1.0636      1.00000
    442       2.6324      0.00000
    443       2.6470      0.00000
    444       2.6657      0.00000
    445       2.6702      0.00000
    446       2.6804      0.00000
    447       2.6876      0.00000
```

The mean potential at the atoms differs from the perfect cell's so that −0.020 eV is added to each, and the perfect cell's highest filled level, 1.054 eV, is taken away. The shares are from VASP's projections on the atoms.

| Spin | Band | Level (eV) | Filling | Atoms spanned | Largest shares |
|---|---|---|---|---|---|
| up | 446 | −0.01 | 1.00 | 48.7 | Br64 5%, Br39 5%, Br49 4% |
| up | 447 | 1.57 | 0.00 | 1.6 | Fe16 79%, Br31 6%, Br57 6% |
| down | 441 | −0.01 | 1.00 | 50.1 | Br64 5%, Br39 5%, Br49 4% |
| down | 442 | 1.56 | 0.00 | 2.9 | Fe14 49%, Fe15 31%, Br32 3% |

E_defect − E_perfect = −2572.4965 − (−2569.3831) = −3.113 eV.

With the second sampling of k the same atoms gave this.

```
   1 F= -.25724849E+04 E0= -.25724849E+04  d E =-.173162E-13  mag=     5.0000
```

There the difference is −2572.4849 − (−2569.3725) = −3.112 eV. The error bar is √(0.001² + 0.002²), which is rounded to 0.01 eV.

Against the pure elements, with E_F = 0, E_f = −3.113 − (−11.085) + (−12.375) = −4.40 ± 0.01 eV. It becomes −4.40 − (−7.38) + (−2.89) = 0.09 eV when fixed by the rival phases.

##### Charge −1

VASP printed this energy after each step of the relaxation, in eV, and then these last iterations.

```
   1 F= -.25702716E+04 E0= -.25702716E+04  d E =-.739345E-45  mag=     4.0000
   1 F= -.25706452E+04 E0= -.25706452E+04  d E =-.257065E+04  mag=     4.0000
   2 F= -.25706023E+04 E0= -.25706023E+04  d E =-.257060E+04  mag=     4.0000
   3 F= -.25706683E+04 E0= -.25706683E+04  d E =-.257067E+04  mag=     4.0000
   4 F= -.25706735E+04 E0= -.25706735E+04  d E =-.257067E+04  mag=     4.0000
   5 F= -.25706761E+04 E0= -.25706761E+04  d E =-.257068E+04  mag=     4.0000
   6 F= -.25706774E+04 E0= -.25706774E+04  d E =-.257068E+04  mag=     4.0000
   7 F= -.25706750E+04 E0= -.25706750E+04  d E =-.257067E+04  mag=     4.0000
   8 F= -.25706725E+04 E0= -.25706725E+04  d E =-.257067E+04  mag=     4.0000
   9 F= -.25706688E+04 E0= -.25706688E+04  d E =-.257067E+04  mag=     4.0000
  10 F= -.25706771E+04 E0= -.25706771E+04  d E =-.257068E+04  mag=     4.0000
  11 F= -.25706076E+04 E0= -.25706076E+04  d E =-.257061E+04  mag=     4.0000
  12 F= -.25706784E+04 E0= -.25706784E+04  d E =-.257068E+04  mag=     4.0000
   1 F= -.25706797E+04 E0= -.25706797E+04  d E =-.440884E-19  mag=     4.0000

       N       E                     dE             d eps       ncg     rms          rms(c)
DAV:   1    -0.257067967635E+04   -0.25707E+04   -0.14307E-04   960   0.212E-02    0.214E-02
DAV:   2    -0.257067967880E+04   -0.24500E-05   -0.24589E-05   940   0.153E-02    0.153E-02
DAV:   3    -0.257067967986E+04   -0.10514E-05   -0.99676E-06   944   0.754E-03
   1 F= -.25706797E+04 E0= -.25706797E+04  d E =-.440884E-19  mag=     4.0000

  free  energy   TOTEN  =     -2570.67967986 eV
  energy  without entropy=    -2570.67967986  energy(sigma->0) =    -2570.67967986
```

It has 1 electron more than the nominal charges would give. It started from the perfect crystal's positions, with the bonds round one or two ions bent to hold the extra charge, slightly shaken. In 14 steps F fell by 0.41 eV, E0 ended at −2570.6797 eV, and the largest force ended at 0.076 eV/Å. The cell's moment is 4.00 μB, against 0.00 without the defect. The relaxation and the second sampling of k took 297 min of wall time on 16 CPU cores.

Its atoms are Cl 1 to 8, Sc 9 to 13, Fe 14 to 16, Br 17 to 64 and Tl 65 to 96. These are the relaxed atoms nearest to the defect, and any others that moved far, with the moments that VASP found in their spheres.

| Atom | From the defect (Å) | Offset x, y, z (Å) | Moved (Å) | Moment (μB) |
|---|---|---|---|---|
| Sc11 (the defect's) | 0.00 | 0.00 0.00 0.00 | 0.02 | 0.00 |
| Br51 | 2.62 | 0.62 −1.88 −1.71 | 0.13 | 0.00 |
| Br35 | 2.62 | −0.66 1.87 1.71 | 0.12 | 0.00 |
| Br62 | 2.66 | 0.79 −1.60 1.97 | 0.11 | 0.00 |
| Br30 | 2.66 | −0.83 1.60 −1.96 | 0.09 | 0.00 |
| Br33 | 2.67 | 2.46 1.04 −0.07 | 0.08 | 0.00 |
| Br55 | 2.68 | −2.48 −1.02 0.08 | 0.06 | 0.00 |
| Tl85 | 4.20 | 3.66 −2.04 −0.32 | 0.02 | 0.00 |
| Tl92 | 4.20 | 2.17 1.15 3.41 | 0.10 | 0.00 |
| Tl75 | 4.22 | −2.22 −1.14 −3.41 | 0.10 | 0.00 |
| Tl71 | 4.23 | −3.69 2.05 0.31 | 0.02 | 0.00 |
| Tl78 | 4.25 | 1.07 4.10 −0.30 | 0.13 | 0.01 |
| Tl96 | 4.26 | −1.11 −4.10 0.31 | 0.13 | 0.01 |
| Tl74 | 4.43 | 2.32 1.75 −3.34 | 0.10 | 0.00 |
| Fe15 | 7.62 | 4.63 6.05 0.00 | 0.01 | 3.68 |

VASP's levels round the last filled one were these, in eV.

```
 spin component 1
 k-point     1 :       0.2300    0.2700    0.2500
  band No.  band energies     occupation
    441       0.9649      1.00000
    442       0.9917      1.00000
    443       1.0250      1.00000
    444       1.0632      1.00000
    445       1.0685      1.00000
    446       1.0992      1.00000
    447       2.6319      0.00000
    448       2.6613      0.00000
    449       2.6826      0.00000
    450       2.7577      0.00000
    451       2.8427      0.00000
    452       4.2004      0.00000
 spin component 2
 k-point     1 :       0.2300    0.2700    0.2500
  band No.  band energies     occupation
    437       0.9686      1.00000
    438       1.0016      1.00000
    439       1.0362      1.00000
    440       1.0670      1.00000
    441       1.0822      1.00000
    442       1.4598      1.00000
    443       2.6180      0.00000
    444       2.6394      0.00000
    445       2.6590      0.00000
    446       2.7276      0.00000
    447       2.7931      0.00000
    448       4.2004      0.00000
```

The mean potential at the atoms differs from the perfect cell's so that −0.054 eV is added to each, and the perfect cell's highest filled level, 1.054 eV, is taken away. The shares are from VASP's projections on the atoms.

| Spin | Band | Level (eV) | Filling | Atoms spanned | Largest shares |
|---|---|---|---|---|---|
| up | 446 | −0.01 | 1.00 | 42.9 | Br40 5%, Br28 5%, Br60 5% |
| up | 447 | 1.52 | 0.00 | 1.6 | Fe16 79%, Br31 6%, Br57 6% |
| down | 442 | 0.35 | 1.00 | 1.6 | Fe15 80%, Br60 4%, Br28 4% |
| down | 443 | 1.51 | 0.00 | 1.4 | Fe14 83%, Br32 4%, Br58 4% |

The extra carrier sits on Fe15, 7.6 Å away, so this state is a polaron at a distance from the defect, and a nearer ion might bind it more strongly.

VASP's potentials at the atoms were these, in eV.

```
       1 -96.3551       2 -96.3383       3 -96.3573       4 -96.3267       5 -96.3620
       6 -96.3270       7 -96.3574       8 -96.3400       9 -53.9929      10 -53.9823
      11 -53.9582      12 -53.9934      13 -53.9882      14 -55.4587      15 -52.6252
      16 -55.4284      17 -67.9175      18 -67.7788      19 -68.1215      20 -68.0783
      21 -68.1022      22 -68.1183      23 -67.5731      24 -67.7924      25 -67.2198
      26 -67.2038      27 -67.8574      28 -67.4977      29 -67.7750      30 -67.7589
      31 -68.0737      32 -68.1011      33 -68.1028      34 -67.7936      35 -67.7581
      36 -67.8874      37 -67.7731      38 -67.8940      39 -67.2472      40 -67.1936
      41 -67.5771      42 -67.7855      43 -68.1003      44 -68.1071      45 -68.1130
      46 -68.0953      47 -67.9149      48 -67.7808      49 -67.1964      50 -67.2262
      51 -67.7789      52 -67.8903      53 -67.7710      54 -67.8927      55 -68.0543
      56 -67.7946      57 -68.0771      58 -68.1085      59 -67.8553      60 -67.4959
      61 -67.7823      62 -67.7619      63 -67.2006      64 -67.2426      65 -92.5757
      66 -92.5982      67 -92.3613      68 -92.4762      69 -92.4253      70 -92.5701
      71 -92.5392      72 -92.5760      73 -92.5520      74 -92.5794      75 -92.4850
      76 -92.4694      77 -92.5693      78 -92.4469      79 -92.5695      80 -92.4478
      81 -92.5526      82 -92.5692      83 -92.4865      84 -92.3708      85 -92.5554
      86 -92.5803      87 -92.4288      88 -92.5640      89 -92.5954      90 -92.5910
      91 -92.4687      92 -92.4766      93 -92.5725      94 -92.4608      95 -92.5748
      96 -92.4569
```

Fe15, 7.6 Å away, lies 2.8 V from the far atoms' median, and its moment has gone from 4.04 to 3.68 μB, so it holds a carrier. So the alignment leaves out Fe15.

The point-charge model gives +0.088 eV for the images. Beyond 7.62 Å the 35 remaining far atoms' potentials differ from the model's by −0.032 V, with a scatter of 0.028 V. So E_corr = 0.088 − (−1)(−0.032) = +0.056 eV.

E_defect − E_perfect = −2570.6797 − (−2569.3831) = −1.297 eV.

With the second sampling of k the same atoms gave this.

```
   1 F= -.25706567E+04 E0= -.25706567E+04  d E =-.718211E-12  mag=     4.0000
```

There the difference is −2570.6567 − (−2569.3725) = −1.284 eV. The error bar is √(0.012² + 0.028² + 0.006²), which is rounded to 0.03 eV.

Against the pure elements, with E_F = 0, E_f = −1.297 + (0.056) − (−11.085) + (−12.375) + (−1)(1.117) = −3.65 ± 0.03 eV. It becomes −3.65 − (−7.38) + (−2.89) = 0.85 eV when fixed by the rival phases.

##### Its transition levels

Its lowest states cross where E_F = (−3.65 − (−4.40))/1 = 0.76 eV, from 0 to −1.

#### The Tl vacancy, on site Tl7

##### Charge +1, started with one Tl oxidised by two

VASP printed this energy after each step of the relaxation, in eV, and then these last iterations.

```
   1 F= -.25135540E+04 E0= -.25135501E+04  d E =-.790763E-02  mag=     0.0200
   1 F= -.25144662E+04 E0= -.25144612E+04  d E =-.251447E+04  mag=    -1.4900
   2 F= -.25147576E+04 E0= -.25147534E+04  d E =-.251476E+04  mag=    -1.5868
   3 F= -.25148316E+04 E0= -.25148287E+04  d E =-.251483E+04  mag=    -1.7891
   4 F= -.25148730E+04 E0= -.25148709E+04  d E =-.251487E+04  mag=    -1.8745
   5 F= -.25148883E+04 E0= -.25148865E+04  d E =-.251489E+04  mag=    -1.9113
   6 F= -.25148941E+04 E0= -.25148923E+04  d E =-.251489E+04  mag=    -1.8823
   7 F= -.25148776E+04 E0= -.25148760E+04  d E =-.251488E+04  mag=    -1.9087
   8 F= -.25148977E+04 E0= -.25148961E+04  d E =-.251490E+04  mag=    -1.8984
   9 F= -.25146981E+04 E0= -.25146948E+04  d E =-.251470E+04  mag=    -1.8034
  10 F= -.25148989E+04 E0= -.25148971E+04  d E =-.251490E+04  mag=    -1.8861
  11 F= -.25149024E+04 E0= -.25149006E+04  d E =-.251490E+04  mag=    -1.8969
  12 F= -.25149038E+04 E0= -.25149022E+04  d E =-.251490E+04  mag=    -1.9054
  13 F= -.25148949E+04 E0= -.25148933E+04  d E =-.251489E+04  mag=    -1.9097
  14 F= -.25149051E+04 E0= -.25149035E+04  d E =-.251491E+04  mag=    -1.9160
  15 F= -.25149042E+04 E0= -.25149025E+04  d E =-.251490E+04  mag=    -1.9026
  16 F= -.25149056E+04 E0= -.25149039E+04  d E =-.251491E+04  mag=    -1.9086
   1 F= -.25149066E+04 E0= -.25149050E+04  d E =-.317530E-02  mag=    -1.9102
   1 F= -.25147781E+04 E0= -.25147739E+04  d E =-.833373E-02  mag=    -9.6484
   1 F= -.25149101E+04 E0= -.25149081E+04  d E =-.410590E-02  mag=     1.8585

       N       E                     dE             d eps       ncg     rms          rms(c)
...
DAV:  25    -0.251490500593E+04   -0.65120E-02   -0.24366E-02  2248   0.482E-01    0.786E-01
DAV:  26    -0.251490760161E+04   -0.25957E-02   -0.10564E-02  2096   0.325E-01    0.564E-01
DAV:  27    -0.251490890815E+04   -0.13065E-02   -0.38271E-03  1976   0.176E-01    0.348E-01
DAV:  28    -0.251490940959E+04   -0.50144E-03   -0.22536E-03  1928   0.165E-01    0.235E-01
DAV:  29    -0.251490997655E+04   -0.56697E-03   -0.15927E-03  1784   0.129E-01    0.140E-01
DAV:  30    -0.251491013225E+04   -0.15570E-03   -0.49867E-04  1136   0.656E-02
   1 F= -.25149101E+04 E0= -.25149081E+04  d E =-.410590E-02  mag=     1.8585

  free  energy   TOTEN  =     -2514.91013225 eV
  energy  without entropy=    -2514.90602635  energy(sigma->0) =    -2514.90807930
```

It started from the atoms of charge −1, with that cation's neighbours drawn in. In 20 steps F fell by 1.36 eV, E0 ended at −2514.9081 eV, and the largest force ended at 0.028 eV/Å. The cell's moment is 1.86 μB, against 0.00 without the defect. The relaxation and the second sampling of k took 160 min of wall time on 16 CPU cores.

Its atoms are Cl 1 to 8, Sc 9 to 12, Fe 13 to 16, Br 17 to 64 and Tl 65 to 95. These are the relaxed atoms nearest to the defect, and any others that moved far, with the moments that VASP found in their spheres.

| Atom | From the defect (Å) | Offset x, y, z (Å) | Moved (Å) | Moment (μB) |
|---|---|---|---|---|
| Br21 | 3.13 | −1.14 2.91 0.12 | 0.14 | 0.01 |
| Br22 | 3.24 | −1.40 −2.92 0.09 | 0.11 | 0.03 |
| Cl8 | 3.31 | 1.69 −2.23 1.77 | 0.10 | 0.00 |
| Br43 | 3.34 | 3.18 0.92 0.38 | 0.04 | 0.01 |
| Br40 | 3.35 | 0.36 0.78 −3.24 | 0.22 | 0.13 |
| Cl1 | 3.42 | −3.14 0.15 −1.34 | 0.13 | 0.01 |
| Tl65 | 3.69 | −1.23 −1.85 −2.95 | 0.29 | 0.05 |
| Br48 | 3.72 | −2.89 0.39 2.31 | 0.10 | 0.00 |
| Br29 | 3.73 | 1.94 −2.60 −1.84 | 0.18 | 0.03 |
| Sc11 | 4.08 | −3.59 1.93 0.27 | 0.07 | 0.00 |
| Sc12 | 4.14 | 1.03 −4.00 0.24 | 0.08 | 0.00 |
| Tl90 | 4.42 | −1.09 −2.55 3.43 | 0.25 | 0.01 |
| Tl94 | 4.44 | 2.00 3.92 0.62 | 0.10 | 0.01 |
| Tl67 | 4.68 | 3.48 0.75 −3.04 | 0.06 | 0.04 |

On the way, 2 of the magnetic ions' moments turned over, so this energy also has that change of spin order in it.

VASP's levels round the last filled one were these, in eV.

```
 spin component 1
 k-point     1 :       0.2300    0.2700    0.2500
  band No.  band energies     occupation
    431       0.7304      1.00000
    432       0.7619      1.00000
    433       0.7987      1.00000
    434       0.8293      1.00000
    435       0.8392      1.00000
    436       0.8875      0.92827
    437       2.4642      0.00000
    438       2.4709      0.00000
    439       2.4975      0.00000
    440       2.5112      0.00000
    441       2.5230      0.00000
    442       2.5333      0.00000
 spin component 2
 k-point     1 :       0.2300    0.2700    0.2500
  band No.  band energies     occupation
    429       0.7275      1.00000
    430       0.7571      1.00000
    431       0.7738      1.00000
    432       0.8212      1.00000
    433       0.8391      1.00000
    434       0.8696      0.99684
    435       0.9287      0.07348
    436       0.9505      0.00140
    437       2.4597      0.00000
    438       2.4800      0.00000
    439       2.5027      0.00000
    440       2.5115      0.00000
```

The mean potential at the atoms differs from the perfect cell's so that +0.142 eV is added to each, and the perfect cell's highest filled level, 1.054 eV, is taken away. The shares are from VASP's projections on the atoms.

| Spin | Band | Level (eV) | Filling | Atoms spanned | Largest shares |
|---|---|---|---|---|---|
| up | 436 | −0.02 | 0.93 | 47.2 | Br39 6%, Br64 6%, Br26 5% |
| up | 437 | 1.55 | 0.00 | 3.2 | Fe13 41%, Fe16 38%, Br32 3% |
| down | 434 | −0.04 | 1.00 | 40.7 | Br26 7%, Br39 6%, Br49 5% |
| down | 435 | 0.02 | 0.07 | 39.2 | Br49 8%, Tl91 5%, Br40 5% |

The orbital that holds the hole, or part of it, spans 39.2 atoms and lies near the valence band's edge, so the hole has gone to the band. From this start the defect doesn't localise that carrier, so this isn't counted as a charge state of its own. The carrier is taken as free, which leaves out any weaker binding.

##### Charge 0

VASP printed this energy after each step of the relaxation, in eV, and then these last iterations.

```
   1 F= -.25130091E+04 E0= -.25130028E+04  d E =-.126007E-01  mag=     0.8961
   1 F= -.25138383E+04 E0= -.25138324E+04  d E =-.251384E+04  mag=     0.9045
   2 F= -.25139536E+04 E0= -.25139483E+04  d E =-.251395E+04  mag=     0.9617
   3 F= -.25139785E+04 E0= -.25139736E+04  d E =-.251398E+04  mag=     0.9747
   4 F= -.25139828E+04 E0= -.25139780E+04  d E =-.251398E+04  mag=     0.9716
   5 F= -.25139829E+04 E0= -.25139782E+04  d E =-.251398E+04  mag=     0.9774
   6 F= -.25139849E+04 E0= -.25139802E+04  d E =-.251398E+04  mag=     0.9850
   7 F= -.25139836E+04 E0= -.25139789E+04  d E =-.251398E+04  mag=     0.9783
   8 F= -.25139863E+04 E0= -.25139816E+04  d E =-.251399E+04  mag=     0.9772
   9 F= -.25139843E+04 E0= -.25139798E+04  d E =-.251398E+04  mag=     0.9829
  10 F= -.25139880E+04 E0= -.25139835E+04  d E =-.251399E+04  mag=     0.9790
  11 F= -.25139880E+04 E0= -.25139834E+04  d E =-.251399E+04  mag=     0.9779
  12 F= -.25139888E+04 E0= -.25139843E+04  d E =-.251399E+04  mag=     0.9784
   1 F= -.25139885E+04 E0= -.25139840E+04  d E =-.910174E-02  mag=     0.9779

       N       E                     dE             d eps       ncg     rms          rms(c)
...
DAV:   5    -0.251399024257E+04   -0.95852E-03   -0.63772E-02  2032   0.418E-01    0.671E-01
DAV:   6    -0.251398965158E+04    0.59098E-03   -0.21592E-02  2072   0.305E-01    0.367E-01
DAV:   7    -0.251398935325E+04    0.29833E-03   -0.44230E-03  1960   0.153E-01    0.341E-01
DAV:   8    -0.251398872726E+04    0.62599E-03   -0.46837E-03  1704   0.139E-01    0.182E-01
DAV:   9    -0.251398846067E+04    0.26659E-03   -0.24000E-03  1608   0.112E-01    0.686E-02
DAV:  10    -0.251398853245E+04   -0.71779E-04   -0.65230E-04  1272   0.531E-02
   1 F= -.25139885E+04 E0= -.25139840E+04  d E =-.910174E-02  mag=     0.9779

  free  energy   TOTEN  =     -2513.98853245 eV
  energy  without entropy=    -2513.97943072  energy(sigma->0) =    -2513.98398159
```

It started from PET-MAD's structure, with the bonds round one or two ions bent to hold the extra charge, slightly shaken. In 14 steps F fell by 0.98 eV, E0 ended at −2513.9840 eV, and the largest force ended at 0.025 eV/Å. The cell's moment is 0.98 μB, against 0.00 without the defect. The relaxation and the second sampling of k took 70 min of wall time on 16 CPU cores.

Its atoms are Cl 1 to 8, Sc 9 to 12, Fe 13 to 16, Br 17 to 64 and Tl 65 to 95. These are the relaxed atoms nearest to the defect, and any others that moved far, with the moments that VASP found in their spheres.

| Atom | From the defect (Å) | Offset x, y, z (Å) | Moved (Å) | Moment (μB) |
|---|---|---|---|---|
| Br21 | 3.16 | −1.15 2.95 0.14 | 0.13 | 0.00 |
| Br22 | 3.24 | −1.42 −2.91 0.13 | 0.08 | 0.01 |
| Br40 | 3.30 | 0.37 0.93 −3.15 | 0.13 | 0.07 |
| Cl8 | 3.32 | 1.67 −2.22 1.81 | 0.07 | 0.00 |
| Br43 | 3.33 | 3.17 0.92 0.39 | 0.04 | 0.01 |
| Cl1 | 3.40 | −3.13 0.16 −1.32 | 0.11 | 0.01 |
| Br29 | 3.66 | 1.92 −2.54 −1.80 | 0.12 | 0.01 |
| Tl65 | 3.66 | −1.20 −1.80 −2.96 | 0.32 | 0.01 |
| Br48 | 3.73 | −2.90 0.41 2.32 | 0.11 | 0.00 |
| Sc11 | 4.10 | −3.60 1.95 0.28 | 0.07 | 0.00 |
| Sc12 | 4.11 | 1.01 −3.98 0.26 | 0.08 | 0.00 |
| Tl94 | 4.45 | 1.99 3.94 0.57 | 0.08 | 0.01 |
| Tl90 | 4.50 | −1.11 −2.61 3.49 | 0.15 | 0.00 |
| Tl67 | 4.64 | 3.47 0.70 −3.01 | 0.05 | 0.03 |

VASP's levels round the last filled one were these, in eV.

```
 spin component 1
 k-point     1 :       0.2300    0.2700    0.2500
  band No.  band energies     occupation
    431       0.7624      1.00000
    432       0.7897      1.00000
    433       0.8326      1.00000
    434       0.8567      1.00000
    435       0.8769      0.99946
    436       0.8907      0.98907
    437       2.4713      0.00000
    438       2.4877      0.00000
    439       2.5168      0.00000
    440       2.5213      0.00000
    441       2.5293      0.00000
    442       2.5377      0.00000
 spin component 2
 k-point     1 :       0.2300    0.2700    0.2500
  band No.  band energies     occupation
    430       0.7757      1.00000
    431       0.7854      1.00000
    432       0.8342      1.00000
    433       0.8516      1.00000
    434       0.8750      0.99966
    435       0.9126      0.77287
    436       0.9332      0.23894
    437       2.4777      0.00000
    438       2.4916      0.00000
    439       2.5142      0.00000
    440       2.5193      0.00000
    441       2.5262      0.00000
```

The mean potential at the atoms differs from the perfect cell's so that +0.125 eV is added to each, and the perfect cell's highest filled level, 1.054 eV, is taken away. The shares are from VASP's projections on the atoms.

| Spin | Band | Level (eV) | Filling | Atoms spanned | Largest shares |
|---|---|---|---|---|---|
| up | 436 | −0.04 | 0.99 | 49.3 | Br64 5%, Br49 5%, Br39 4% |
| up | 437 | 1.54 | 0.00 | 2.6 | Fe14 58%, Fe16 20%, Br33 5% |
| down | 435 | −0.02 | 0.77 | 36 | Br40 9%, Br64 7%, Tl67 5% |
| down | 436 | 0.00 | 0.24 | 42 | Br40 8%, Br63 4%, Br50 4% |

The orbital that holds the hole, or part of it, spans 36 atoms and lies near the valence band's edge, so the hole has gone to the band. From this start the defect doesn't localise that carrier, so this isn't counted as a charge state of its own. The carrier is taken as free, which leaves out any weaker binding.

##### Charge −1

VASP printed this energy after each step of the relaxation, in eV, and then these last iterations.

```
   1 F= -.25128363E+04 E0= -.25128363E+04  d E =-.549808E-19  mag=    -0.0000
   1 F= -.25130067E+04 E0= -.25130067E+04  d E =-.251301E+04  mag=    -0.0000
   2 F= -.25130275E+04 E0= -.25130275E+04  d E =-.251303E+04  mag=    -0.0000
   3 F= -.25130380E+04 E0= -.25130380E+04  d E =-.251304E+04  mag=    -0.0000
   4 F= -.25130464E+04 E0= -.25130464E+04  d E =-.251305E+04  mag=     0.0000
   5 F= -.25130485E+04 E0= -.25130485E+04  d E =-.251305E+04  mag=     0.0000
   6 F= -.25130512E+04 E0= -.25130512E+04  d E =-.251305E+04  mag=     0.0000
   7 F= -.25130502E+04 E0= -.25130502E+04  d E =-.251305E+04  mag=     0.0000
   8 F= -.25130486E+04 E0= -.25130486E+04  d E =-.251305E+04  mag=     0.0000
   9 F= -.25130517E+04 E0= -.25130517E+04  d E =-.251305E+04  mag=    -0.0000
  10 F= -.25130412E+04 E0= -.25130412E+04  d E =-.251304E+04  mag=     0.0000
  11 F= -.25130518E+04 E0= -.25130518E+04  d E =-.251305E+04  mag=    -0.0000
  12 F= -.25130467E+04 E0= -.25130467E+04  d E =-.251305E+04  mag=     0.0000
   1 F= -.25130467E+04 E0= -.25130467E+04  d E =-.224714E-41  mag=     0.0000

       N       E                     dE             d eps       ncg     rms          rms(c)
DAV:   1    -0.251304676056E+04   -0.25130E+04   -0.22587E-03  2096   0.146E-01    0.690E-02
DAV:   2    -0.251304675931E+04    0.12528E-05   -0.87827E-04  1440   0.551E-02    0.561E-02
DAV:   3    -0.251304672328E+04    0.36027E-04   -0.71591E-05   944   0.324E-02    0.411E-02
DAV:   4    -0.251304668285E+04    0.40433E-04   -0.77517E-05   944   0.224E-02
   1 F= -.25130467E+04 E0= -.25130467E+04  d E =-.224714E-41  mag=     0.0000

  free  energy   TOTEN  =     -2513.04668285 eV
  energy  without entropy=    -2513.04668285  energy(sigma->0) =    -2513.04668285
```

At this charge every ion could keep its nominal one. It started from the perfect crystal's positions, slightly shaken. In 14 steps F fell by 0.21 eV, E0 ended at −2513.0467 eV, and the largest force ended at 0.068 eV/Å. The cell's moment is 0.00 μB, against 0.00 without the defect. The relaxation and the second sampling of k took 68 min of wall time on 16 CPU cores.

Its atoms are Cl 1 to 8, Sc 9 to 12, Fe 13 to 16, Br 17 to 64 and Tl 65 to 95. These are the relaxed atoms nearest to the defect, and any others that moved far, with the moments that VASP found in their spheres.

| Atom | From the defect (Å) | Offset x, y, z (Å) | Moved (Å) | Moment (μB) |
|---|---|---|---|---|
| Br21 | 3.17 | −1.16 2.95 0.14 | 0.12 | 0.00 |
| Br22 | 3.23 | −1.41 −2.90 0.14 | 0.09 | 0.00 |
| Cl8 | 3.31 | 1.66 −2.22 1.81 | 0.06 | 0.00 |
| Br40 | 3.31 | 0.35 0.98 −3.14 | 0.15 | 0.00 |
| Br43 | 3.34 | 3.18 0.92 0.41 | 0.02 | 0.00 |
| Cl1 | 3.37 | −3.10 0.18 −1.31 | 0.08 | 0.00 |
| Br29 | 3.65 | 1.92 −2.54 −1.79 | 0.11 | 0.00 |
| Tl65 | 3.71 | −1.21 −1.80 −3.01 | 0.29 | 0.00 |
| Br48 | 3.73 | −2.89 0.42 2.32 | 0.10 | 0.00 |
| Sc12 | 4.11 | 1.00 −3.98 0.26 | 0.07 | 0.00 |
| Sc11 | 4.12 | −3.61 1.96 0.28 | 0.06 | 0.00 |
| Tl94 | 4.44 | 1.98 3.93 0.56 | 0.08 | 0.00 |
| Tl90 | 4.51 | −1.11 −2.62 3.50 | 0.14 | 0.00 |
| Tl67 | 4.63 | 3.47 0.68 −3.00 | 0.06 | 0.00 |

VASP's levels round the last filled one were these, in eV.

```
 spin component 1
 k-point     1 :       0.2300    0.2700    0.2500
  band No.  band energies     occupation
    431       0.8010      1.00000
    432       0.8394      1.00000
    433       0.8645      1.00000
    434       0.8996      1.00000
    435       0.9177      1.00000
    436       0.9333      1.00000
    437       2.4768      0.00000
    438       2.4971      0.00000
    439       2.5183      0.00000
    440       2.5265      0.00000
    441       2.5312      0.00000
    442       2.5463      0.00000
 spin component 2
 k-point     1 :       0.2300    0.2700    0.2500
  band No.  band energies     occupation
    431       0.7954      1.00000
    432       0.8471      1.00000
    433       0.8634      1.00000
    434       0.8963      1.00000
    435       0.9158      1.00000
    436       0.9376      1.00000
    437       2.4887      0.00000
    438       2.5028      0.00000
    439       2.5198      0.00000
    440       2.5208      0.00000
    441       2.5342      0.00000
    442       2.5401      0.00000
```

The mean potential at the atoms differs from the perfect cell's so that +0.109 eV is added to each, and the perfect cell's highest filled level, 1.054 eV, is taken away. The shares are from VASP's projections on the atoms.

| Spin | Band | Level (eV) | Filling | Atoms spanned | Largest shares |
|---|---|---|---|---|---|
| up | 436 | −0.01 | 1.00 | 14.8 | Br40 22%, Tl67 9%, Br63 4% |
| up | 437 | 1.53 | 0.00 | 2.1 | Fe14 68%, Fe16 11%, Br33 5% |
| down | 436 | −0.01 | 1.00 | 15.8 | Br40 21%, Tl67 9%, Br23 3% |
| down | 437 | 1.54 | 0.00 | 3 | Fe15 47%, Fe13 33%, Br34 3% |

VASP's potentials at the atoms were these, in eV.

```
       1 -96.2977       2 -96.4767       3 -96.4101       4 -96.4585       5 -96.4336
       6 -96.4115       7 -96.4462       8 -96.2811       9 -54.0774      10 -54.1115
      11 -54.0173      12 -54.0284      13 -55.5717      14 -55.5798      15 -55.5763
      16 -55.5680      17 -68.0311      18 -67.8662      19 -68.1355      20 -68.1484
      21 -67.9739      22 -68.0070      23 -68.0276      24 -67.8736      25 -67.3230
      26 -67.3550      27 -68.0104      28 -68.0153      29 -67.7723      30 -68.0212
      31 -68.2182      32 -68.2275      33 -68.2457      34 -68.2476      35 -67.9943
      36 -68.0311      37 -67.8431      38 -68.0444      39 -67.3736      40 -67.1976
      41 -68.0269      42 -67.8445      43 -68.0590      44 -68.1903      45 -68.1608
      46 -68.1819      47 -67.9880      48 -67.7980      49 -67.3099      50 -67.3667
      51 -68.0296      52 -67.9885      53 -67.8906      54 -68.0411      55 -68.2497
      56 -68.2434      57 -68.2338      58 -68.2394      59 -68.0129      60 -67.9955
      61 -67.9091      62 -68.0258      63 -67.3758      64 -67.3467      65 -92.5548
      66 -92.6980      67 -92.5298      68 -92.5965      69 -92.6860      70 -92.6465
      71 -92.6330      72 -92.6691      73 -92.7393      74 -92.7247      75 -92.6067
      76 -92.5917      77 -92.6938      78 -92.6755      79 -92.6057      80 -92.7317
      81 -92.7302      82 -92.5536      83 -92.5959      84 -92.6844      85 -92.6859
      86 -92.6726      87 -92.6314      88 -92.7268      89 -92.7197      90 -92.5524
      91 -92.5352      92 -92.6838      93 -92.6733      94 -92.6503      95 -92.6883
```

The point-charge model gives +0.088 eV for the images. Beyond 7.62 Å the 39 far atoms' potentials differ from the model's by +0.104 V, with a scatter of 0.019 V. So E_corr = 0.088 − (−1)(0.104) = +0.192 eV.

E_defect − E_perfect = −2513.0467 − (−2569.3831) = 56.336 eV.

With the second sampling of k the same atoms gave this.

```
   1 F= -.25130383E+04 E0= -.25130383E+04  d E =-.142291E-12  mag=    -0.0000
```

There the difference is −2513.0383 − (−2569.3725) = 56.334 eV. The error bar is √(0.002² + 0.019² + 0.011²), which is rounded to 0.02 eV.

Against the pure elements, with E_F = 0, E_f = 56.336 + (0.192) + (−52.817) + (−1)(1.117) = 2.59 ± 0.02 eV. It becomes 2.59 + (−1.68) = 0.92 eV when fixed by the rival phases.

##### Its transition levels

Only charge −1 counts as a state of its own, so no level is found.

#### The Tl interstitial, from void 5

##### Charge +1

VASP printed this energy after each step of the relaxation, in eV, and then these last iterations.

```
   1 F= -.26250479E+04 E0= -.26250479E+04  d E =-.288627E-16  mag=    -0.0000
   1 F= -.26251446E+04 E0= -.26251446E+04  d E =-.262514E+04  mag=    -0.0000
   2 F= -.26251786E+04 E0= -.26251786E+04  d E =-.262518E+04  mag=    -0.0000
   3 F= -.26251936E+04 E0= -.26251936E+04  d E =-.262519E+04  mag=    -0.0000
   4 F= -.26252017E+04 E0= -.26252017E+04  d E =-.262520E+04  mag=     0.0000
   5 F= -.26251874E+04 E0= -.26251874E+04  d E =-.262519E+04  mag=    -0.0000
   6 F= -.26252055E+04 E0= -.26252055E+04  d E =-.262521E+04  mag=     0.0000
   7 F= -.26252015E+04 E0= -.26252015E+04  d E =-.262520E+04  mag=    -0.0000
   8 F= -.26252065E+04 E0= -.26252065E+04  d E =-.262521E+04  mag=    -0.0000
   9 F= -.26251580E+04 E0= -.26251580E+04  d E =-.262516E+04  mag=    -0.0000
  10 F= -.26252100E+04 E0= -.26252100E+04  d E =-.262521E+04  mag=     0.0000
   1 F= -.26252105E+04 E0= -.26252105E+04  d E =-.534418E-18  mag=     0.0000

       N       E                     dE             d eps       ncg     rms          rms(c)
...
DAV:   3    -0.262522374543E+04    0.52486E-01   -0.81953E-02  2032   0.583E-01    0.112E+00
DAV:   4    -0.262520807884E+04    0.15667E-01   -0.14142E-01  2016   0.653E-01    0.412E-01
DAV:   5    -0.262521122349E+04   -0.31446E-02   -0.31151E-02  2272   0.260E-01    0.458E-01
DAV:   6    -0.262521136001E+04   -0.13652E-03   -0.29266E-03  1968   0.113E-01    0.252E-01
DAV:   7    -0.262521035913E+04    0.10009E-02   -0.45457E-03  1688   0.144E-01    0.107E-01
DAV:   8    -0.262521047037E+04   -0.11124E-03   -0.17206E-03  1704   0.752E-02
   1 F= -.26252105E+04 E0= -.26252105E+04  d E =-.534418E-18  mag=     0.0000

  free  energy   TOTEN  =     -2625.21047037 eV
  energy  without entropy=    -2625.21047037  energy(sigma->0) =    -2625.21047037
```

At this charge every ion could keep its nominal one. It started from PET-MAD's structure, slightly shaken. In 12 steps F fell by 0.16 eV, E0 ended at −2625.2105 eV, and the largest force ended at 0.040 eV/Å. The cell's moment is 0.00 μB, against 0.00 without the defect. The relaxation and the second sampling of k took 68 min of wall time on 16 CPU cores.

Its atoms are Cl 1 to 8, Sc 9 to 12, Fe 13 to 16, Br 17 to 64 and Tl 65 to 97. These are the relaxed atoms nearest to the defect, and any others that moved far, with the moments that VASP found in their spheres.

| Atom | From the defect (Å) | Offset x, y, z (Å) | Moved (Å) | Moment (μB) |
|---|---|---|---|---|
| Tl97 (the defect's) | 0.00 | 0.00 0.00 0.00 |  | −0.01 |
| Br30 | 3.04 | −0.27 −0.93 2.89 | 0.19 | −0.08 |
| Br39 | 3.06 | 1.22 2.45 1.37 | 0.28 | 0.00 |
| Tl93 | 3.27 | −0.42 −1.01 −3.08 | 0.67 | 0.00 |
| Br24 | 3.31 | −3.28 −0.43 −0.11 | 0.06 | 0.00 |
| Cl4 | 3.37 | 1.19 −3.09 −0.60 | 0.05 | 0.00 |
| Br19 | 3.38 | 2.73 0.05 −1.99 | 0.02 | 0.00 |
| Br45 | 3.48 | −1.55 2.11 −2.29 | 0.09 | 0.00 |
| Tl74 | 3.61 | 3.14 −1.13 1.38 | 0.36 | 0.00 |
| Tl68 | 3.61 | −2.09 2.68 1.22 | 0.33 | 0.00 |
| Tl79 | 4.05 | 1.64 3.21 −1.84 | 0.11 | 0.00 |
| Tl75 | 4.19 | −1.60 −3.68 1.22 | 0.08 | 0.00 |
| Sc9 | 4.72 | −4.05 1.11 −2.16 | 0.03 | 0.00 |
| Br46 | 4.85 | −1.89 −3.87 −2.24 | 0.04 | 0.00 |
| Br64 | 5.87 | −0.07 −0.11 −5.87 | 0.42 | 0.00 |

These pairs are much closer than any of their kind in the perfect crystal: Tl–Tl at 3.27 Å.

VASP's levels round the last filled one were these, in eV.

```
 spin component 1
 k-point     1 :       0.2300    0.2700    0.2500
  band No.  band energies     occupation
    443       1.0204      1.00000
    444       1.0818      1.00000
    445       1.0922      1.00000
    446       1.1067      1.00000
    447       1.1381      1.00000
    448       1.1792      1.00000
    449       2.6999      0.00000
    450       2.7493      0.00000
    451       2.7527      0.00000
    452       2.7591      0.00000
    453       2.7899      0.00000
    454       2.8027      0.00000
 spin component 2
 k-point     1 :       0.2300    0.2700    0.2500
  band No.  band energies     occupation
    443       1.0323      1.00000
    444       1.0695      1.00000
    445       1.0955      1.00000
    446       1.1160      1.00000
    447       1.1337      1.00000
    448       1.1801      1.00000
    449       2.7394      0.00000
    450       2.7671      0.00000
    451       2.7703      0.00000
    452       2.7759      0.00000
    453       2.7900      0.00000
    454       2.8094      0.00000
```

The mean potential at the atoms differs from the perfect cell's so that −0.102 eV is added to each, and the perfect cell's highest filled level, 1.054 eV, is taken away. The shares are from VASP's projections on the atoms.

| Spin | Band | Level (eV) | Filling | Atoms spanned | Largest shares |
|---|---|---|---|---|---|
| up | 448 | 0.02 | 1.00 | 35.6 | Br64 10%, Tl93 6%, Br39 4% |
| up | 449 | 1.54 | 0.00 | 1.6 | Fe14 78%, Br33 6%, Br55 5% |
| down | 448 | 0.02 | 1.00 | 34.8 | Br64 10%, Tl93 7%, Br39 4% |
| down | 449 | 1.58 | 0.00 | 1.6 | Fe13 79%, Br58 4%, Br32 4% |

VASP's potentials at the atoms were these, in eV.

```
       1 -96.2076       2 -96.2078       3 -96.2003       4 -96.2604       5 -96.2708
       6 -96.2172       7 -96.2597       8 -96.2110       9 -53.9103      10 -53.8934
      11 -53.8819      12 -53.8516      13 -55.3425      14 -55.3441      15 -55.3084
      16 -55.3158      17 -67.8630      18 -67.6536      19 -68.0135      20 -67.9958
      21 -67.9640      22 -67.9460      23 -67.7841      24 -67.7411      25 -67.1057
      26 -67.1269      27 -67.7649      28 -67.7100      29 -67.6320      30 -67.9418
      31 -67.9658      32 -67.9831      33 -68.0402      34 -67.9646      35 -67.7728
      36 -67.7791      37 -67.6342      38 -67.7710      39 -67.2977      40 -67.0995
      41 -67.7884      42 -67.6438      43 -67.9399      44 -67.9413      45 -68.0489
      46 -67.9370      47 -67.8111      48 -67.6873      49 -67.1871      50 -67.2479
      51 -67.7984      52 -67.7847      53 -67.7160      54 -67.7666      55 -68.0459
      56 -67.9747      57 -67.9678      58 -67.9902      59 -67.7755      60 -67.7021
      61 -67.6656      62 -67.8347      63 -67.1013      64 -67.2215      65 -92.4332
      66 -92.4404      67 -92.2743      68 -92.4624      69 -92.4008      70 -92.4020
      71 -92.3927      72 -92.4537      73 -92.4094      74 -92.6227      75 -92.3978
      76 -92.2820      77 -92.3912      78 -92.3911      79 -92.4841      80 -92.3748
      81 -92.5168      82 -92.4792      83 -92.3069      84 -92.2797      85 -92.4210
      86 -92.4027      87 -92.4353      88 -92.3939      89 -92.4470      90 -92.4282
      91 -92.2818      92 -92.2861      93 -92.5023      94 -92.3910      95 -92.4087
      96 -92.3835      97 -92.7560
```

The point-charge model gives +0.088 eV for the images. Beyond 7.62 Å the 40 far atoms' potentials differ from the model's by −0.094 V, with a scatter of 0.029 V. So E_corr = 0.088 − (+1)(−0.094) = +0.181 eV.

E_defect − E_perfect = −2625.2105 − (−2569.3831) = −55.827 eV.

With the second sampling of k the same atoms gave this.

```
   1 F= -.26251926E+04 E0= -.26251926E+04  d E =-.392180E-23  mag=    -0.0000
```

There the difference is −2625.1926 − (−2569.3725) = −55.820 eV. The error bar is √(0.007² + 0.029² + 0.001²), which is rounded to 0.03 eV.

Against the pure elements, with E_F = 0, E_f = −55.827 + (0.181) − (−52.817) + (+1)(1.117) = −1.71 ± 0.03 eV. It becomes −1.71 − (−1.68) = −0.03 eV when fixed by the rival phases.

##### Charge 0

VASP printed this energy after each step of the relaxation, in eV, and then these last iterations.

```
   1 F= -.26227352E+04 E0= -.26227352E+04  d E =-.185465E-31  mag=     1.0000
   1 F= -.26232247E+04 E0= -.26232247E+04  d E =-.262322E+04  mag=     1.0000
   2 F= -.26232739E+04 E0= -.26232739E+04  d E =-.262327E+04  mag=     1.0000
   3 F= -.26232855E+04 E0= -.26232855E+04  d E =-.262329E+04  mag=     1.0000
   4 F= -.26232888E+04 E0= -.26232888E+04  d E =-.262329E+04  mag=     1.0000
   5 F= -.26232622E+04 E0= -.26232622E+04  d E =-.262326E+04  mag=     1.0000
   6 F= -.26232698E+04 E0= -.26232698E+04  d E =-.262327E+04  mag=     1.0000
   7 F= -.26232881E+04 E0= -.26232881E+04  d E =-.262329E+04  mag=     1.0000
   8 F= -.26232363E+04 E0= -.26232363E+04  d E =-.262324E+04  mag=     1.0000
   9 F= -.26233203E+04 E0= -.26233203E+04  d E =-.262332E+04  mag=     1.0000
  10 F= -.26233233E+04 E0= -.26233233E+04  d E =-.262332E+04  mag=     1.0000
  11 F= -.26233185E+04 E0= -.26233185E+04  d E =-.262332E+04  mag=     1.0000
  12 F= -.26233268E+04 E0= -.26233268E+04  d E =-.262333E+04  mag=     1.0000
  13 F= -.26233314E+04 E0= -.26233314E+04  d E =-.262333E+04  mag=     1.0000
  14 F= -.26231380E+04 E0= -.26231380E+04  d E =-.262314E+04  mag=     1.0000
  15 F= -.26233264E+04 E0= -.26233264E+04  d E =-.262333E+04  mag=     1.0000
  16 F= -.26233262E+04 E0= -.26233262E+04  d E =-.262333E+04  mag=     1.0000
  17 F= -.26232254E+04 E0= -.26232254E+04  d E =-.262323E+04  mag=     1.0000
  18 F= -.26233169E+04 E0= -.26233169E+04  d E =-.262332E+04  mag=     1.0000
  19 F= -.26233141E+04 E0= -.26233141E+04  d E =-.262331E+04  mag=     1.0000
   1 F= -.26233155E+04 E0= -.26233155E+04  d E =-.545010E-31  mag=     1.0000
   1 F= -.26233366E+04 E0= -.26233366E+04  d E =-.206965E-29  mag=     1.0000

       N       E                     dE             d eps       ncg     rms          rms(c)
DAV:   1    -0.262333656261E+04   -0.26233E+04   -0.91528E-04  1016   0.744E-02    0.503E-02
DAV:   2    -0.262333657829E+04   -0.15676E-04   -0.17207E-04  1000   0.447E-02    0.355E-02
DAV:   3    -0.262333658615E+04   -0.78623E-05   -0.76168E-05   984   0.279E-02
   1 F= -.26233366E+04 E0= -.26233366E+04  d E =-.206965E-29  mag=     1.0000

  free  energy   TOTEN  =     -2623.33658615 eV
  energy  without entropy=    -2623.33658615  energy(sigma->0) =    -2623.33658615
```

It has 1 electron more than the nominal charges would give. It started from PET-MAD's structure, with the bonds round one or two ions bent to hold the extra charge, slightly shaken. In 22 steps F fell by 0.60 eV, E0 ended at −2623.3366 eV, and the largest force ended at 0.138 eV/Å. The cell's moment is 1.00 μB, against 0.00 without the defect. The relaxation and the second sampling of k took 175 min of wall time on 16 CPU cores.

Its atoms are Cl 1 to 8, Sc 9 to 12, Fe 13 to 16, Br 17 to 64 and Tl 65 to 97. These are the relaxed atoms nearest to the defect, and any others that moved far, with the moments that VASP found in their spheres.

| Atom | From the defect (Å) | Offset x, y, z (Å) | Moved (Å) | Moment (μB) |
|---|---|---|---|---|
| Tl97 (the defect's) | 0.00 | 0.00 0.00 0.00 |  | 0.00 |
| Br30 | 3.00 | −0.33 −0.91 2.84 | 0.20 | −0.02 |
| Br39 | 3.06 | 1.21 2.47 1.34 | 0.30 | 0.00 |
| Tl93 | 3.29 | −0.43 −1.05 −3.08 | 0.69 | 0.00 |
| Br24 | 3.32 | −3.29 −0.46 −0.13 | 0.06 | 0.00 |
| Br19 | 3.38 | 2.72 0.03 −2.01 | 0.04 | 0.00 |
| Cl4 | 3.41 | 1.17 −3.14 −0.63 | 0.07 | 0.00 |
| Br45 | 3.48 | −1.57 2.08 −2.31 | 0.09 | 0.00 |
| Tl68 | 3.60 | −2.11 2.64 1.24 | 0.33 | 0.00 |
| Tl74 | 3.60 | 3.02 −1.30 1.46 | 0.44 | 0.00 |
| Tl79 | 4.03 | 1.64 3.20 −1.83 | 0.13 | 0.00 |
| Tl75 | 4.18 | −1.56 −3.65 1.30 | 0.12 | 0.00 |
| Sc9 | 4.74 | −4.07 1.08 −2.18 | 0.05 | 0.00 |
| Br46 | 4.89 | −1.90 −3.91 −2.25 | 0.01 | 0.00 |
| Br64 | 5.91 | −0.10 −0.25 −5.90 | 0.49 | 0.00 |
| Tl81 | 6.76 | −1.93 −3.25 −5.60 | 0.34 | 0.00 |
| Tl96 | 8.03 | −0.46 −6.58 4.57 | 0.32 | 0.01 |

These pairs are much closer than any of their kind in the perfect crystal: Tl–Tl at 3.29 Å.

VASP's levels round the last filled one were these, in eV.

```
 spin component 1
 k-point     1 :       0.2300    0.2700    0.2500
  band No.  band energies     occupation
    444       1.0849      1.00000
    445       1.0998      1.00000
    446       1.1156      1.00000
    447       1.1482      1.00000
    448       1.1994      1.00000
    449       1.5176      1.00000
    450       2.7414      0.00000
    451       2.7679      0.00000
    452       2.7843      0.00000
    453       2.8474      0.00000
    454       2.9179      0.00000
    455       4.2586      0.00000
 spin component 2
 k-point     1 :       0.2300    0.2700    0.2500
  band No.  band energies     occupation
    443       1.0497      1.00000
    444       1.0855      1.00000
    445       1.1201      1.00000
    446       1.1298      1.00000
    447       1.1706      1.00000
    448       1.2233      1.00000
    449       2.7357      0.00000
    450       2.7579      0.00000
    451       2.7701      0.00000
    452       2.7744      0.00000
    453       2.7988      0.00000
    454       2.8154      0.00000
```

The mean potential at the atoms differs from the perfect cell's so that −0.136 eV is added to each, and the perfect cell's highest filled level, 1.054 eV, is taken away. The shares are from VASP's projections on the atoms.

| Spin | Band | Level (eV) | Filling | Atoms spanned | Largest shares |
|---|---|---|---|---|---|
| up | 449 | 0.33 | 1.00 | 1.5 | Fe14 81%, Br62 6% |
| up | 450 | 1.55 | 0.00 | 1.5 | Fe16 80%, Br31 5%, Br57 5% |
| down | 448 | 0.03 | 1.00 | 24.7 | Br64 12%, Tl93 7%, Br30 7% |
| down | 449 | 1.55 | 0.00 | 1.5 | Fe13 80%, Br58 4%, Br32 4% |

E_defect − E_perfect = −2623.3366 − (−2569.3831) = −53.954 eV.

With the second sampling of k the same atoms gave this.

```
   1 F= -.26232612E+04 E0= -.26232612E+04  d E =-.176585E-20  mag=     1.0000
```

There the difference is −2623.2612 − (−2569.3725) = −53.889 eV. The error bar is √(0.065² + 0.006²), which is rounded to 0.07 eV.

Against the pure elements, with E_F = 0, E_f = −53.954 − (−52.817) = −1.14 ± 0.07 eV. It becomes −1.14 − (−1.68) = 0.54 eV when fixed by the rival phases.

##### Its transition levels

Its lowest states cross where E_F = (−1.14 − (−1.71))/1 = 0.58 eV, from +1 to 0. This leaves out charge −1, for which no run reached a usable energy, and which could add a level or replace one.

#### The Tl-on-Sc antisite, on site Sc2

##### Charge +1

VASP printed this energy after each step of the relaxation, in eV, and then these last iterations.

```
   1 F= -.26026039E+04 E0= -.26026016E+04  d E =-.475167E-02  mag=     0.9160
   1 F= -.26057471E+04 E0= -.26057448E+04  d E =-.260575E+04  mag=     0.9484
   2 F= -.26063049E+04 E0= -.26063029E+04  d E =-.260630E+04  mag=     0.8722
   3 F= -.26064123E+04 E0= -.26064108E+04  d E =-.260641E+04  mag=     0.9144
   4 F= -.26064253E+04 E0= -.26064238E+04  d E =-.260643E+04  mag=     0.9333
   5 F= -.26064283E+04 E0= -.26064268E+04  d E =-.260643E+04  mag=     0.9235
   6 F= -.26064296E+04 E0= -.26064281E+04  d E =-.260643E+04  mag=     0.9072
   7 F= -.26064299E+04 E0= -.26064284E+04  d E =-.260643E+04  mag=     0.8970
   8 F= -.26064294E+04 E0= -.26064279E+04  d E =-.260643E+04  mag=     0.9100
   9 F= -.26064314E+04 E0= -.26064298E+04  d E =-.260643E+04  mag=     0.8890
  10 F= -.26064304E+04 E0= -.26064288E+04  d E =-.260643E+04  mag=     0.9000
  11 F= -.26064319E+04 E0= -.26064304E+04  d E =-.260643E+04  mag=     0.9075
  12 F= -.26064311E+04 E0= -.26064295E+04  d E =-.260643E+04  mag=     0.8877
   1 F= -.26064329E+04 E0= -.26064313E+04  d E =-.309889E-02  mag=     0.8990

       N       E                     dE             d eps       ncg     rms          rms(c)
...
DAV:   4    -0.260642995676E+04    0.28463E-01   -0.20117E-01  2056   0.744E-01    0.440E-01
DAV:   5    -0.260643440156E+04   -0.44448E-02   -0.50936E-02  2464   0.337E-01    0.543E-01
DAV:   6    -0.260643437135E+04    0.30218E-04   -0.57584E-03  1992   0.148E-01    0.313E-01
DAV:   7    -0.260643290646E+04    0.14649E-02   -0.45598E-03  1608   0.132E-01    0.192E-01
DAV:   8    -0.260643293005E+04   -0.23586E-04   -0.34108E-03  1904   0.107E-01    0.856E-02
DAV:   9    -0.260643285976E+04    0.70286E-04   -0.57252E-04  1232   0.524E-02
   1 F= -.26064329E+04 E0= -.26064313E+04  d E =-.309889E-02  mag=     0.8990

  free  energy   TOTEN  =     -2606.43285976 eV
  energy  without entropy=    -2606.42976087  energy(sigma->0) =    -2606.43131032
```

It started from the perfect crystal's positions, with the bonds round one or two ions bent to hold the extra charge, slightly shaken. In 14 steps F fell by 3.83 eV, E0 ended at −2606.4313 eV, and the largest force ended at 0.017 eV/Å. The cell's moment is 0.90 μB, against 0.00 without the defect. The relaxation and the second sampling of k took 91 min of wall time on 16 CPU cores.

Its atoms are Cl 1 to 8, Sc 9 to 11, Fe 12 to 15, Br 16 to 63 and Tl 64 to 96. These are the relaxed atoms nearest to the defect, and any others that moved far, with the moments that VASP found in their spheres.

| Atom | From the defect (Å) | Offset x, y, z (Å) | Moved (Å) | Moment (μB) |
|---|---|---|---|---|
| Tl64 (the defect's) | 0.00 | 0.00 0.00 0.00 | 0.00 | 0.00 |
| Cl4 | 2.61 | 0.63 1.96 1.62 | 0.16 | 0.00 |
| Cl2 | 2.61 | −0.63 −1.96 −1.62 | 0.16 | 0.00 |
| Br60 | 2.75 | −0.86 −1.60 2.06 | 0.08 | 0.00 |
| Br52 | 2.75 | 0.86 1.60 −2.07 | 0.07 | 0.00 |
| Br43 | 2.80 | 2.58 −1.09 0.14 | 0.12 | 0.01 |
| Br45 | 2.80 | −2.58 1.09 −0.14 | 0.12 | 0.01 |
| Tl72 | 4.15 | 3.62 2.03 0.29 | 0.06 | 0.01 |
| Tl70 | 4.15 | −3.62 −2.02 −0.29 | 0.06 | 0.01 |
| Tl75 | 4.16 | −2.14 1.34 3.30 | 0.02 | 0.00 |
| Tl76 | 4.16 | 2.14 −1.34 −3.31 | 0.02 | 0.00 |
| Tl95 | 4.17 | 1.03 −4.03 0.33 | 0.06 | 0.01 |
| Tl93 | 4.17 | −1.03 4.03 −0.33 | 0.06 | 0.01 |
| Tl89 | 4.60 | 2.37 −1.99 3.40 | 0.05 | 0.01 |

VASP's levels round the last filled one were these, in eV.

```
 spin component 1
 k-point     1 :       0.2300    0.2700    0.2500
  band No.  band energies     occupation
    438       0.9267      1.00000
    439       0.9551      1.00000
    440       1.0068      1.00000
    441       1.0133      1.00000
    442       1.0326      0.99999
    443       1.0685      0.94924
    444       2.6376      0.00000
    445       2.6517      0.00000
    446       2.6593      0.00000
    447       2.6801      0.00000
    448       2.6833      0.00000
    449       2.6962      0.00000
 spin component 2
 k-point     1 :       0.2300    0.2700    0.2500
  band No.  band energies     occupation
    437       0.9373      1.00000
    438       0.9413      1.00000
    439       0.9728      1.00000
    440       1.0123      1.00000
    441       1.0355      0.99996
    442       1.0511      0.99790
    443       1.1145      0.05291
    444       2.6211      0.00000
    445       2.6564      0.00000
    446       2.6621      0.00000
    447       2.6856      0.00000
    448       2.6889      0.00000
```

The mean potential at the atoms differs from the perfect cell's so that −0.012 eV is added to each, and the perfect cell's highest filled level, 1.054 eV, is taken away. The shares are from VASP's projections on the atoms.

| Spin | Band | Level (eV) | Filling | Atoms spanned | Largest shares |
|---|---|---|---|---|---|
| up | 443 | 0.00 | 0.95 | 55.1 | Br38 4%, Br39 4%, Br62 4% |
| up | 444 | 1.57 | 0.00 | 3.3 | Fe13 40%, Fe15 37%, Br54 3% |
| down | 442 | −0.02 | 1.00 | 35.7 | Br38 6%, Br63 6%, Br62 6% |
| down | 443 | 0.05 | 0.05 | 52.6 | Br49 4%, Br48 4%, Br62 3% |

The orbital that holds the hole, or part of it, spans 52.6 atoms and lies near the valence band's edge, so the hole has gone to the band. From this start the defect doesn't localise that carrier, so this isn't counted as a charge state of its own. The carrier is taken as free, which leaves out any weaker binding.

##### Charge 0

VASP printed this energy after each step of the relaxation, in eV, and then these last iterations.

```
   1 F= -.26031271E+04 E0= -.26031271E+04  d E =-.467363E-32  mag=    -0.0003
   1 F= -.26050749E+04 E0= -.26050749E+04  d E =-.959151E-38  mag=     0.0000
   1 F= -.26052705E+04 E0= -.26052705E+04  d E =-.240387E-53  mag=     0.0000
   1 F= -.26053174E+04 E0= -.26053174E+04  d E =-.754500E-52  mag=    -0.0000
   1 F= -.26053228E+04 E0= -.26053228E+04  d E =-.298482E-33  mag=    -0.0000

       N       E                     dE             d eps       ncg     rms          rms(c)
...
DAV:   9    -0.260532471549E+04    0.13182E-02   -0.19287E-02  2168   0.213E-01    0.262E-01
DAV:  10    -0.260532424528E+04    0.47021E-03   -0.42216E-03  1960   0.923E-02    0.205E-01
DAV:  11    -0.260532335195E+04    0.89334E-03   -0.18595E-03  1904   0.103E-01    0.112E-01
DAV:  12    -0.260532275139E+04    0.60055E-03   -0.27491E-03  1904   0.148E-01    0.103E-01
DAV:  13    -0.260532287213E+04   -0.12074E-03   -0.24590E-03  1784   0.784E-02    0.814E-02
DAV:  14    -0.260532284303E+04    0.29106E-04   -0.22123E-04   968   0.423E-02
   1 F= -.26053228E+04 E0= -.26053228E+04  d E =-.298482E-33  mag=    -0.0000

  free  energy   TOTEN  =     -2605.32284303 eV
  energy  without entropy=    -2605.32284303  energy(sigma->0) =    -2605.32284303
```

It has 2 holes more than the nominal charges would give. It started from PET-MAD's structure, with the bonds round one or two ions bent to hold the extra charge, slightly shaken. In 5 steps F fell by 2.20 eV, E0 ended at −2605.3228 eV, and the largest force ended at 0.038 eV/Å. The cell's moment is 0.00 μB, against 0.00 without the defect. The relaxation and the second sampling of k took 70 min of wall time on 16 CPU cores.

Its atoms are Cl 1 to 8, Sc 9 to 11, Fe 12 to 15, Br 16 to 63 and Tl 64 to 96. These are the relaxed atoms nearest to the defect, and any others that moved far, with the moments that VASP found in their spheres.

| Atom | From the defect (Å) | Offset x, y, z (Å) | Moved (Å) | Moment (μB) |
|---|---|---|---|---|
| Tl64 (the defect's) | 0.00 | 0.00 0.00 0.00 | 0.00 | 0.00 |
| Cl4 | 2.62 | 0.64 1.94 1.64 | 0.16 | 0.00 |
| Cl2 | 2.62 | −0.65 −1.94 −1.63 | 0.16 | 0.00 |
| Br52 | 2.75 | 0.86 1.61 −2.07 | 0.08 | 0.00 |
| Br60 | 2.76 | −0.86 −1.61 2.07 | 0.08 | 0.00 |
| Br43 | 2.79 | 2.55 −1.12 0.15 | 0.11 | 0.00 |
| Br45 | 2.79 | −2.56 1.11 −0.14 | 0.11 | 0.00 |
| Tl72 | 4.15 | 3.62 2.01 0.29 | 0.05 | 0.00 |
| Tl70 | 4.15 | −3.62 −2.01 −0.28 | 0.04 | 0.00 |
| Tl75 | 4.16 | −2.13 1.34 3.31 | 0.02 | 0.00 |
| Tl76 | 4.16 | 2.13 −1.34 −3.31 | 0.01 | 0.00 |
| Tl93 | 4.18 | −1.01 4.04 −0.30 | 0.02 | 0.00 |
| Tl95 | 4.18 | 1.01 −4.05 0.30 | 0.02 | 0.00 |
| Tl89 | 4.62 | 2.35 −2.02 3.42 | 0.03 | 0.00 |

VASP's levels round the last filled one were these, in eV.

```
 spin component 1
 k-point     1 :       0.2300    0.2700    0.2500
  band No.  band energies     occupation
    438       0.9648      1.00000
    439       0.9929      1.00000
    440       1.0337      1.00000
    441       1.0461      1.00000
    442       1.0645      1.00000
    443       1.0905      1.00000
    444       2.6468      0.00000
    445       2.6553      0.00000
    446       2.6686      0.00000
    447       2.6935      0.00000
    448       2.6980      0.00000
    449       2.7082      0.00000
 spin component 2
 k-point     1 :       0.2300    0.2700    0.2500
  band No.  band energies     occupation
    438       0.9514      1.00000
    439       0.9960      1.00000
    440       1.0288      1.00000
    441       1.0412      1.00000
    442       1.0684      1.00000
    443       1.0983      1.00000
    444       2.6154      0.00000
    445       2.6645      0.00000
    446       2.6719      0.00000
    447       2.6906      0.00000
    448       2.6971      0.00000
    449       2.7045      0.00000
```

The mean potential at the atoms differs from the perfect cell's so that −0.029 eV is added to each, and the perfect cell's highest filled level, 1.054 eV, is taken away. The shares are from VASP's projections on the atoms.

| Spin | Band | Level (eV) | Filling | Atoms spanned | Largest shares |
|---|---|---|---|---|---|
| up | 443 | 0.01 | 1.00 | 48.4 | Br48 5%, Br49 5%, Br63 4% |
| up | 444 | 1.56 | 0.00 | 7.1 | Tl64 29%, Fe15 13%, Fe13 12% |
| down | 443 | 0.01 | 1.00 | 49.8 | Br48 5%, Br49 5%, Br63 4% |
| down | 444 | 1.53 | 0.00 | 7.6 | Tl64 22%, Fe12 20%, Fe14 17% |

E_defect − E_perfect = −2605.3228 − (−2569.3831) = −35.940 eV.

With the second sampling of k the same atoms gave this.

```
   1 F= -.26053147E+04 E0= -.26053147E+04  d E =-.581126E-52  mag=     0.0000
```

There the difference is −2605.3147 − (−2569.3725) = −35.942 eV. The error bar is √(0.002² + 0.002²), which is rounded to 0.01 eV.

Against the pure elements, with E_F = 0, E_f = −35.940 + (−11.085) − (−52.817) = 5.79 ± 0.01 eV. It becomes 5.79 + (−7.38) − (−1.68) = 0.09 eV when fixed by the rival phases.

##### Charge −1

VASP printed this energy after each step of the relaxation, in eV, and then these last iterations.

```
   1 F= -.26013551E+04 E0= -.26013551E+04  d E =-.214468E-26  mag=    -1.0016
   1 F= -.26032249E+04 E0= -.26032249E+04  d E =-.260322E+04  mag=    -0.9994
   2 F= -.26034450E+04 E0= -.26034450E+04  d E =-.260344E+04  mag=    -1.0001
   3 F= -.26034905E+04 E0= -.26034905E+04  d E =-.260349E+04  mag=    -0.9967
   4 F= -.26034988E+04 E0= -.26034988E+04  d E =-.260350E+04  mag=    -0.9973
   5 F= -.26035021E+04 E0= -.26035021E+04  d E =-.260350E+04  mag=    -0.9995
   6 F= -.26035029E+04 E0= -.26035029E+04  d E =-.260350E+04  mag=    -1.0003
   7 F= -.26035063E+04 E0= -.26035063E+04  d E =-.260351E+04  mag=    -0.9995
   8 F= -.26034962E+04 E0= -.26034962E+04  d E =-.260350E+04  mag=    -0.9984
   9 F= -.26035078E+04 E0= -.26035078E+04  d E =-.260351E+04  mag=    -0.9993
  10 F= -.26035083E+04 E0= -.26035083E+04  d E =-.260351E+04  mag=    -0.9997
  11 F= -.26035099E+04 E0= -.26035099E+04  d E =-.260351E+04  mag=    -0.9997
   1 F= -.26035109E+04 E0= -.26035109E+04  d E =-.756679E-16  mag=    -1.0000
   1 F= -.26032163E+04 E0= -.26032163E+04  d E =-.127153E-33  mag=    -1.0000
   1 F= -.26035091E+04 E0= -.26035091E+04  d E =-.843474E-11  mag=    -1.0006

       N       E                     dE             d eps       ncg     rms          rms(c)
...
DAV:  14    -0.260350843208E+04    0.27533E-02   -0.17079E-02  2464   0.389E-01    0.467E-01
DAV:  15    -0.260350966885E+04   -0.12368E-02   -0.12838E-02  2304   0.251E-01    0.347E-01
DAV:  16    -0.260350910641E+04    0.56244E-03   -0.34131E-03  2048   0.200E-01    0.194E-01
DAV:  17    -0.260350889663E+04    0.20977E-03   -0.36481E-03  1920   0.195E-01    0.123E-01
DAV:  18    -0.260350900404E+04   -0.10740E-03   -0.29623E-03  1960   0.102E-01    0.105E-01
DAV:  19    -0.260350907508E+04   -0.71042E-04   -0.52931E-04  1024   0.651E-02
   1 F= -.26035091E+04 E0= -.26035091E+04  d E =-.843474E-11  mag=    -1.0006

  free  energy   TOTEN  =     -2603.50907508 eV
  energy  without entropy=    -2603.50907508  energy(sigma->0) =    -2603.50907508
```

It has 1 hole more than the nominal charges would give. It started from the perfect crystal's positions, with the bonds round one or two ions bent to hold the extra charge, slightly shaken. In 15 steps F fell by 2.15 eV, E0 ended at −2603.5091 eV, and the largest force ended at 0.073 eV/Å. The cell's moment is −1.00 μB, against 0.00 without the defect. The relaxation and the second sampling of k took 223 min of wall time on 16 CPU cores.

Its atoms are Cl 1 to 8, Sc 9 to 11, Fe 12 to 15, Br 16 to 63 and Tl 64 to 96. These are the relaxed atoms nearest to the defect, and any others that moved far, with the moments that VASP found in their spheres.

| Atom | From the defect (Å) | Offset x, y, z (Å) | Moved (Å) | Moment (μB) |
|---|---|---|---|---|
| Tl64 (the defect's) | 0.00 | 0.00 0.00 0.00 | 0.01 | 0.00 |
| Cl4 | 2.61 | 0.62 1.91 1.66 | 0.15 | 0.00 |
| Cl2 | 2.61 | −0.63 −1.95 −1.62 | 0.15 | 0.00 |
| Br52 | 2.74 | 0.85 1.60 −2.05 | 0.08 | 0.00 |
| Br60 | 2.75 | −0.84 −1.63 2.06 | 0.08 | 0.00 |
| Br43 | 2.80 | 2.57 −1.11 0.14 | 0.11 | 0.00 |
| Br45 | 2.80 | −2.58 1.09 −0.11 | 0.12 | 0.00 |
| Tl72 | 4.15 | 3.61 2.01 0.35 | 0.10 | 0.00 |
| Tl93 | 4.15 | −1.03 4.02 −0.29 | 0.03 | 0.00 |
| Tl76 | 4.16 | 2.14 −1.34 −3.31 | 0.02 | 0.00 |
| Tl70 | 4.16 | −3.63 −2.03 −0.26 | 0.03 | 0.00 |
| Tl95 | 4.18 | 1.00 −4.05 0.33 | 0.03 | 0.00 |
| Tl75 | 4.19 | −2.18 1.20 3.37 | 0.14 | 0.00 |
| Tl89 | 4.62 | 2.36 −2.00 3.43 | 0.05 | 0.00 |

VASP's levels round the last filled one were these, in eV.

```
 spin component 1
 k-point     1 :       0.2300    0.2700    0.2500
  band No.  band energies     occupation
    438       0.9876      1.00000
    439       1.0187      1.00000
    440       1.0659      1.00000
    441       1.0751      1.00000
    442       1.0878      1.00000
    443       1.1152      1.00000
    444       2.6442      0.00000
    445       2.6593      0.00000
    446       2.6718      0.00000
    447       2.6842      0.00000
    448       2.7008      0.00000
    449       2.7111      0.00000
 spin component 2
 k-point     1 :       0.2300    0.2700    0.2500
  band No.  band energies     occupation
    439       0.9879      1.00000
    440       1.0213      1.00000
    441       1.0660      1.00000
    442       1.0784      1.00000
    443       1.1014      1.00000
    444       1.4645      1.00000
    445       2.6184      0.00000
    446       2.6442      0.00000
    447       2.6705      0.00000
    448       2.6963      0.00000
    449       2.7527      0.00000
    450       2.8335      0.00000
```

The mean potential at the atoms differs from the perfect cell's so that −0.064 eV is added to each, and the perfect cell's highest filled level, 1.054 eV, is taken away. The shares are from VASP's projections on the atoms.

| Spin | Band | Level (eV) | Filling | Atoms spanned | Largest shares |
|---|---|---|---|---|---|
| up | 443 | 0.00 | 1.00 | 47.2 | Br39 5%, Br62 5%, Br48 4% |
| up | 444 | 1.53 | 0.00 | 6.8 | Tl64 31%, Fe13 11%, Fe15 10% |
| down | 444 | 0.35 | 1.00 | 1.7 | Fe14 77%, Br40 4%, Br22 4% |
| down | 445 | 1.50 | 0.00 | 3.7 | Fe12 48%, Tl64 16%, Br60 4% |

VASP's potentials at the atoms were these, in eV.

```
       1 -96.3114       2 -96.4060       3 -96.3448       4 -96.3872       5 -96.3470
       6 -96.3055       7 -96.3309       8 -96.3205       9 -53.9789      10 -53.9622
      11 -53.9716      12 -55.4372      13 -55.4076      14 -52.5823      15 -55.3916
      16 -67.8992      17 -67.7582      18 -68.0627      19 -68.0622      20 -68.0563
      21 -68.0716      22 -67.4629      23 -67.7257      24 -67.2096      25 -67.1807
      26 -67.8184      27 -67.5931      28 -67.7801      29 -67.8195      30 -68.0497
      31 -68.0886      32 -68.0992      33 -67.7543      34 -67.8439      35 -67.8648
      36 -67.7489      37 -67.8549      38 -67.2139      39 -67.1829      40 -67.4515
      41 -67.7515      42 -68.0857      43 -68.1832      44 -68.0827      45 -68.1569
      46 -67.8935      47 -67.7443      48 -67.1736      49 -67.2050      50 -67.8421
      51 -67.8650      52 -68.0160      53 -67.8589      54 -68.0990      55 -67.7629
      56 -68.0512      57 -68.0873      58 -67.8184      59 -67.5924      60 -68.0196
      61 -67.8259      62 -67.1877      63 -67.2120      64 -93.6239      65 -92.5877
      66 -92.5528      67 -92.3541      68 -92.4561      69 -92.4383      70 -92.5362
      71 -92.5220      72 -92.5365      73 -92.5303      74 -92.5348      75 -92.4410
      76 -92.4622      77 -92.5429      78 -92.4500      79 -92.5465      80 -92.4331
      81 -92.5380      82 -92.5520      83 -92.4604      84 -92.3509      85 -92.5247
      86 -92.5397      87 -92.4399      88 -92.5412      89 -92.5984      90 -92.5670
      91 -92.4436      92 -92.4247      93 -92.5403      94 -92.4321      95 -92.5398
      96 -92.4461
```

Fe14, 9.0 Å away, lies 2.8 V from the far atoms' median, and its moment has gone from 4.04 to 3.68 μB, so it holds a carrier. So the alignment leaves out Br27, Br33, Fe14 and Br59.

The point-charge model gives +0.088 eV for the images. Beyond 7.62 Å the 32 remaining far atoms' potentials differ from the model's by −0.057 V, with a scatter of 0.032 V. So E_corr = 0.088 − (−1)(−0.057) = +0.030 eV.

E_defect − E_perfect = −2603.5091 − (−2569.3831) = −34.126 eV.

With the second sampling of k the same atoms gave this.

```
   1 F= -.26034986E+04 E0= -.26034986E+04  d E =-.502577E-44  mag=    -0.9985
```

There the difference is −2603.4986 − (−2569.3725) = −34.126 eV. The error bar is √(0.000² + 0.032² + 0.003²), which is rounded to 0.03 eV.

Against the pure elements, with E_F = 0, E_f = −34.126 + (0.030) + (−11.085) − (−52.817) + (−1)(1.117) = 6.52 ± 0.03 eV. It becomes 6.52 + (−7.38) − (−1.68) = 0.82 eV when fixed by the rival phases.

##### Its transition levels

Its lowest states cross where E_F = (6.52 − (5.79))/1 = 0.73 eV, from 0 to −1. This leaves out charge −2, for which no run reached a usable energy, and which could add a level or replace one.

#### The Tl-on-Fe antisite, on site Fe2

##### Charge +1

VASP printed this energy after each step of the relaxation, in eV, and then these last iterations.

```
   1 F= -.26050996E+04 E0= -.26050974E+04  d E =-.438153E-02  mag=     4.0004
   1 F= -.26089802E+04 E0= -.26089796E+04  d E =-.260898E+04  mag=     4.0282
   2 F= -.26096488E+04 E0= -.26096476E+04  d E =-.260965E+04  mag=     4.0590
   3 F= -.26098017E+04 E0= -.26098002E+04  d E =-.260980E+04  mag=     4.0943
   4 F= -.26098280E+04 E0= -.26098261E+04  d E =-.260983E+04  mag=     4.1229
   5 F= -.26098350E+04 E0= -.26098330E+04  d E =-.260983E+04  mag=     4.1264
   6 F= -.26098315E+04 E0= -.26098293E+04  d E =-.260983E+04  mag=     4.1646
   7 F= -.26098390E+04 E0= -.26098369E+04  d E =-.260984E+04  mag=     4.1535
   8 F= -.26098376E+04 E0= -.26098355E+04  d E =-.260984E+04  mag=     4.1410
   9 F= -.26098385E+04 E0= -.26098364E+04  d E =-.260984E+04  mag=     4.1491
  10 F= -.26098379E+04 E0= -.26098357E+04  d E =-.260984E+04  mag=     4.1663
  11 F= -.26098405E+04 E0= -.26098383E+04  d E =-.260984E+04  mag=     4.1598
  12 F= -.26097970E+04 E0= -.26097951E+04  d E =-.260980E+04  mag=     4.1362
   1 F= -.26098405E+04 E0= -.26098384E+04  d E =-.424244E-02  mag=     4.1498

       N       E                     dE             d eps       ncg     rms          rms(c)
...
DAV:  12    -0.260983923057E+04    0.48097E-02   -0.28986E-02  2336   0.385E-01    0.290E-01
DAV:  13    -0.260984195538E+04   -0.27248E-02   -0.30500E-02  2160   0.218E-01    0.337E-01
DAV:  14    -0.260984148226E+04    0.47312E-03   -0.16351E-03  1728   0.809E-02    0.302E-01
DAV:  15    -0.260984101162E+04    0.47064E-03   -0.10624E-03  1592   0.744E-02    0.242E-01
DAV:  16    -0.260984046680E+04    0.54482E-03   -0.24947E-03  1864   0.108E-01    0.156E-01
DAV:  17    -0.260984049248E+04   -0.25684E-04   -0.12614E-03  1440   0.674E-02
   1 F= -.26098405E+04 E0= -.26098384E+04  d E =-.424244E-02  mag=     4.1498

  free  energy   TOTEN  =     -2609.84049248 eV
  energy  without entropy=    -2609.83625004  energy(sigma->0) =    -2609.83837126
```

It started from the perfect crystal's positions, with the bonds round one or two ions bent to hold the extra charge, slightly shaken. In 14 steps F fell by 4.74 eV, E0 ended at −2609.8384 eV, and the largest force ended at 0.036 eV/Å. The cell's moment is 4.16 μB, against 0.00 without the defect. The relaxation and the second sampling of k took 80 min of wall time on 16 CPU cores.

Its atoms are Cl 1 to 8, Sc 9 to 12, Fe 13 to 15, Br 16 to 63 and Tl 64 to 96. These are the relaxed atoms nearest to the defect, and any others that moved far, with the moments that VASP found in their spheres.

| Atom | From the defect (Å) | Offset x, y, z (Å) | Moved (Å) | Moment (μB) |
|---|---|---|---|---|
| Tl64 (the defect's) | 0.00 | 0.00 0.00 0.00 | 0.01 | 0.00 |
| Br50 | 2.71 | 0.65 −1.91 −1.80 | 0.20 | −0.01 |
| Br34 | 2.71 | −0.64 1.91 1.81 | 0.20 | −0.01 |
| Br29 | 2.78 | −0.85 1.71 −2.03 | 0.22 | 0.00 |
| Br61 | 2.79 | 0.86 −1.70 2.03 | 0.22 | 0.00 |
| Br54 | 2.83 | −2.62 −1.08 0.06 | 0.23 | −0.01 |
| Br32 | 2.84 | 2.63 1.08 −0.05 | 0.23 | −0.01 |
| Tl78 | 4.16 | 1.02 4.03 −0.32 | 0.04 | 0.00 |
| Tl96 | 4.16 | −1.01 −4.03 0.32 | 0.05 | 0.00 |
| Tl75 | 4.21 | −2.18 −1.08 −3.43 | 0.04 | 0.00 |
| Tl92 | 4.21 | 2.19 1.07 3.43 | 0.04 | 0.00 |
| Tl85 | 4.22 | 3.67 −2.05 −0.34 | 0.04 | −0.01 |
| Tl71 | 4.22 | −3.67 2.06 0.36 | 0.06 | −0.01 |
| Tl82 | 4.41 | −2.33 −1.66 3.36 | 0.04 | 0.00 |

VASP's levels round the last filled one were these, in eV.

```
 spin component 1
 k-point     1 :       0.2300    0.2700    0.2500
  band No.  band energies     occupation
    441       0.9278      1.00000
    442       0.9480      1.00000
    443       0.9775      1.00000
    444       1.0254      1.00000
    445       1.0506      0.99999
    446       1.0707      0.99785
    447       1.1309      0.07960
    448       2.6459      0.00000
    449       2.6636      0.00000
    450       2.6689      0.00000
    451       2.6994      0.00000
    452       2.7731      0.00000
 spin component 2
 k-point     1 :       0.2300    0.2700    0.2500
  band No.  band energies     occupation
    437       0.9242      1.00000
    438       0.9611      1.00000
    439       1.0016      1.00000
    440       1.0363      1.00000
    441       1.0441      1.00000
    442       1.0909      0.92256
    443       2.6019      0.00000
    444       2.6499      0.00000
    445       2.6719      0.00000
    446       2.6884      0.00000
    447       2.6972      0.00000
    448       2.7069      0.00000
```

The mean potential at the atoms differs from the perfect cell's so that −0.031 eV is added to each, and the perfect cell's highest filled level, 1.054 eV, is taken away. The shares are from VASP's projections on the atoms.

| Spin | Band | Level (eV) | Filling | Atoms spanned | Largest shares |
|---|---|---|---|---|---|
| up | 446 | −0.01 | 1.00 | 33.9 | Br49 8%, Br24 8%, Tl91 5% |
| up | 447 | 0.05 | 0.08 | 49.9 | Tl69 4%, Tl87 4%, Br48 4% |
| down | 442 | 0.01 | 0.92 | 54.6 | Br24 4%, Br49 4%, Br38 3% |
| down | 443 | 1.52 | 0.00 | 7.5 | Tl64 24%, Fe14 18%, Fe13 16% |

The orbital that holds the hole, or part of it, spans 49.9 atoms and lies near the valence band's edge, so the hole has gone to the band. From this start the defect doesn't localise that carrier, so this isn't counted as a charge state of its own. The carrier is taken as free, which leaves out any weaker binding.

##### Charge 0

VASP printed this energy after each step of the relaxation, in eV, and then these last iterations.

```
   1 F= -.26074490E+04 E0= -.26074490E+04  d E =-.420644E-39  mag=     5.0000
   1 F= -.26086153E+04 E0= -.26086153E+04  d E =-.260862E+04  mag=     4.9971
   2 F= -.26086919E+04 E0= -.26086919E+04  d E =-.260869E+04  mag=     4.9969
   3 F= -.26087109E+04 E0= -.26087109E+04  d E =-.260871E+04  mag=     5.0001
   4 F= -.26087154E+04 E0= -.26087154E+04  d E =-.260872E+04  mag=     4.9987
   5 F= -.26087143E+04 E0= -.26087143E+04  d E =-.260871E+04  mag=     4.9998
   6 F= -.26087147E+04 E0= -.26087147E+04  d E =-.260871E+04  mag=     5.0025
   7 F= -.26087144E+04 E0= -.26087144E+04  d E =-.260871E+04  mag=     5.0009
   8 F= -.26087171E+04 E0= -.26087171E+04  d E =-.260872E+04  mag=     4.9998
   9 F= -.26087137E+04 E0= -.26087137E+04  d E =-.260871E+04  mag=     4.9992
  10 F= -.26087167E+04 E0= -.26087167E+04  d E =-.260872E+04  mag=     4.9994
  11 F= -.26086824E+04 E0= -.26086824E+04  d E =-.260868E+04  mag=     5.0005
  12 F= -.26087182E+04 E0= -.26087182E+04  d E =-.260872E+04  mag=     5.0004
   1 F= -.26087184E+04 E0= -.26087184E+04  d E =-.473796E-12  mag=     5.0000

       N       E                     dE             d eps       ncg     rms          rms(c)
...
DAV:   4    -0.260871635570E+04    0.37850E-01   -0.24897E-01  2208   0.102E+00    0.534E-01
DAV:   5    -0.260872081077E+04   -0.44551E-02   -0.53851E-02  2488   0.353E-01    0.620E-01
DAV:   6    -0.260872054600E+04    0.26476E-03   -0.38932E-03  2032   0.144E-01    0.440E-01
DAV:   7    -0.260871865651E+04    0.18895E-02   -0.53646E-03  2208   0.233E-01    0.161E-01
DAV:   8    -0.260871852663E+04    0.12988E-03   -0.28677E-03  1752   0.120E-01    0.987E-02
DAV:   9    -0.260871844826E+04    0.78367E-04   -0.59705E-04  1216   0.582E-02
   1 F= -.26087184E+04 E0= -.26087184E+04  d E =-.473796E-12  mag=     5.0000

  free  energy   TOTEN  =     -2608.71844826 eV
  energy  without entropy=    -2608.71844826  energy(sigma->0) =    -2608.71844826
```

It has 2 holes more than the nominal charges would give. It started from PET-MAD's structure, with the bonds round one or two ions bent to hold the extra charge, slightly shaken. In 14 steps F fell by 1.27 eV, E0 ended at −2608.7184 eV, and the largest force ended at 0.031 eV/Å. The cell's moment is 5.00 μB, against 0.00 without the defect. The relaxation and the second sampling of k took 59 min of wall time on 16 CPU cores.

Its atoms are Cl 1 to 8, Sc 9 to 12, Fe 13 to 15, Br 16 to 63 and Tl 64 to 96. These are the relaxed atoms nearest to the defect, and any others that moved far, with the moments that VASP found in their spheres.

| Atom | From the defect (Å) | Offset x, y, z (Å) | Moved (Å) | Moment (μB) |
|---|---|---|---|---|
| Tl64 (the defect's) | 0.00 | 0.00 0.00 0.00 | 0.00 | 0.00 |
| Br34 | 2.71 | −0.67 1.91 1.80 | 0.20 | 0.00 |
| Br50 | 2.71 | 0.67 −1.91 −1.80 | 0.20 | 0.00 |
| Br29 | 2.78 | −0.85 1.70 −2.04 | 0.22 | 0.00 |
| Br61 | 2.79 | 0.85 −1.70 2.03 | 0.22 | 0.00 |
| Br32 | 2.82 | 2.60 1.10 −0.05 | 0.21 | 0.00 |
| Br54 | 2.82 | −2.60 −1.10 0.05 | 0.21 | 0.00 |
| Tl78 | 4.18 | 1.01 4.04 −0.34 | 0.06 | 0.01 |
| Tl96 | 4.18 | −1.01 −4.05 0.34 | 0.06 | 0.01 |
| Tl75 | 4.20 | −2.19 −1.09 −3.41 | 0.05 | 0.00 |
| Tl92 | 4.20 | 2.19 1.09 3.41 | 0.05 | 0.00 |
| Tl71 | 4.22 | −3.69 2.03 0.33 | 0.03 | 0.00 |
| Tl85 | 4.22 | 3.69 −2.03 −0.33 | 0.03 | 0.00 |
| Tl74 | 4.41 | 2.34 1.65 −3.35 | 0.03 | 0.00 |

VASP's levels round the last filled one were these, in eV.

```
 spin component 1
 k-point     1 :       0.2300    0.2700    0.2500
  band No.  band energies     occupation
    442       0.9686      1.00000
    443       0.9908      1.00000
    444       1.0392      1.00000
    445       1.0620      1.00000
    446       1.0775      1.00000
    447       1.1117      1.00000
    448       2.6646      0.00000
    449       2.6851      0.00000
    450       2.6981      0.00000
    451       2.7194      0.00000
    452       2.7940      0.00000
    453       2.8670      0.00000
 spin component 2
 k-point     1 :       0.2300    0.2700    0.2500
  band No.  band energies     occupation
    437       0.9552      1.00000
    438       0.9960      1.00000
    439       1.0349      1.00000
    440       1.0640      1.00000
    441       1.0762      1.00000
    442       1.1100      1.00000
    443       2.6279      0.00000
    444       2.6712      0.00000
    445       2.6915      0.00000
    446       2.7105      0.00000
    447       2.7181      0.00000
    448       2.7267      0.00000
```

The mean potential at the atoms differs from the perfect cell's so that −0.048 eV is added to each, and the perfect cell's highest filled level, 1.054 eV, is taken away. The shares are from VASP's projections on the atoms.

| Spin | Band | Level (eV) | Filling | Atoms spanned | Largest shares |
|---|---|---|---|---|---|
| up | 447 | 0.01 | 1.00 | 50.3 | Br38 4%, Br63 4%, Tl69 4% |
| up | 448 | 1.56 | 0.00 | 2.6 | Fe15 60%, Tl64 9%, Br56 5% |
| down | 442 | 0.01 | 1.00 | 52 | Br38 4%, Br63 4%, Br25 4% |
| down | 443 | 1.53 | 0.00 | 7.6 | Tl64 23%, Fe13 18%, Fe14 18% |

E_defect − E_perfect = −2608.7184 − (−2569.3831) = −39.335 eV.

With the second sampling of k the same atoms gave this.

```
   1 F= -.26087106E+04 E0= -.26087106E+04  d E =-.903212E-23  mag=     5.0000
```

There the difference is −2608.7106 − (−2569.3725) = −39.338 eV. The error bar is √(0.003² + 0.002²), which is rounded to 0.01 eV.

Against the pure elements, with E_F = 0, E_f = −39.335 − (−52.817) + (−12.375) = 1.11 ± 0.01 eV. It becomes 1.11 − (−1.68) + (−2.89) = −0.10 eV when fixed by the rival phases.

Another start, started with one Tl oxidised by two, ended at nearly the same energy, in 128 min of wall time on 16 CPU cores.

```
1 F= -.26087181E+04 E0= -.26087181E+04  d E =-.338058E-12  mag=    15.0000
```

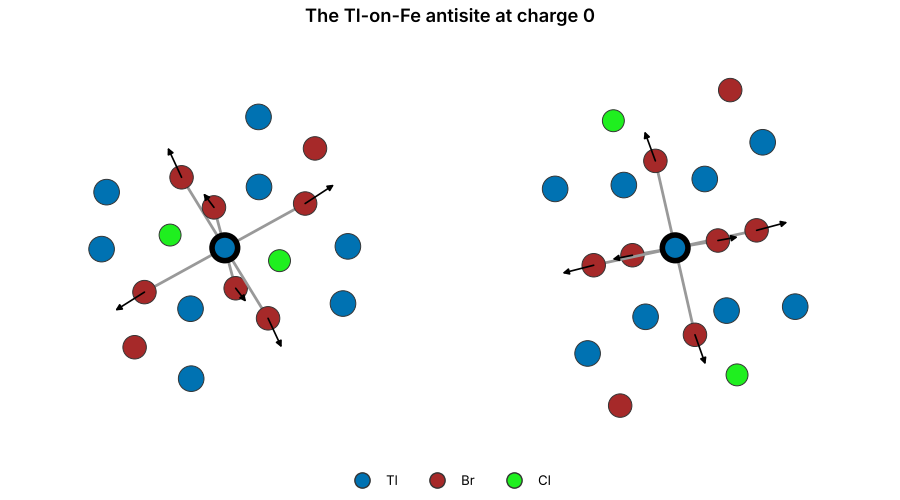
The relaxed atoms within 5.5 Å of the Tl-on-Fe antisite at charge 0, in two views. The defect's own atom has a thick black ring. An arrow starts at an atom's new place and shows the move that brought it there, 5 times enlarged, where that is over 0.1 Å.

##### Charge −2

VASP printed this energy after each step of the relaxation, in eV, and then these last iterations.

```
   1 F= -.26032622E+04 E0= -.26032622E+04  d E =-.363144E-23  mag=     5.0000
   1 F= -.26049056E+04 E0= -.26049056E+04  d E =-.260491E+04  mag=     5.0000
   2 F= -.26050111E+04 E0= -.26050111E+04  d E =-.260501E+04  mag=     5.0000
   3 F= -.26050302E+04 E0= -.26050302E+04  d E =-.260503E+04  mag=     5.0000
   4 F= -.26050359E+04 E0= -.26050359E+04  d E =-.260504E+04  mag=     5.0000
   5 F= -.26050365E+04 E0= -.26050365E+04  d E =-.260504E+04  mag=     5.0000
   6 F= -.26050386E+04 E0= -.26050386E+04  d E =-.260504E+04  mag=     5.0000
   7 F= -.26050399E+04 E0= -.26050399E+04  d E =-.260504E+04  mag=     5.0000
   8 F= -.26050412E+04 E0= -.26050412E+04  d E =-.260504E+04  mag=     5.0000
   9 F= -.26050433E+04 E0= -.26050433E+04  d E =-.260504E+04  mag=     5.0000
  10 F= -.26050430E+04 E0= -.26050430E+04  d E =-.260504E+04  mag=     5.0000
  11 F= -.26050432E+04 E0= -.26050432E+04  d E =-.260504E+04  mag=     5.0000
  12 F= -.26050445E+04 E0= -.26050445E+04  d E =-.260504E+04  mag=     5.0000
  13 F= -.26050448E+04 E0= -.26050448E+04  d E =-.260504E+04  mag=     5.0000
  14 F= -.26050455E+04 E0= -.26050455E+04  d E =-.260505E+04  mag=     5.0000
   1 F= -.26050463E+04 E0= -.26050463E+04  d E =-.633642E-13  mag=     5.0000

       N       E                     dE             d eps       ncg     rms          rms(c)
DAV:   1    -0.260504625531E+04   -0.26050E+04   -0.20448E-04   960   0.340E-02    0.244E-02
DAV:   2    -0.260504625922E+04   -0.39040E-05   -0.44716E-05   944   0.260E-02    0.195E-02
DAV:   3    -0.260504626125E+04   -0.20351E-05   -0.20300E-05   944   0.145E-02
   1 F= -.26050463E+04 E0= -.26050463E+04  d E =-.633642E-13  mag=     5.0000

  free  energy   TOTEN  =     -2605.04626125 eV
  energy  without entropy=    -2605.04626125  energy(sigma->0) =    -2605.04626125
```

At this charge every ion could keep its nominal one. It started from the perfect crystal's positions, slightly shaken. In 16 steps F fell by 1.78 eV, E0 ended at −2605.0463 eV, and the largest force ended at 0.026 eV/Å. The cell's moment is 5.00 μB, against 0.00 without the defect. The relaxation and the second sampling of k took 286 min of wall time on 16 CPU cores.

Its atoms are Cl 1 to 8, Sc 9 to 12, Fe 13 to 15, Br 16 to 63 and Tl 64 to 96. These are the relaxed atoms nearest to the defect, and any others that moved far, with the moments that VASP found in their spheres.

| Atom | From the defect (Å) | Offset x, y, z (Å) | Moved (Å) | Moment (μB) |
|---|---|---|---|---|
| Tl64 (the defect's) | 0.00 | 0.00 0.00 0.00 | 0.00 | 0.00 |
| Br34 | 2.71 | −0.63 1.94 1.79 | 0.21 | 0.00 |
| Br50 | 2.71 | 0.63 −1.94 −1.79 | 0.21 | 0.00 |
| Br61 | 2.78 | 0.84 −1.69 2.05 | 0.22 | 0.00 |
| Br29 | 2.78 | −0.84 1.68 −2.05 | 0.22 | 0.00 |
| Br32 | 2.82 | 2.61 1.05 −0.06 | 0.22 | 0.00 |
| Br54 | 2.82 | −2.61 −1.06 0.05 | 0.22 | 0.00 |
| Tl92 | 4.20 | 2.22 1.11 3.39 | 0.09 | 0.00 |
| Tl75 | 4.20 | −2.22 −1.11 −3.39 | 0.09 | 0.00 |
| Tl71 | 4.23 | −3.68 2.06 0.31 | 0.04 | 0.00 |
| Tl85 | 4.23 | 3.68 −2.06 −0.31 | 0.04 | 0.00 |
| Tl78 | 4.24 | 1.12 4.07 −0.32 | 0.14 | 0.00 |
| Tl96 | 4.24 | −1.12 −4.07 0.31 | 0.15 | 0.00 |
| Tl82 | 4.43 | −2.37 −1.72 3.32 | 0.10 | 0.00 |

VASP's levels round the last filled one were these, in eV.

```
 spin component 1
 k-point     1 :       0.2300    0.2700    0.2500
  band No.  band energies     occupation
    443       1.0131      1.00000
    444       1.0707      1.00000
    445       1.0932      1.00000
    446       1.1326      1.00000
    447       1.1746      1.00000
    448       1.4647      1.00000
    449       2.6341      0.00000
    450       4.2104      0.00000
    451       4.2207      0.00000
    452       4.2274      0.00000
    453       4.2481      0.00000
    454       4.2984      0.00000
 spin component 2
 k-point     1 :       0.2300    0.2700    0.2500
  band No.  band energies     occupation
    438       1.0163      1.00000
    439       1.0861      1.00000
    440       1.0949      1.00000
    441       1.1199      1.00000
    442       1.1648      1.00000
    443       1.5011      1.00000
    444       2.6061      0.00000
    445       2.6540      0.00000
    446       2.6849      0.00000
    447       2.7027      0.00000
    448       2.7671      0.00000
    449       2.8412      0.00000
```

The mean potential at the atoms differs from the perfect cell's so that −0.117 eV is added to each, and the perfect cell's highest filled level, 1.054 eV, is taken away. The shares are from VASP's projections on the atoms.

| Spin | Band | Level (eV) | Filling | Atoms spanned | Largest shares |
|---|---|---|---|---|---|
| up | 448 | 0.29 | 1.00 | 1.7 | Fe15 77%, Br37 4%, Br53 4% |
| up | 449 | 1.46 | 0.00 | 5.1 | Tl64 39%, Br34 10%, Br50 10% |
| down | 443 | 0.33 | 1.00 | 1.6 | Fe14 78%, Br27 4%, Br59 4% |
| down | 444 | 1.44 | 0.00 | 6.6 | Tl64 27%, Fe13 23%, Br34 7% |

VASP's potentials at the atoms were these, in eV.

```
       1 -96.3452       2 -96.3454       3 -96.3494       4 -96.3237       5 -96.3405
       6 -96.3243       7 -96.3575       8 -96.3475       9 -53.9823      10 -53.9722
      11 -53.9803      12 -53.9710      13 -55.4186      14 -52.5900      15 -52.5617
      16 -67.9067      17 -67.7885      18 -68.1103      19 -68.1045      20 -68.0828
      21 -68.0852      22 -67.5151      23 -67.7744      24 -67.1836      25 -67.1909
      26 -67.5705      27 -67.4486      28 -67.7673      29 -67.9163      30 -67.7077
      31 -68.0400      32 -68.1080      33 -67.7650      34 -67.9971      35 -67.8525
      36 -67.7456      37 -67.4484      38 -67.2306      39 -67.1760      40 -67.5179
      41 -67.7706      42 -68.0820      43 -68.0875      44 -68.1153      45 -68.0994
      46 -67.9032      47 -67.7877      48 -67.1963      49 -67.1781      50 -67.9981
      51 -67.8527      52 -67.7468      53 -67.4480      54 -68.1100      55 -67.7673
      56 -67.7049      57 -68.0406      58 -67.5684      59 -67.4520      60 -67.7642
      61 -67.9165      62 -67.1726      63 -67.2345      64 -93.6118      65 -92.5806
      66 -92.5433      67 -92.3671      68 -92.4966      69 -92.3412      70 -92.5742
      71 -92.4505      72 -92.5791      73 -92.5218      74 -92.5918      75 -92.4900
      76 -92.3669      77 -92.5851      78 -92.4529      79 -92.5786      80 -92.3740
      81 -92.5216      82 -92.5941      83 -92.4949      84 -92.3688      85 -92.4523
      86 -92.5852      87 -92.3408      88 -92.5699      89 -92.5801      90 -92.5417
      91 -92.3685      92 -92.4910      93 -92.5741      94 -92.3726      95 -92.5874
      96 -92.4551
```

Fe15, 9.3 Å away, lies 2.9 V from the far atoms' median, and its moment has gone from −4.04 to −3.68 μB, so it holds a carrier. So the alignment leaves out Br26, Br37, Fe15, Br53 and Br58. Fe14, 7.6 Å away, lies 2.8 V from the far atoms' median, and its moment has gone from 4.04 to 3.68 μB, so it holds a carrier. So the alignment leaves out Fe14.

The point-charge model gives +0.350 eV for the images. Beyond 7.62 Å the 30 remaining far atoms' potentials differ from the model's by −0.087 V, with a scatter of 0.041 V. So E_corr = 0.350 − (−2)(−0.087) = +0.176 eV.

E_defect − E_perfect = −2605.0463 − (−2569.3831) = −35.663 eV.

With the second sampling of k the same atoms gave this.

```
   1 F= -.26050319E+04 E0= -.26050319E+04  d E =-.143701E-16  mag=     5.0000
```

There the difference is −2605.0319 − (−2569.3725) = −35.659 eV. The error bar is √(0.004² + 0.083² + 0.001²), which is rounded to 0.09 eV.

Against the pure elements, with E_F = 0, E_f = −35.663 + (0.176) − (−52.817) + (−12.375) + (−2)(1.117) = 2.72 ± 0.09 eV. It becomes 2.72 − (−1.68) + (−2.89) = 1.51 eV when fixed by the rival phases.

##### Its transition levels

Its lowest states cross where E_F = (2.72 − (1.11))/2 = 0.81 eV, from 0 to −2. This leaves out charge −1, for which no run reached a usable energy, and which could add a level or replace one.

#### The Fe vacancy, on site Fe2

##### Charge +1

VASP printed this energy after each step of the relaxation, in eV, and then these last iterations.

```
   1 F= -.25512970E+04 E0= -.25512960E+04  d E =-.193518E-02  mag=     7.0405
   1 F= -.25523484E+04 E0= -.25523483E+04  d E =-.255235E+04  mag=     7.1228
   2 F= -.25526781E+04 E0= -.25526773E+04  d E =-.255268E+04  mag=     6.9993
   3 F= -.25527491E+04 E0= -.25527486E+04  d E =-.255275E+04  mag=     7.0007
   4 F= -.25527739E+04 E0= -.25527736E+04  d E =-.255277E+04  mag=     7.0014
   5 F= -.25527890E+04 E0= -.25527889E+04  d E =-.255279E+04  mag=     7.0015
   6 F= -.25526855E+04 E0= -.25526855E+04  d E =-.255269E+04  mag=     7.0001
   7 F= -.25527939E+04 E0= -.25527938E+04  d E =-.255279E+04  mag=     7.0004
   8 F= -.25527966E+04 E0= -.25527965E+04  d E =-.255280E+04  mag=     7.0008
   9 F= -.25527955E+04 E0= -.25527955E+04  d E =-.255280E+04  mag=     6.9992
  10 F= -.25528001E+04 E0= -.25528000E+04  d E =-.255280E+04  mag=     7.0002
  11 F= -.25528003E+04 E0= -.25528002E+04  d E =-.255280E+04  mag=     7.0005
  12 F= -.25528012E+04 E0= -.25528011E+04  d E =-.255280E+04  mag=     6.9999
  13 F= -.25528005E+04 E0= -.25528004E+04  d E =-.255280E+04  mag=     6.9995
  14 F= -.25528011E+04 E0= -.25528011E+04  d E =-.255280E+04  mag=     7.0004
  15 F= -.25528013E+04 E0= -.25528013E+04  d E =-.255280E+04  mag=     6.9999
   1 F= -.25528040E+04 E0= -.25528040E+04  d E =-.320999E-04  mag=     7.0000
   1 F= -.25528028E+04 E0= -.25528028E+04  d E =-.156718E-04  mag=     7.0003

       N       E                     dE             d eps       ncg     rms          rms(c)
...
DAV:  13    -0.255280419055E+04   -0.26652E-02   -0.28880E-02  1832   0.209E-01    0.303E-01
DAV:  14    -0.255280392591E+04    0.26464E-03   -0.20778E-03  1768   0.999E-02    0.307E-01
DAV:  15    -0.255280354453E+04    0.38138E-03   -0.35500E-04  1080   0.526E-02    0.265E-01
DAV:  16    -0.255280252861E+04    0.10159E-02   -0.59336E-03  2064   0.170E-01    0.910E-02
DAV:  17    -0.255280283330E+04   -0.30469E-03   -0.32095E-03  1568   0.830E-02    0.101E-01
DAV:  18    -0.255280277868E+04    0.54620E-04   -0.15167E-04  1040   0.400E-02
   1 F= -.25528028E+04 E0= -.25528028E+04  d E =-.156718E-04  mag=     7.0003

  free  energy   TOTEN  =     -2552.80277868 eV
  energy  without entropy=    -2552.80276301  energy(sigma->0) =    -2552.80277084
```

It has 4 holes more than the nominal charges would give. It started from the perfect crystal's positions, with the bonds round one or two ions bent to hold the extra charge, slightly shaken. In 18 steps F fell by 1.51 eV, E0 ended at −2552.8028 eV, and the largest force ended at 0.089 eV/Å. The cell's moment is 7.00 μB, against 0.00 without the defect. The relaxation and the second sampling of k took 60 min of wall time on 16 CPU cores.

Its atoms are Cl 1 to 8, Sc 9 to 12, Fe 13 to 15, Br 16 to 63 and Tl 64 to 95. These are the relaxed atoms nearest to the defect, and any others that moved far, with the moments that VASP found in their spheres.

| Atom | From the defect (Å) | Offset x, y, z (Å) | Moved (Å) | Moment (μB) |
|---|---|---|---|---|
| Br50 | 2.30 | 0.70 −1.72 −1.36 | 0.34 | 0.36 |
| Br34 | 2.30 | −0.69 1.73 1.35 | 0.34 | 0.34 |
| Br61 | 2.57 | 0.91 −1.80 1.59 | 0.40 | 0.34 |
| Br29 | 2.57 | −0.91 1.79 −1.60 | 0.38 | 0.34 |
| Br54 | 3.11 | −2.90 −1.12 0.01 | 0.51 | −0.06 |
| Br32 | 3.17 | 2.97 1.10 0.00 | 0.58 | 0.08 |
| Tl91 | 3.88 | 2.05 0.96 3.15 | 0.31 | 0.01 |
| Tl74 | 3.89 | −2.06 −0.97 −3.15 | 0.30 | 0.01 |
| Tl95 | 4.14 | −1.13 −3.97 0.24 | 0.16 | 0.01 |
| Tl77 | 4.14 | 1.13 3.97 −0.25 | 0.16 | −0.01 |
| Tl81 | 4.20 | −2.29 −1.52 3.18 | 0.20 | 0.01 |
| Tl73 | 4.21 | 2.29 1.53 −3.19 | 0.19 | 0.00 |
| Tl70 | 4.23 | −3.73 1.98 0.29 | 0.08 | 0.00 |
| Tl84 | 4.27 | 3.74 −2.03 −0.32 | 0.07 | −0.01 |

These pairs are much closer than any of their kind in the perfect crystal: Br–Br at 2.95 Å and Br–Br at 2.95 Å.

VASP's levels round the last filled one were these, in eV.

```
 spin component 1
 k-point     1 :       0.2300    0.2700    0.2500
  band No.  band energies     occupation
    436       0.8174      1.00000
    437       0.8500      1.00000
    438       0.8550      1.00000
    439       0.9271      1.00000
    440       0.9580      1.00000
    441       0.9869      1.00000
    442       1.1178      0.00014
    443       2.5336      0.00000
    444       2.5402      0.00000
    445       2.5820      0.00000
    446       2.6207      0.00000
    447       2.6919      0.00000
 spin component 2
 k-point     1 :       0.2300    0.2700    0.2500
  band No.  band energies     occupation
    429       0.8106      1.00000
    430       0.8532      1.00000
    431       0.8728      1.00000
    432       0.9291      1.00000
    433       0.9837      1.00000
    434       1.0152      0.99986
    435       1.1384      0.00000
    436       1.6741      0.00000
    437       1.7184      0.00000
    438       2.4838      0.00000
    439       2.5196      0.00000
    440       2.5347      0.00000
```

The mean potential at the atoms differs from the perfect cell's so that +0.094 eV is added to each, and the perfect cell's highest filled level, 1.054 eV, is taken away. The shares are from VASP's projections on the atoms.

| Spin | Band | Level (eV) | Filling | Atoms spanned | Largest shares |
|---|---|---|---|---|---|
| up | 441 | 0.03 | 1.00 | 41.5 | Tl70 6%, Br24 5%, Br54 5% |
| up | 442 | 0.16 | 0.00 | 20.5 | Tl68 15%, Br54 10%, Br25 7% |
| down | 434 | 0.06 | 1.00 | 32.7 | Tl84 10%, Br32 5%, Tl70 5% |
| down | 435 | 0.18 | 0.00 | 13.5 | Tl86 20%, Br32 12%, Br48 9% |
| down | 436 | 0.71 | 0.00 | 4.1 | Br34 32%, Br29 31%, Br50 15% |
| down | 437 | 0.76 | 0.00 | 4.5 | Br50 31%, Br61 30%, Br34 14% |

VASP's potentials at the atoms were these, in eV.

```
       1 -96.3504       2 -96.4049       3 -96.3665       4 -96.3747       5 -96.3603
       6 -96.3637       7 -96.3343       8 -96.4160       9 -54.0282      10 -54.0582
      11 -54.0386      12 -54.0567      13 -55.4781      14 -55.5839      15 -55.5554
      16 -67.8913      17 -67.7679      18 -68.0703      19 -68.0979      20 -68.1626
      21 -68.1328      22 -68.1041      23 -67.8371      24 -67.4121      25 -67.5747
      26 -68.0905      27 -68.0258      28 -67.8014      29 -68.1632      30 -68.2970
      31 -68.0954      32 -67.9500      33 -68.2873      34 -68.1961      35 -67.9356
      36 -67.8235      37 -68.0091      38 -67.3430      39 -67.3866      40 -68.0856
      41 -67.8301      42 -68.1410      43 -68.1168      44 -68.0686      45 -68.1010
      46 -67.9049      47 -67.7944      48 -67.7080      49 -67.3988      50 -68.2013
      51 -67.9258      52 -67.8133      53 -68.0021      54 -67.8373      55 -68.3416
      56 -68.3059      57 -68.1164      58 -68.1482      59 -68.0166      60 -67.8164
      61 -68.1549      62 -67.3561      63 -67.3485      64 -92.5779      65 -92.6951
      66 -92.5267      67 -92.4592      68 -92.7740      69 -92.6817      70 -92.4370
      71 -92.5713      72 -92.7054      73 -92.6638      74 -92.5650      75 -92.5941
      76 -92.5815      77 -92.5778      78 -92.6225      79 -92.6204      80 -92.6884
      81 -92.6352      82 -92.4651      83 -92.5158      84 -92.4225      85 -92.5665
      86 -92.9711      87 -92.6310      88 -92.5839      89 -92.6687      90 -92.5696
      91 -92.5829      92 -92.6401      93 -92.5895      94 -92.5718      95 -92.5931
```

The point-charge model gives +0.088 eV for the images. Beyond 7.62 Å the 36 far atoms' potentials differ from the model's by +0.124 V, with a scatter of 0.054 V. So E_corr = 0.088 − (+1)(0.124) = −0.036 eV.

E_defect − E_perfect = −2552.8028 − (−2569.3831) = 16.580 eV.

With the second sampling of k the same atoms gave this.

```
   1 F= -.25527921E+04 E0= -.25527921E+04  d E =-.473019E-04  mag=     7.0000
```

There the difference is −2552.7921 − (−2569.3725) = 16.580 eV. The error bar is √(0.000² + 0.054² + 0.007²), which is rounded to 0.06 eV.

Against the pure elements, with E_F = 0, E_f = 16.580 + (−0.036) + (−12.375) + (+1)(1.117) = 5.29 ± 0.06 eV. It becomes 5.29 + (−2.89) = 2.40 eV when fixed by the rival phases.

##### Charge 0

VASP printed this energy after each step of the relaxation, in eV, and then these last iterations.

```
   1 F= -.25504853E+04 E0= -.25504824E+04  d E =-.582874E-02  mag=     6.0351
   1 F= -.25515686E+04 E0= -.25515654E+04  d E =-.255157E+04  mag=     2.2917
   2 F= -.25517801E+04 E0= -.25517783E+04  d E =-.255178E+04  mag=     2.1127
   3 F= -.25518748E+04 E0= -.25518728E+04  d E =-.255187E+04  mag=     2.1513
   4 F= -.25519280E+04 E0= -.25519260E+04  d E =-.255193E+04  mag=     2.1598
   5 F= -.25519720E+04 E0= -.25519691E+04  d E =-.255197E+04  mag=     2.2400
   6 F= -.25520767E+04 E0= -.25520722E+04  d E =-.255208E+04  mag=     4.0096
   7 F= -.25520795E+04 E0= -.25520759E+04  d E =-.255208E+04  mag=     3.9943
   8 F= -.25522153E+04 E0= -.25522139E+04  d E =-.255222E+04  mag=     3.9879
   9 F= -.25524100E+04 E0= -.25524100E+04  d E =-.255241E+04  mag=     3.9950
  10 F= -.25523620E+04 E0= -.25523620E+04  d E =-.255236E+04  mag=     4.0033
  11 F= -.25525106E+04 E0= -.25525106E+04  d E =-.255251E+04  mag=     4.0093
  12 F= -.25526458E+04 E0= -.25526458E+04  d E =-.255265E+04  mag=     3.9998
  13 F= -.25526551E+04 E0= -.25526551E+04  d E =-.255266E+04  mag=     3.9881
  14 F= -.25527013E+04 E0= -.25527013E+04  d E =-.255270E+04  mag=     3.9961
  15 F= -.25527157E+04 E0= -.25527157E+04  d E =-.255272E+04  mag=     4.0006
  16 F= -.25527289E+04 E0= -.25527289E+04  d E =-.255273E+04  mag=     3.9939
  17 F= -.25527383E+04 E0= -.25527383E+04  d E =-.255274E+04  mag=     4.0028
  18 F= -.25527465E+04 E0= -.25527465E+04  d E =-.255275E+04  mag=     4.0070
  19 F= -.25527531E+04 E0= -.25527531E+04  d E =-.255275E+04  mag=     3.9947
  20 F= -.25527584E+04 E0= -.25527584E+04  d E =-.255276E+04  mag=     4.0072
  21 F= -.25527618E+04 E0= -.25527618E+04  d E =-.255276E+04  mag=     3.9974
  22 F= -.25527596E+04 E0= -.25527596E+04  d E =-.255276E+04  mag=     4.0019
  23 F= -.25527677E+04 E0= -.25527677E+04  d E =-.255277E+04  mag=     3.9996
  24 F= -.25527674E+04 E0= -.25527674E+04  d E =-.255277E+04  mag=     4.0017
  25 F= -.25527687E+04 E0= -.25527687E+04  d E =-.255277E+04  mag=     3.9993
  26 F= -.25527717E+04 E0= -.25527717E+04  d E =-.255277E+04  mag=     3.9994
  27 F= -.25527601E+04 E0= -.25527601E+04  d E =-.255276E+04  mag=     3.9980
  28 F= -.25527774E+04 E0= -.25527774E+04  d E =-.255278E+04  mag=     4.0016
  29 F= -.25527786E+04 E0= -.25527786E+04  d E =-.255278E+04  mag=     3.9991
   1 F= -.25527801E+04 E0= -.25527801E+04  d E =-.822925E-17  mag=     4.0000
   1 F= -.25527470E+04 E0= -.25527470E+04  d E =-.100862E-12  mag=     6.0039
   1 F= -.25527709E+04 E0= -.25527709E+04  d E =-.408286E-13  mag=     6.0000

       N       E                     dE             d eps       ncg     rms          rms(c)
...
DAV:  12    -0.255277141708E+04    0.38601E-02   -0.36487E-02  2424   0.370E-01    0.384E-01
DAV:  13    -0.255277212271E+04   -0.70563E-03   -0.14814E-02  2008   0.172E-01    0.353E-01
DAV:  14    -0.255277165513E+04    0.46757E-03   -0.15730E-03  1904   0.752E-02    0.284E-01
DAV:  15    -0.255277069127E+04    0.96386E-03   -0.35616E-03  1848   0.170E-01    0.139E-01
DAV:  16    -0.255277101044E+04   -0.31917E-03   -0.45307E-03  1936   0.118E-01    0.140E-01
DAV:  17    -0.255277087247E+04    0.13797E-03   -0.36574E-04  1120   0.548E-02
   1 F= -.25527709E+04 E0= -.25527709E+04  d E =-.408286E-13  mag=     6.0000

  free  energy   TOTEN  =     -2552.77087247 eV
  energy  without entropy=    -2552.77087247  energy(sigma->0) =    -2552.77087247
```

It has 3 holes more than the nominal charges would give. It started from PET-MAD's structure, with the bonds round one or two ions bent to hold the extra charge, slightly shaken. In 33 steps F fell by 2.29 eV, E0 ended at −2552.7709 eV, and the largest force ended at 0.048 eV/Å. The cell's moment is 6.00 μB, against 0.00 without the defect. The relaxation and the second sampling of k took 258 min of wall time on 16 CPU cores.

Its atoms are Cl 1 to 8, Sc 9 to 12, Fe 13 to 15, Br 16 to 63 and Tl 64 to 95. These are the relaxed atoms nearest to the defect, and any others that moved far, with the moments that VASP found in their spheres.

| Atom | From the defect (Å) | Offset x, y, z (Å) | Moved (Å) | Moment (μB) |
|---|---|---|---|---|
| Br32 | 2.68 | 2.47 1.02 −0.20 | 0.17 | 0.08 |
| Br54 | 2.81 | −2.48 −1.29 0.23 | 0.32 | 0.00 |
| Br34 | 2.86 | −0.61 2.25 1.65 | 0.50 | 0.16 |
| Tl95 | 2.92 | −0.31 −2.82 0.68 | 1.43 | 0.00 |
| Br50 | 2.94 | 0.59 −2.32 −1.69 | 0.58 | 0.01 |
| Br29 | 3.09 | −1.10 1.75 −2.29 | 0.57 | 0.06 |
| Br61 | 3.19 | 1.31 −1.64 2.40 | 0.75 | 0.00 |
| Tl77 | 3.54 | 0.71 3.40 −0.66 | 0.79 | 0.21 |
| Tl70 | 3.99 | −3.46 1.98 0.17 | 0.27 | 0.00 |
| Tl74 | 4.10 | −2.19 −1.18 −3.25 | 0.20 | 0.01 |
| Tl91 | 4.11 | 2.16 1.47 3.17 | 0.48 | 0.00 |
| Tl84 | 4.22 | 3.73 −1.95 −0.30 | 0.09 | 0.01 |
| Tl73 | 4.35 | 2.32 1.52 −3.35 | 0.13 | 0.00 |
| Tl81 | 4.51 | −2.46 −1.46 3.48 | 0.26 | 0.00 |
| Br63 | 5.37 | −0.70 −4.79 2.33 | 1.09 | 0.01 |
| Tl92 | 6.91 | −1.08 1.54 −6.65 | 0.37 | 0.00 |
| Tl80 | 8.59 | 6.79 4.11 3.30 | 0.35 | 0.00 |

VASP's levels round the last filled one were these, in eV.

```
 spin component 1
 k-point     1 :       0.2300    0.2700    0.2500
  band No.  band energies     occupation
    436       0.8627      1.00000
    437       0.8853      1.00000
    438       0.9263      1.00000
    439       0.9897      1.00000
    440       1.0310      1.00000
    441       1.2116      1.00000
    442       2.4109      0.00000
    443       2.6005      0.00000
    444       2.6185      0.00000
    445       2.6470      0.00000
    446       2.7090      0.00000
    447       2.7677      0.00000
 spin component 2
 k-point     1 :       0.2300    0.2700    0.2500
  band No.  band energies     occupation
    430       0.8529      1.00000
    431       0.8689      1.00000
    432       0.9076      1.00000
    433       0.9243      1.00000
    434       1.0037      1.00000
    435       1.0614      1.00000
    436       1.5563      0.00000
    437       2.3811      0.00000
    438       2.6160      0.00000
    439       2.6284      0.00000
    440       2.6629      0.00000
    441       2.6999      0.00000
```

The mean potential at the atoms differs from the perfect cell's so that +0.085 eV is added to each, and the perfect cell's highest filled level, 1.054 eV, is taken away. The shares are from VASP's projections on the atoms.

| Spin | Band | Level (eV) | Filling | Atoms spanned | Largest shares |
|---|---|---|---|---|---|
| up | 441 | 0.24 | 1.00 | 9.7 | Tl77 24%, Br34 12%, Br38 12% |
| up | 442 | 1.44 | 0.00 | 4.7 | Tl95 36%, Br63 18%, Br50 17% |
| down | 435 | 0.09 | 1.00 | 20 | Br39 13%, Br59 9%, Tl66 8% |
| down | 436 | 0.59 | 0.00 | 6.3 | Tl77 29%, Br34 18%, Br38 15% |
| down | 437 | 1.41 | 0.00 | 5.8 | Tl95 31%, Br63 17%, Br50 16% |

E_defect − E_perfect = −2552.7709 − (−2569.3831) = 16.612 eV.

With the second sampling of k the same atoms gave this.

```
   1 F= -.25527498E+04 E0= -.25527498E+04  d E =-.533900E-14  mag=     6.0000
```

There the difference is −2552.7498 − (−2569.3725) = 16.623 eV. The error bar is √(0.010² + 0.012²), which is rounded to 0.02 eV.

Against the pure elements, with E_F = 0, E_f = 16.612 + (−12.375) = 4.24 ± 0.02 eV. It becomes 4.24 + (−2.89) = 1.35 eV when fixed by the rival phases.

##### Charge −1, started with one Tl oxidised by two

VASP printed this energy after each step of the relaxation, in eV, and then these last iterations.

```
   1 F= -.25488676E+04 E0= -.25488651E+04  d E =-.502446E-02  mag=     4.7243
   1 F= -.25499949E+04 E0= -.25499939E+04  d E =-.254999E+04  mag=     2.9912
   2 F= -.25505882E+04 E0= -.25505882E+04  d E =-.255059E+04  mag=     3.0078
   3 F= -.25507351E+04 E0= -.25507351E+04  d E =-.255074E+04  mag=     2.9965
   4 F= -.25507906E+04 E0= -.25507906E+04  d E =-.255079E+04  mag=     2.9937
   5 F= -.25508184E+04 E0= -.25508184E+04  d E =-.255082E+04  mag=     3.0111
   6 F= -.25508095E+04 E0= -.25508095E+04  d E =-.255081E+04  mag=     2.9985
   7 F= -.25508348E+04 E0= -.25508348E+04  d E =-.255083E+04  mag=     3.0010
   8 F= -.25508394E+04 E0= -.25508394E+04  d E =-.255084E+04  mag=     3.0004
   9 F= -.25508423E+04 E0= -.25508423E+04  d E =-.255084E+04  mag=     2.9985
  10 F= -.25508453E+04 E0= -.25508453E+04  d E =-.255085E+04  mag=     3.0010
  11 F= -.25508455E+04 E0= -.25508455E+04  d E =-.255085E+04  mag=     3.0016
  12 F= -.25508487E+04 E0= -.25508487E+04  d E =-.255085E+04  mag=     3.0005
  13 F= -.25508448E+04 E0= -.25508448E+04  d E =-.255084E+04  mag=     3.0002
  14 F= -.25508485E+04 E0= -.25508485E+04  d E =-.255085E+04  mag=     3.0010
  15 F= -.25508455E+04 E0= -.25508455E+04  d E =-.255085E+04  mag=     3.0002
  16 F= -.25508513E+04 E0= -.25508513E+04  d E =-.255085E+04  mag=     3.0007
   1 F= -.25508517E+04 E0= -.25508517E+04  d E =-.497696E-21  mag=     3.0000

       N       E                     dE             d eps       ncg     rms          rms(c)
...
DAV:   4    -0.255084945764E+04    0.16798E-01   -0.10802E-01  1928   0.624E-01    0.353E-01
DAV:   5    -0.255085266479E+04   -0.32071E-02   -0.36061E-02  2488   0.311E-01    0.408E-01
DAV:   6    -0.255085253007E+04    0.13472E-03   -0.25663E-03  1944   0.106E-01    0.250E-01
DAV:   7    -0.255085170555E+04    0.82451E-03   -0.27597E-03  1592   0.122E-01    0.149E-01
DAV:   8    -0.255085170808E+04   -0.25266E-05   -0.19801E-03  1808   0.864E-02    0.623E-02
DAV:   9    -0.255085165834E+04    0.49741E-04   -0.21807E-04   968   0.395E-02
   1 F= -.25508517E+04 E0= -.25508517E+04  d E =-.497696E-21  mag=     3.0000

  free  energy   TOTEN  =     -2550.85165834 eV
  energy  without entropy=    -2550.85165834  energy(sigma->0) =    -2550.85165834
```

It has 2 holes more than the nominal charges would give. It started from the atoms of charge −2, with that cation's neighbours drawn in. In 18 steps F fell by 1.98 eV, E0 ended at −2550.8517 eV, and the largest force ended at 0.019 eV/Å. The cell's moment is 3.00 μB, against 0.00 without the defect. The relaxation and the second sampling of k took 93 min of wall time on 16 CPU cores.

Its atoms are Cl 1 to 8, Sc 9 to 12, Fe 13 to 15, Br 16 to 63 and Tl 64 to 95. These are the relaxed atoms nearest to the defect, and any others that moved far, with the moments that VASP found in their spheres.

| Atom | From the defect (Å) | Offset x, y, z (Å) | Moved (Å) | Moment (μB) |
|---|---|---|---|---|
| Br34 | 2.34 | −0.67 1.77 1.37 | 0.29 | −0.34 |
| Br29 | 2.51 | −0.88 1.70 −1.62 | 0.35 | −0.32 |
| Br54 | 2.87 | −2.60 −1.20 0.09 | 0.26 | −0.07 |
| Br50 | 2.91 | 0.55 −2.31 −1.68 | 0.54 | −0.15 |
| Br32 | 2.94 | 2.73 1.10 −0.10 | 0.34 | −0.01 |
| Br61 | 3.16 | 1.05 −1.91 2.29 | 0.61 | −0.06 |
| Tl95 | 3.64 | −0.73 −3.51 0.60 | 0.69 | −0.21 |
| Tl91 | 3.83 | 2.06 1.05 3.05 | 0.35 | −0.02 |
| Tl74 | 3.92 | −2.07 −1.05 −3.16 | 0.30 | −0.01 |
| Tl84 | 3.98 | 3.45 −1.97 −0.20 | 0.27 | 0.00 |
| Tl77 | 4.17 | 1.15 3.99 −0.30 | 0.16 | 0.01 |
| Tl70 | 4.17 | −3.70 1.90 0.25 | 0.11 | −0.01 |
| Tl73 | 4.20 | 2.24 1.56 −3.19 | 0.20 | 0.00 |
| Tl81 | 4.25 | −2.28 −1.46 3.27 | 0.21 | 0.00 |
| Br55 | 7.16 | −2.15 −6.83 0.03 | 0.31 | 0.07 |

These pairs are much closer than any of their kind in the perfect crystal: Br–Br at 3.00 Å.

VASP's levels round the last filled one were these, in eV.

```
 spin component 1
 k-point     1 :       0.2300    0.2700    0.2500
  band No.  band energies     occupation
    435       0.8467      1.00000
    436       0.8867      1.00000
    437       0.9104      1.00000
    438       0.9466      1.00000
    439       0.9657      1.00000
    440       1.0802      1.00000
    441       1.5335      0.00000
    442       1.6162      0.00000
    443       2.5615      0.00000
    444       2.5770      0.00000
    445       2.6084      0.00000
    446       2.6593      0.00000
 spin component 2
 k-point     1 :       0.2300    0.2700    0.2500
  band No.  band energies     occupation
    432       0.8820      1.00000
    433       0.9071      1.00000
    434       0.9438      1.00000
    435       0.9710      1.00000
    436       1.0565      1.00000
    437       1.1693      1.00000
    438       2.5938      0.00000
    439       2.6105      0.00000
    440       2.6149      0.00000
    441       2.6425      0.00000
    442       2.6463      0.00000
    443       2.6694      0.00000
```

The mean potential at the atoms differs from the perfect cell's so that +0.066 eV is added to each, and the perfect cell's highest filled level, 1.054 eV, is taken away. The shares are from VASP's projections on the atoms.

| Spin | Band | Level (eV) | Filling | Atoms spanned | Largest shares |
|---|---|---|---|---|---|
| up | 440 | 0.09 | 1.00 | 35.1 | Tl68 7%, Br32 6%, Br38 4% |
| up | 441 | 0.55 | 0.00 | 7.1 | Tl95 27%, Br50 17%, Br63 14% |
| up | 442 | 0.63 | 0.00 | 3.5 | Br34 39%, Br29 36%, Tl95 4% |
| down | 437 | 0.18 | 1.00 | 10.4 | Tl95 22%, Br50 13%, Br63 12% |
| down | 438 | 1.61 | 0.00 | 2.3 | Fe13 63%, Fe14 18%, Br31 4% |

VASP's potentials at the atoms were these, in eV.

```
       1 -96.3739       2 -96.4382       3 -96.4000       4 -96.4491       5 -96.4177
       6 -96.4495       7 -96.4066       8 -96.4162       9 -54.0766      10 -54.0861
      11 -54.0392      12 -54.0727      13 -55.4883      14 -55.4408      15 -55.5171
      16 -67.8919      17 -67.8680      18 -68.1333      19 -68.1266      20 -68.1486
      21 -68.1612      22 -67.9564      23 -67.8645      24 -67.4381      25 -67.2746
      26 -67.9540      27 -67.8986      28 -67.8452      29 -68.1046      30 -68.1504
      31 -68.1421      32 -67.5222      33 -68.0806      34 -68.1448      35 -67.9341
      36 -67.8662      37 -67.9870      38 -67.2564      39 -67.3123      40 -67.9054
      41 -67.8317      42 -68.1681      43 -68.1716      44 -68.1699      45 -68.1652
      46 -67.9032      47 -67.8322      48 -67.3138      49 -67.3404      50 -67.8122
      51 -67.9256      52 -67.8770      53 -67.9804      54 -67.7570      55 -68.0639
      56 -68.1680      57 -68.1573      58 -67.9772      59 -67.8753      60 -67.8234
      61 -67.5981      62 -67.3300      63 -67.6959      64 -92.6421      65 -92.6872
      66 -92.5363      67 -92.5358      68 -92.3875      69 -92.6245      70 -92.5911
      71 -92.6578      72 -92.6587      73 -92.6733      74 -92.5359      75 -92.6181
      76 -92.6342      77 -92.5059      78 -92.6445      79 -92.6121      80 -92.6811
      81 -92.6864      82 -92.5002      83 -92.5147      84 -92.4236      85 -92.7186
      86 -92.4071      87 -92.6273      88 -92.5130      89 -92.6784      90 -92.6201
      91 -92.4820      92 -92.7791      93 -92.5846      94 -92.6653      95 -93.0057
```

The point-charge model gives +0.088 eV for the images. Beyond 7.62 Å the 35 far atoms' potentials differ from the model's by +0.060 V, with a scatter of 0.026 V. So E_corr = 0.088 − (−1)(0.060) = +0.148 eV.

E_defect − E_perfect = −2550.8517 − (−2569.3831) = 18.531 eV.

With the second sampling of k the same atoms gave this.

```
   1 F= -.25508364E+04 E0= -.25508364E+04  d E =-.326780E-12  mag=     3.0000
```

There the difference is −2550.8364 − (−2569.3725) = 18.536 eV. The error bar is √(0.005² + 0.026² + 0.002²), which is rounded to 0.03 eV.

Against the pure elements, with E_F = 0, E_f = 18.531 + (0.148) + (−12.375) + (−1)(1.117) = 5.19 ± 0.03 eV. It becomes 5.19 + (−2.89) = 2.30 eV when fixed by the rival phases.

##### Charge −1, another start

VASP printed this energy after each step of the relaxation, in eV, and then these last iterations.

```
   1 F= -.25496921E+04 E0= -.25496921E+04  d E =-.165660E-11  mag=     6.9999
   1 F= -.25504627E+04 E0= -.25504627E+04  d E =-.255046E+04  mag=     2.9842
   2 F= -.25505437E+04 E0= -.25505437E+04  d E =-.255054E+04  mag=     2.9988
   3 F= -.25505629E+04 E0= -.25505629E+04  d E =-.255056E+04  mag=     3.0056
   4 F= -.25505738E+04 E0= -.25505738E+04  d E =-.255057E+04  mag=     3.0019
   5 F= -.25505514E+04 E0= -.25505514E+04  d E =-.255055E+04  mag=     2.9999
   6 F= -.25505768E+04 E0= -.25505768E+04  d E =-.255058E+04  mag=     2.9996
   7 F= -.25505781E+04 E0= -.25505781E+04  d E =-.255058E+04  mag=     3.0010
   8 F= -.25505703E+04 E0= -.25505703E+04  d E =-.255057E+04  mag=     2.9968
   9 F= -.25505780E+04 E0= -.25505780E+04  d E =-.255058E+04  mag=     3.0009
  10 F= -.25505707E+04 E0= -.25505707E+04  d E =-.255057E+04  mag=     2.9993
  11 F= -.25505799E+04 E0= -.25505799E+04  d E =-.255058E+04  mag=     2.9996
   1 F= -.25505803E+04 E0= -.25505803E+04  d E =-.682474E-34  mag=     3.0000
   1 F= -.25504052E+04 E0= -.25504052E+04  d E =-.176823E-28  mag=     5.0004
   1 F= -.25505803E+04 E0= -.25505803E+04  d E =-.320219E-36  mag=     2.9971

       N       E                     dE             d eps       ncg     rms          rms(c)
...
DAV:  17    -0.255058812883E+04    0.14325E-02   -0.15154E-02  2624   0.342E-01    0.589E-01
DAV:  18    -0.255058376180E+04    0.43670E-02   -0.85197E-03  2360   0.290E-01    0.396E-01
DAV:  19    -0.255058184982E+04    0.19120E-02   -0.80418E-03  2376   0.211E-01    0.282E-01
DAV:  20    -0.255058090446E+04    0.94536E-03   -0.26943E-03  2168   0.185E-01    0.168E-01
DAV:  21    -0.255058035408E+04    0.55037E-03   -0.35389E-03  2120   0.156E-01    0.123E-01
DAV:  22    -0.255058034692E+04    0.71683E-05   -0.14618E-03  1544   0.835E-02
   1 F= -.25505803E+04 E0= -.25505803E+04  d E =-.320219E-36  mag=     2.9971

  free  energy   TOTEN  =     -2550.58034692 eV
  energy  without entropy=    -2550.58034692  energy(sigma->0) =    -2550.58034692
```

It has 2 holes more than the nominal charges would give. It started from the perfect crystal's positions, with the bonds round one or two ions bent to hold the extra charge, slightly shaken. In 15 steps F fell by 0.89 eV, E0 ended at −2550.5804 eV, and the largest force ended at 0.026 eV/Å. The cell's moment is 3.00 μB, against 0.00 without the defect. The relaxation and the second sampling of k took 122 min of wall time on 16 CPU cores.

Its atoms are Cl 1 to 8, Sc 9 to 12, Fe 13 to 15, Br 16 to 63 and Tl 64 to 95. These are the relaxed atoms nearest to the defect, and any others that moved far, with the moments that VASP found in their spheres.

| Atom | From the defect (Å) | Offset x, y, z (Å) | Moved (Å) | Moment (μB) |
|---|---|---|---|---|
| Br34 | 2.39 | −0.72 1.80 1.40 | 0.30 | −0.35 |
| Br50 | 2.39 | 0.73 −1.79 −1.40 | 0.30 | −0.35 |
| Br61 | 2.56 | 0.90 −1.80 1.58 | 0.40 | −0.32 |
| Br29 | 2.56 | −0.90 1.80 −1.58 | 0.40 | −0.33 |
| Br54 | 2.95 | −2.73 −1.13 0.02 | 0.34 | −0.01 |
| Br32 | 2.95 | 2.73 1.13 −0.03 | 0.35 | −0.01 |
| Tl91 | 3.84 | 2.09 0.96 3.08 | 0.36 | −0.01 |
| Tl74 | 3.84 | −2.08 −0.96 −3.08 | 0.36 | −0.01 |
| Tl81 | 4.13 | −2.23 −1.52 3.12 | 0.25 | 0.00 |
| Tl73 | 4.13 | 2.23 1.53 −3.13 | 0.25 | 0.00 |
| Tl95 | 4.15 | −1.12 −3.99 0.23 | 0.15 | 0.01 |
| Tl77 | 4.15 | 1.12 3.99 −0.23 | 0.15 | 0.01 |
| Tl70 | 4.21 | −3.73 1.93 0.27 | 0.12 | 0.00 |
| Tl84 | 4.21 | 3.73 −1.93 −0.27 | 0.12 | 0.00 |

These pairs are much closer than any of their kind in the perfect crystal: Br–Br at 2.99 Å and Br–Br at 2.99 Å.

VASP's levels round the last filled one were these, in eV.

```
 spin component 1
 k-point     1 :       0.2300    0.2700    0.2500
  band No.  band energies     occupation
    435       0.8878      1.00000
    436       0.9156      1.00000
    437       0.9320      1.00000
    438       0.9841      1.00000
    439       1.0331      1.00000
    440       1.1302      1.00000
    441       1.6078      0.00000
    442       1.6716      0.00000
    443       2.5628      0.00000
    444       2.5894      0.00000
    445       2.6198      0.00000
    446       2.6587      0.00000
 spin component 2
 k-point     1 :       0.2300    0.2700    0.2500
  band No.  band energies     occupation
    432       0.8897      1.00000
    433       0.9211      1.00000
    434       0.9476      1.00000
    435       1.0095      1.00000
    436       1.0213      1.00000
    437       1.0931      1.00000
    438       2.5585      0.00000
    439       2.5864      0.00000
    440       2.6228      0.00000
    441       2.6278      0.00000
    442       2.6433      0.00000
    443       2.6649      0.00000
```

The mean potential at the atoms differs from the perfect cell's so that +0.060 eV is added to each, and the perfect cell's highest filled level, 1.054 eV, is taken away. The shares are from VASP's projections on the atoms.

| Spin | Band | Level (eV) | Filling | Atoms spanned | Largest shares |
|---|---|---|---|---|---|
| up | 440 | 0.14 | 1.00 | 27.5 | Br32 8%, Br54 8%, Tl86 7% |
| up | 441 | 0.61 | 0.00 | 4.8 | Br50 24%, Br34 23%, Br61 23% |
| up | 442 | 0.68 | 0.00 | 5.7 | Br34 22%, Br29 21%, Br50 21% |
| down | 437 | 0.10 | 1.00 | 32.4 | Br32 8%, Br54 8%, Tl86 6% |
| down | 438 | 1.56 | 0.00 | 1.3 | Fe14 87% |

VASP's potentials at the atoms were these, in eV.

```
       1 -96.3796       2 -96.4405       3 -96.4084       4 -96.4376       5 -96.4092
       6 -96.4388       7 -96.3802       8 -96.4391       9 -54.0641      10 -54.0800
      11 -54.0633      12 -54.0825      13 -55.4680      14 -55.4876      15 -55.5083
      16 -67.9132      17 -67.8324      18 -68.1209      19 -68.1153      20 -68.1664
      21 -68.1690      22 -67.9658      23 -67.8421      24 -67.3733      25 -67.3009
      26 -67.9340      27 -67.9246      28 -67.8456      29 -68.1326      30 -68.2003
      31 -68.1104      32 -67.4648      33 -68.1392      34 -68.1460      35 -67.9080
      36 -67.8710      37 -67.9707      38 -67.2555      39 -67.3181      40 -67.9682
      41 -67.8425      42 -68.1657      43 -68.1700      44 -68.1213      45 -68.1161
      46 -67.9187      47 -67.8303      48 -67.3022      49 -67.3723      50 -68.1438
      51 -67.9049      52 -67.8706      53 -67.9725      54 -67.4670      55 -68.1396
      56 -68.2007      57 -68.1130      58 -67.9354      59 -67.9263      60 -67.8463
      61 -68.1268      62 -67.3176      63 -67.2565      64 -92.6342      65 -92.7206
      66 -92.5530      67 -92.5051      68 -92.3309      69 -92.6349      70 -92.4396
      71 -92.6434      72 -92.7086      73 -92.6577      74 -92.5497      75 -92.6065
      76 -92.6528      77 -92.4679      78 -92.6343      79 -92.6044      80 -92.7075
      81 -92.6611      82 -92.5037      83 -92.5525      84 -92.4390      85 -92.6461
      86 -92.3310      87 -92.6342      88 -92.6318      89 -92.7201      90 -92.6064
      91 -92.5518      92 -92.6337      93 -92.6030      94 -92.6517      95 -92.4653
```

The point-charge model gives +0.088 eV for the images. Beyond 7.62 Å the 36 far atoms' potentials differ from the model's by +0.064 V, with a scatter of 0.028 V. So E_corr = 0.088 − (−1)(0.064) = +0.151 eV.

E_defect − E_perfect = −2550.5804 − (−2569.3831) = 18.803 eV.

With the second sampling of k the same atoms gave this.

```
   1 F= -.25505672E+04 E0= -.25505672E+04  d E =-.389931E-18  mag=     3.0002
```

There the difference is −2550.5673 − (−2569.3725) = 18.805 eV. The error bar is √(0.003² + 0.028² + 0.001²), which is rounded to 0.03 eV.

Against the pure elements, with E_F = 0, E_f = 18.803 + (0.151) + (−12.375) + (−1)(1.117) = 5.46 ± 0.03 eV. It becomes 5.46 + (−2.89) = 2.57 eV when fixed by the rival phases. The first start shown for this charge has a formation energy lower by 0.275 eV, and that one counts.

##### Charge −2

VASP printed this energy after each step of the relaxation, in eV, and then these last iterations.

```
   1 F= -.25479444E+04 E0= -.25479423E+04  d E =-.405567E-02  mag=     5.9968
   1 F= -.25468873E+04 E0= -.25468873E+04  d E =-.254689E+04  mag=     1.9282
   2 F= -.25474728E+04 E0= -.25474728E+04  d E =-.254747E+04  mag=     1.9994
   3 F= -.25475889E+04 E0= -.25475889E+04  d E =-.254759E+04  mag=     1.9992
   4 F= -.25476352E+04 E0= -.25476352E+04  d E =-.254764E+04  mag=     2.0002
   5 F= -.25476482E+04 E0= -.25476482E+04  d E =-.254765E+04  mag=     2.0004
   6 F= -.25476569E+04 E0= -.25476569E+04  d E =-.254766E+04  mag=     2.0003
   7 F= -.25476611E+04 E0= -.25476611E+04  d E =-.254766E+04  mag=     1.9998
   8 F= -.25476666E+04 E0= -.25476666E+04  d E =-.254767E+04  mag=     2.0014
   9 F= -.25476713E+04 E0= -.25476713E+04  d E =-.254767E+04  mag=     1.9998
  10 F= -.25476732E+04 E0= -.25476732E+04  d E =-.254767E+04  mag=     1.9993
  11 F= -.25476834E+04 E0= -.25476834E+04  d E =-.254768E+04  mag=     1.9996
  12 F= -.25477114E+04 E0= -.25477114E+04  d E =-.254771E+04  mag=     2.0001
   1 F= -.25477123E+04 E0= -.25477123E+04  d E =-.766461E-10  mag=     2.0000
   1 F= -.25479444E+04 E0= -.25479427E+04  d E =-.335976E-02  mag=     6.0000

       N       E                     dE             d eps       ncg     rms          rms(c)
DAV:   1    -0.254794438333E+04   -0.25479E+04   -0.34378E-03  1096   0.110E-01    0.130E-01
DAV:   2    -0.254794439453E+04   -0.11206E-04   -0.52293E-04  1032   0.742E-02    0.106E-01
DAV:   3    -0.254794440924E+04   -0.14702E-04   -0.19749E-04  1032   0.339E-02
   1 F= -.25479444E+04 E0= -.25479427E+04  d E =-.335976E-02  mag=     6.0000

  free  energy   TOTEN  =     -2547.94440924 eV
  energy  without entropy=    -2547.94104947  energy(sigma->0) =    -2547.94272935
```

It has 1 hole more than the nominal charges would give. It started from the perfect crystal's positions, with the bonds round one or two ions bent to hold the extra charge, slightly shaken. In 15 steps F fell by 0.00 eV, E0 ended at −2547.9427 eV, and the largest force ended at 1.054 eV/Å. The cell's moment is 6.00 μB, against 0.00 without the defect. The relaxation and the second sampling of k took 186 min of wall time on 16 CPU cores.

Its atoms are Cl 1 to 8, Sc 9 to 12, Fe 13 to 15, Br 16 to 63 and Tl 64 to 95. These are the relaxed atoms nearest to the defect, and any others that moved far, with the moments that VASP found in their spheres.

| Atom | From the defect (Å) | Offset x, y, z (Å) | Moved (Å) | Moment (μB) |
|---|---|---|---|---|
| Br50 | 2.30 | 0.63 −1.72 −1.40 | 0.29 | 0.32 |
| Br61 | 2.38 | 0.74 −1.60 1.60 | 0.28 | 0.30 |
| Br34 | 2.49 | −0.64 1.75 1.66 | 0.03 | 0.02 |
| Br29 | 2.58 | −0.76 1.58 −1.89 | 0.02 | 0.03 |
| Br54 | 2.59 | −2.37 −1.05 0.05 | 0.04 | 0.02 |
| Br32 | 2.62 | 2.40 1.05 −0.06 | 0.02 | 0.01 |
| Tl95 | 4.16 | −0.99 −4.03 0.28 | 0.01 | 0.01 |
| Tl91 | 4.16 | 2.14 1.07 3.40 | 0.02 | 0.01 |
| Tl77 | 4.16 | 0.98 4.03 −0.29 | 0.00 | 0.01 |
| Tl74 | 4.17 | −2.14 −1.05 −3.43 | 0.02 | 0.01 |
| Tl70 | 4.20 | −3.67 2.02 0.32 | 0.01 | −0.01 |
| Tl84 | 4.20 | 3.67 −2.03 −0.31 | 0.00 | −0.01 |
| Tl81 | 4.38 | −2.31 −1.64 3.33 | 0.00 | 0.01 |
| Tl73 | 4.39 | 2.32 1.63 −3.35 | 0.02 | 0.00 |

These pairs are much closer than any of their kind in the perfect crystal: Br–Br at 3.00 Å.

VASP's levels round the last filled one were these, in eV.

```
 spin component 1
 k-point     1 :       0.2300    0.2700    0.2500
  band No.  band energies     occupation
    437       1.4837      1.00000
    438       1.4971      1.00000
    439       1.6232      1.00000
    440       1.7636      1.00000
    441       1.8100      1.00000
    442       2.0317      1.00000
    443       2.4245      0.00000
    444       2.5262      0.00000
    445       2.5540      0.00000
    446       2.5801      0.00000
    447       2.6698      0.00000
    448       3.9519      0.00000
 spin component 2
 k-point     1 :       0.2300    0.2700    0.2500
  band No.  band energies     occupation
    431       1.5152      1.00000
    432       1.5455      1.00000
    433       1.6703      1.00000
    434       1.8005      1.00000
    435       1.8356      1.00000
    436       2.0924      0.94022
    437       2.1365      0.05978
    438       2.5556      0.00000
    439       2.5692      0.00000
    440       2.6091      0.00000
    441       2.6252      0.00000
    442       2.6445      0.00000
```

The mean potential at the atoms differs from the perfect cell's so that +0.058 eV is added to each, and the perfect cell's highest filled level, 1.054 eV, is taken away. The shares are from VASP's projections on the atoms.

| Spin | Band | Level (eV) | Filling | Atoms spanned | Largest shares |
|---|---|---|---|---|---|
| up | 437 | 0.49 | 1.00 | 8.5 | Br32 19%, Br54 18%, Br29 16% |
| up | 438 | 0.50 | 1.00 | 6.5 | Br29 30%, Br54 15%, Br34 15% |
| up | 439 | 0.63 | 1.00 | 4.4 | Br34 40%, Br29 23%, Br61 8% |
| up | 440 | 0.77 | 1.00 | 5.4 | Br34 27%, Br32 23%, Br29 23% |
| up | 441 | 0.81 | 1.00 | 5.3 | Br34 30%, Br54 23%, Br29 20% |
| up | 442 | 1.04 | 1.00 | 2.7 | Br34 46%, Br29 40%, Br32 3% |
| up | 443 | 1.43 | 0.00 | 1.8 | Fe15 75%, Br56 7%, Br30 6% |
| down | 431 | 0.52 | 1.00 | 5.4 | Br29 31%, Br34 25%, Br32 13% |
| down | 432 | 0.55 | 1.00 | 7.6 | Br54 22%, Br32 19%, Br50 15% |
| down | 433 | 0.67 | 1.00 | 4.9 | Br34 39%, Br29 18%, Br61 12% |
| down | 434 | 0.80 | 1.00 | 6 | Br34 28%, Br32 21%, Br29 20% |
| down | 435 | 0.84 | 1.00 | 5.7 | Br34 27%, Br29 24%, Br54 20% |
| down | 436 | 1.10 | 0.94 | 2.7 | Br34 46%, Br29 40%, Br32 3% |
| down | 437 | 1.14 | 0.06 | 2.6 | Br50 45%, Br61 42% |

VASP's potentials at the atoms were these, in eV.

```
       1 -96.5850       2 -96.6579       3 -96.6085       4 -96.5166       5 -96.6125
       6 -96.4320       7 -96.6091       8 -96.6192       9 -54.2402      10 -54.2585
      11 -54.2499      12 -54.1935      13 -55.4678      14 -55.4615      15 -55.5595
      16 -68.0085      17 -68.0461      18 -68.3127      19 -68.3138      20 -68.4250
      21 -68.3402      22 -67.9438      23 -67.9344      24 -67.2442      25 -67.3687
      26 -68.0556      27 -67.8607      28 -67.9065      29 -66.1107      30 -68.2782
      31 -68.0764      32 -66.5573      33 -68.1558      34 -66.0731      35 -67.9951
      36 -68.0197      37 -68.1168      38 -67.1950      39 -67.4669      40 -67.9488
      41 -68.0184      42 -68.4115      43 -68.3923      44 -68.3111      45 -68.3516
      46 -67.9939      47 -68.0257      48 -67.3797      49 -67.3528      50 -67.4611
      51 -67.9747      52 -68.0723      53 -68.1176      54 -66.5759      55 -68.1661
      56 -68.2712      57 -68.1527      58 -68.0546      59 -67.8898      60 -68.0031
      61 -67.4339      62 -67.5170      63 -67.3438      64 -92.4992      65 -92.8873
      66 -92.7001      67 -92.5119      68 -92.3915      69 -92.8588      70 -92.1469
      71 -92.8314      72 -92.7717      73 -92.3244      74 -92.2568      75 -92.7076
      76 -92.8754      77 -92.0497      78 -92.7679      79 -92.7293      80 -92.8196
      81 -92.5076      82 -92.6413      83 -92.7149      84 -92.2944      85 -92.8037
      86 -92.3707      87 -92.8354      88 -92.7624      89 -92.8700      90 -92.7263
      91 -92.2948      92 -92.7885      93 -92.7468      94 -92.9074      95 -92.2093
```

The point-charge model gives +0.350 eV for the images. Beyond 7.62 Å the 36 far atoms' potentials differ from the model's by +0.197 V, with a scatter of 0.055 V. So E_corr = 0.350 − (−2)(0.197) = +0.744 eV.

E_defect − E_perfect = −2547.9427 − (−2569.3831) = 21.440 eV.

With the second sampling of k the same atoms gave this.

```
   1 F= -.25479311E+04 E0= -.25479297E+04  d E =-.289225E-02  mag=     6.0000
```

There the difference is −2547.9297 − (−2569.3725) = 21.443 eV. The error bar is √(0.003² + 0.111² + 0.006²), which is rounded to 0.11 eV.

Against the pure elements, with E_F = 0, E_f = 21.440 + (0.744) + (−12.375) + (−2)(1.117) = 7.58 ± 0.11 eV. It becomes 7.58 + (−2.89) = 4.69 eV when fixed by the rival phases.

##### Charge −3

VASP printed this energy after each step of the relaxation, in eV, and then these last iterations.

```
   1 F= -.25460995E+04 E0= -.25460995E+04  d E =-.423310E-06  mag=     5.0000
   1 F= -.25477655E+04 E0= -.25477655E+04  d E =-.124615E-37  mag=     5.0000
   1 F= -.25485203E+04 E0= -.25485203E+04  d E =-.188450E-23  mag=     5.0000
   1 F= -.25485937E+04 E0= -.25485937E+04  d E =-.621454E-13  mag=     5.0000
   1 F= -.25486092E+04 E0= -.25486092E+04  d E =-.339289E-13  mag=     5.0000
   1 F= -.25486178E+04 E0= -.25486178E+04  d E =-.560770E-13  mag=     5.0000
   1 F= -.25486172E+04 E0= -.25486172E+04  d E =-.145103E-13  mag=     5.0000
   1 F= -.25486230E+04 E0= -.25486230E+04  d E =-.178580E-14  mag=     5.0000
   1 F= -.25485895E+04 E0= -.25485895E+04  d E =-.235704E-13  mag=     5.0000
   1 F= -.25486257E+04 E0= -.25486257E+04  d E =-.118888E-14  mag=     5.0000

       N       E                     dE             d eps       ncg     rms          rms(c)
...
DAV:  14    -0.254862821047E+04    0.34557E-02   -0.76225E-02  2432   0.525E-01    0.825E-01
DAV:  15    -0.254862835656E+04   -0.14609E-03   -0.84583E-03  2224   0.213E-01    0.541E-01
DAV:  16    -0.254862545521E+04    0.29013E-02   -0.10937E-02  2104   0.310E-01    0.460E-01
DAV:  17    -0.254862556752E+04   -0.11231E-03   -0.10524E-02  2392   0.218E-01    0.338E-01
DAV:  18    -0.254862570006E+04   -0.13254E-03   -0.25510E-03  1864   0.110E-01    0.161E-01
DAV:  19    -0.254862572518E+04   -0.25128E-04   -0.52590E-04  1168   0.741E-02
   1 F= -.25486257E+04 E0= -.25486257E+04  d E =-.118888E-14  mag=     5.0000

  free  energy   TOTEN  =     -2548.62572518 eV
  energy  without entropy=    -2548.62572518  energy(sigma->0) =    -2548.62572518
```

At this charge every ion could keep its nominal one. It started from the perfect crystal's positions, slightly shaken. In 10 steps F fell by 2.53 eV, E0 ended at −2548.6257 eV, and the largest force ended at 0.018 eV/Å. The cell's moment is 5.00 μB, against 0.00 without the defect. The relaxation and the second sampling of k took 157 min of wall time on 16 CPU cores.

Its atoms are Cl 1 to 8, Sc 9 to 12, Fe 13 to 15, Br 16 to 63 and Tl 64 to 95. These are the relaxed atoms nearest to the defect, and any others that moved far, with the moments that VASP found in their spheres.

| Atom | From the defect (Å) | Offset x, y, z (Å) | Moved (Å) | Moment (μB) |
|---|---|---|---|---|
| Br50 | 2.74 | 0.69 −1.98 −1.76 | 0.24 | 0.00 |
| Br34 | 2.74 | −0.69 1.98 1.76 | 0.25 | 0.00 |
| Br54 | 2.85 | −2.62 −1.11 0.04 | 0.24 | 0.01 |
| Br32 | 2.85 | 2.62 1.11 −0.04 | 0.24 | 0.01 |
| Br61 | 3.15 | 1.06 −1.93 2.25 | 0.60 | 0.00 |
| Br29 | 3.15 | −1.06 1.93 −2.26 | 0.60 | 0.00 |
| Tl91 | 3.84 | 1.98 0.99 3.14 | 0.33 | 0.00 |
| Tl74 | 3.84 | −1.98 −0.99 −3.14 | 0.33 | 0.00 |
| Tl70 | 3.87 | −3.36 1.91 0.17 | 0.35 | 0.00 |
| Tl84 | 3.88 | 3.37 −1.91 −0.17 | 0.35 | 0.00 |
| Tl95 | 3.88 | −0.87 −3.77 0.31 | 0.29 | 0.01 |
| Tl77 | 3.88 | 0.87 3.77 −0.31 | 0.29 | 0.01 |
| Tl73 | 4.05 | 2.07 1.47 −3.15 | 0.35 | 0.00 |
| Tl81 | 4.05 | −2.07 −1.48 3.15 | 0.34 | 0.00 |

VASP's levels round the last filled one were these, in eV.

```
 spin component 1
 k-point     1 :       0.2300    0.2700    0.2500
  band No.  band energies     occupation
    437       0.9385      1.00000
    438       0.9745      1.00000
    439       1.0054      1.00000
    440       1.0913      1.00000
    441       1.1040      1.00000
    442       1.1475      1.00000
    443       2.5233      0.00000
    444       2.5389      0.00000
    445       2.5667      0.00000
    446       2.6169      0.00000
    447       2.7005      0.00000
    448       4.0858      0.00000
 spin component 2
 k-point     1 :       0.2300    0.2700    0.2500
  band No.  band energies     occupation
    432       0.9361      1.00000
    433       0.9762      1.00000
    434       1.0191      1.00000
    435       1.0727      1.00000
    436       1.0997      1.00000
    437       1.1550      1.00000
    438       2.5632      0.00000
    439       2.6031      0.00000
    440       2.6104      0.00000
    441       2.6182      0.00000
    442       2.6232      0.00000
    443       2.6619      0.00000
```

The mean potential at the atoms differs from the perfect cell's so that +0.043 eV is added to each, and the perfect cell's highest filled level, 1.054 eV, is taken away. The shares are from VASP's projections on the atoms.

| Spin | Band | Level (eV) | Filling | Atoms spanned | Largest shares |
|---|---|---|---|---|---|
| up | 442 | 0.14 | 1.00 | 36.5 | Br34 6%, Br50 6%, Br54 5% |
| up | 443 | 1.51 | 0.00 | 1.5 | Fe15 83%, Br30 5%, Br56 5% |
| down | 437 | 0.14 | 1.00 | 30.6 | Br34 7%, Br50 7%, Tl84 6% |
| down | 438 | 1.55 | 0.00 | 1.5 | Fe14 81%, Br33 4%, Br55 4% |

VASP's potentials at the atoms were these, in eV.

```
       1 -96.4114       2 -96.4983       3 -96.4498       4 -96.5309       5 -96.4485
       6 -96.5287       7 -96.4128       8 -96.4974       9 -54.0708      10 -54.1160
      11 -54.0709      12 -54.1138      13 -55.4612      14 -55.4824      15 -55.5490
      16 -67.8302      17 -67.8788      18 -68.1996      19 -68.2269      20 -68.2137
      21 -68.2387      22 -67.9796      23 -67.9086      24 -67.3412      25 -67.2630
      26 -68.0083      27 -67.8943      28 -67.8864      29 -67.2826      30 -68.1993
      31 -68.1813      32 -67.5332      33 -68.0986      34 -67.1836      35 -67.8917
      36 -67.9006      37 -68.0411      38 -67.2417      39 -67.3503      40 -67.9799
      41 -67.9092      42 -68.2149      43 -68.2397      44 -68.1993      45 -68.2269
      46 -67.8296      47 -67.8786      48 -67.2661      49 -67.3416      50 -67.1838
      51 -67.8914      52 -67.9027      53 -68.0410      54 -67.5330      55 -68.0984
      56 -68.1995      57 -68.1818      58 -68.0101      59 -67.8938      60 -67.8866
      61 -67.2843      62 -67.3499      63 -67.2442      64 -92.5042      65 -92.7629
      66 -92.6140      67 -92.4771      68 -92.4496      69 -92.7271      70 -92.3699
      71 -92.7280      72 -92.6825      73 -92.6663      74 -92.3404      75 -92.6366
      76 -92.7003      77 -92.4397      78 -92.7210      79 -92.6705      80 -92.6844
      81 -92.6683      82 -92.4776      83 -92.6141      84 -92.3716      85 -92.7269
      86 -92.4495      87 -92.7267      88 -92.5062      89 -92.7627      90 -92.6358
      91 -92.3415      92 -92.7208      93 -92.6709      94 -92.7007      95 -92.4412
```

The point-charge model gives +0.788 eV for the images. Beyond 7.62 Å the 36 far atoms' potentials differ from the model's by +0.044 V, with a scatter of 0.034 V. So E_corr = 0.788 − (−3)(0.044) = +0.920 eV.

E_defect − E_perfect = −2548.6257 − (−2569.3831) = 20.757 eV.

With the second sampling of k the same atoms gave this.

```
   1 F= -.25486165E+04 E0= -.25486165E+04  d E =-.184823E-17  mag=     5.0000
```

There the difference is −2548.6165 − (−2569.3725) = 20.756 eV. The error bar is √(0.001² + 0.103² + 0.001²), which is rounded to 0.10 eV.

Against the pure elements, with E_F = 0, E_f = 20.757 + (0.920) + (−12.375) + (−3)(1.117) = 5.95 ± 0.10 eV. It becomes 5.95 + (−2.89) = 3.07 eV when fixed by the rival phases.

##### Its transition levels

Its lowest states cross where E_F = (5.95 − (4.24))/3 = 0.57 eV, from 0 to −3.

#### The Fe interstitial, from void 2

##### Charge +3

VASP printed this energy after each step of the relaxation, in eV, and then these last iterations.

```
   1 F= -.25865900E+04 E0= -.25865899E+04  d E =-.184144E-03  mag=     5.0000
   1 F= -.25876872E+04 E0= -.25876872E+04  d E =-.258769E+04  mag=     5.0000
   2 F= -.25878286E+04 E0= -.25878286E+04  d E =-.258783E+04  mag=     5.0000
   3 F= -.25878792E+04 E0= -.25878792E+04  d E =-.258788E+04  mag=     5.0000
   4 F= -.25878981E+04 E0= -.25878981E+04  d E =-.258790E+04  mag=     5.0000
   5 F= -.25879066E+04 E0= -.25879066E+04  d E =-.258791E+04  mag=     5.0000
   6 F= -.25879062E+04 E0= -.25879062E+04  d E =-.258791E+04  mag=     5.0000
   7 F= -.25879125E+04 E0= -.25879125E+04  d E =-.258791E+04  mag=     5.0000
   8 F= -.25879000E+04 E0= -.25879000E+04  d E =-.258790E+04  mag=     5.0000
   9 F= -.25879159E+04 E0= -.25879159E+04  d E =-.258792E+04  mag=     5.0000
  10 F= -.25879041E+04 E0= -.25879041E+04  d E =-.258790E+04  mag=     5.0000
  11 F= -.25879160E+04 E0= -.25879160E+04  d E =-.258792E+04  mag=     5.0000
  12 F= -.25879130E+04 E0= -.25879130E+04  d E =-.258791E+04  mag=     5.0000
  13 F= -.25879191E+04 E0= -.25879191E+04  d E =-.258792E+04  mag=     5.0000
   1 F= -.25879194E+04 E0= -.25879194E+04  d E =-.259912E-17  mag=     5.0000

       N       E                     dE             d eps       ncg     rms          rms(c)
...
DAV:   4    -0.258791907324E+04    0.28092E-01   -0.12478E-01  2040   0.626E-01    0.570E-01
DAV:   5    -0.258792189896E+04   -0.28257E-02   -0.63448E-02  2664   0.405E-01    0.479E-01
DAV:   6    -0.258792116489E+04    0.73407E-03   -0.49058E-03  1972   0.129E-01    0.343E-01
DAV:   7    -0.258791996560E+04    0.11993E-02   -0.18754E-03  1896   0.121E-01    0.159E-01
DAV:   8    -0.258791943943E+04    0.52617E-03   -0.27141E-03  2024   0.111E-01    0.947E-02
DAV:   9    -0.258791939886E+04    0.40571E-04   -0.57383E-04  1152   0.599E-02
   1 F= -.25879194E+04 E0= -.25879194E+04  d E =-.259912E-17  mag=     5.0000

  free  energy   TOTEN  =     -2587.91939886 eV
  energy  without entropy=    -2587.91939886  energy(sigma->0) =    -2587.91939886
```

At this charge every ion could keep its nominal one. It started from PET-MAD's structure, slightly shaken. In 15 steps F fell by 1.33 eV, E0 ended at −2587.9194 eV, and the largest force ended at 0.028 eV/Å. The cell's moment is 5.00 μB, against 0.00 without the defect. The relaxation and the second sampling of k took 95 min of wall time on 16 CPU cores.

Its atoms are Cl 1 to 8, Sc 9 to 12, Fe 13 to 17, Br 18 to 65 and Tl 66 to 97. These are the relaxed atoms nearest to the defect, and any others that moved far, with the moments that VASP found in their spheres.

| Atom | From the defect (Å) | Offset x, y, z (Å) | Moved (Å) | Moment (μB) |
|---|---|---|---|---|
| Fe17 (the defect's) | 0.00 | 0.00 0.00 0.00 |  | 3.87 |
| Br50 | 2.41 | 1.98 −1.31 −0.42 | 0.54 | 0.13 |
| Br24 | 2.43 | 0.46 1.48 −1.87 | 0.69 | 0.11 |
| Br30 | 2.53 | −2.22 1.17 0.31 | 0.11 | 0.07 |
| Br21 | 2.61 | −0.54 −1.28 2.20 | 0.39 | 0.07 |
| Tl93 | 2.79 | −1.47 −2.03 −1.24 | 0.68 | 0.11 |
| Tl89 | 3.41 | 0.69 1.85 2.78 | 0.30 | 0.03 |
| Sc12 | 4.00 | −3.16 −0.36 2.43 | 0.04 | 0.00 |
| Cl6 | 4.33 | −3.66 −2.17 0.79 | 0.11 | 0.02 |
| Br47 | 4.44 | 3.73 0.78 2.29 | 0.07 | 0.00 |
| Tl71 | 4.49 | 2.70 −2.35 2.71 | 0.59 | 0.00 |
| Tl82 | 4.50 | 3.97 1.87 −0.98 | 0.26 | 0.00 |
| Cl5 | 4.61 | 2.17 3.99 0.78 | 0.09 | 0.00 |
| Tl88 | 4.73 | 2.52 −0.72 −3.94 | 0.08 | 0.00 |
| Fe15 | 6.11 | 1.66 3.56 −4.67 | 0.45 | 4.02 |

These pairs are much closer than any of their kind in the perfect crystal: Tl–Fe at 2.79 Å and Tl–Fe at 3.41 Å.

VASP's levels round the last filled one were these, in eV.

```
 spin component 1
 k-point     1 :       0.2300    0.2700    0.2500
  band No.  band energies     occupation
    442       0.9794      1.00000
    443       1.0029      1.00000
    444       1.0309      1.00000
    445       1.0903      1.00000
    446       1.1067      1.00000
    447       1.1135      1.00000
    448       2.5543      0.00000
    449       2.6015      0.00000
    450       2.6417      0.00000
    451       2.6526      0.00000
    452       2.7238      0.00000
    453       2.7717      0.00000
 spin component 2
 k-point     1 :       0.2300    0.2700    0.2500
  band No.  band energies     occupation
    437       0.9739      1.00000
    438       1.0054      1.00000
    439       1.0371      1.00000
    440       1.0797      1.00000
    441       1.1113      1.00000
    442       1.1264      1.00000
    443       1.4168      0.00000
    444       2.4173      0.00000
    445       2.5369      0.00000
    446       2.5726      0.00000
    447       2.6826      0.00000
    448       2.6976      0.00000
```

The mean potential at the atoms differs from the perfect cell's so that −0.026 eV is added to each, and the perfect cell's highest filled level, 1.054 eV, is taken away. The shares are from VASP's projections on the atoms.

| Spin | Band | Level (eV) | Filling | Atoms spanned | Largest shares |
|---|---|---|---|---|---|
| up | 447 | 0.03 | 1.00 | 27.9 | Br64 10%, Br26 10%, Br65 6% |
| up | 448 | 1.47 | 0.00 | 1.4 | Fe14 86%, Br31 4%, Br56 3% |
| down | 442 | 0.05 | 1.00 | 31.6 | Br65 7%, Br64 7%, Br26 6% |
| down | 443 | 0.34 | 0.00 | 4.1 | Fe17 46%, Tl93 16%, Br63 9% |
| down | 444 | 1.34 | 0.00 | 1.7 | Fe15 76%, Br42 9%, Fe17 4% |
| down | 445 | 1.46 | 0.00 | 1.2 | Fe15 90%, Br42 4% |

VASP's potentials at the atoms were these, in eV.

```
       1 -96.2150       2 -96.1176       3 -96.2416       4 -96.1378       5 -96.1973
       6 -96.4862       7 -96.1980       8 -96.3174       9 -53.8642      10 -53.8156
      11 -53.8656      12 -54.0677      13 -55.3141      14 -55.4870      15 -55.4528
      16 -55.3569      17 -55.0677      18 -67.7596      19 -67.7007      20 -67.9762
      21 -68.6782      22 -68.0559      23 -68.1034      24 -68.1792      25 -67.7467
      26 -67.0637      27 -67.2741      28 -67.7596      29 -68.0579      30 -68.5197
      31 -68.0106      32 -68.0137      33 -67.9688      34 -68.1632      35 -68.1816
      36 -68.1602      37 -67.7393      38 -67.9054      39 -67.7720      40 -67.1346
      41 -67.1971      42 -68.2999      43 -67.5619      44 -67.9523      45 -67.9248
      46 -67.9226      47 -67.9381      48 -67.7809      49 -67.6557      50 -68.2298
      51 -67.0883      52 -67.9147      53 -67.7283      54 -67.6075      55 -67.7906
      56 -68.0727      57 -68.1812      58 -68.0257      59 -67.9625      60 -67.7653
      61 -68.0422      62 -67.6528      63 -68.3790      64 -67.1327      65 -67.1735
      66 -92.4113      67 -92.4916      68 -92.3377      69 -92.2547      70 -92.5327
      71 -92.4772      72 -92.4035      73 -92.3497      74 -92.5988      75 -92.4364
      76 -92.2945      77 -92.2190      78 -92.4461      79 -92.4370      80 -92.4566
      81 -92.4330      82 -92.4777      83 -92.4514      84 -92.2228      85 -92.3262
      86 -92.3416      87 -92.3973      88 -92.6305      89 -92.6070      90 -92.3412
      91 -92.4522      92 -92.3267      93 -93.2851      94 -92.3708      95 -92.3827
      96 -92.3491      97 -92.4997
```

The point-charge model gives +0.788 eV for the images. Beyond 7.62 Å the 38 far atoms' potentials differ from the model's by −0.015 V, with a scatter of 0.102 V. So E_corr = 0.788 − (+3)(−0.015) = +0.833 eV.

E_defect − E_perfect = −2587.9194 − (−2569.3831) = −18.536 eV.

With the second sampling of k the same atoms gave this.

```
   1 F= -.25879147E+04 E0= -.25879147E+04  d E =-.234595E-19  mag=     5.0000
```

There the difference is −2587.9147 − (−2569.3725) = −18.542 eV. The error bar is √(0.006² + 0.305² + 0.003²), which is rounded to 0.31 eV.

Against the pure elements, with E_F = 0, E_f = −18.536 + (0.833) − (−12.375) + (+3)(1.117) = −1.98 ± 0.31 eV. It becomes −1.98 − (−2.89) = 0.91 eV when fixed by the rival phases.

##### Charge +2

VASP printed this energy after each step of the relaxation, in eV, and then these last iterations.

```
   1 F= -.25859478E+04 E0= -.25859478E+04  d E =-.535149E-45  mag=     3.9987
   1 F= -.25864822E+04 E0= -.25864822E+04  d E =-.258648E+04  mag=     3.9986
   2 F= -.25866098E+04 E0= -.25866098E+04  d E =-.258661E+04  mag=     3.9997
   3 F= -.25866576E+04 E0= -.25866576E+04  d E =-.258666E+04  mag=     3.9999
   4 F= -.25866782E+04 E0= -.25866782E+04  d E =-.258668E+04  mag=     3.9997
   5 F= -.25866860E+04 E0= -.25866860E+04  d E =-.258669E+04  mag=     3.9996
   6 F= -.25866922E+04 E0= -.25866922E+04  d E =-.258669E+04  mag=     3.9996
   7 F= -.25866972E+04 E0= -.25866972E+04  d E =-.258670E+04  mag=     3.9991
   1 F= -.25867012E+04 E0= -.25867012E+04  d E =-.197386E-37  mag=     4.0000
   1 F= -.25857930E+04 E0= -.25857919E+04  d E =-.220154E-02  mag=     2.1347
   1 F= -.25867087E+04 E0= -.25867087E+04  d E =-.304039E-56  mag=     4.0003
   1 F= -.25867107E+04 E0= -.25867107E+04  d E =-.223784E-49  mag=     4.0000
   1 F= -.25866354E+04 E0= -.25866354E+04  d E =-.328901E-53  mag=     3.9992
   1 F= -.25867123E+04 E0= -.25867123E+04  d E =-.744973E-64  mag=     4.0068

       N       E                     dE             d eps       ncg     rms          rms(c)
...
DAV:  14    -0.258671061926E+04    0.53098E-03   -0.53226E-02  2608   0.806E-01    0.135E+00
DAV:  15    -0.258671323748E+04   -0.26182E-02   -0.45369E-02  2416   0.608E-01    0.865E-01
DAV:  16    -0.258671131662E+04    0.19209E-02   -0.35094E-02  2488   0.543E-01    0.515E-01
DAV:  17    -0.258671170748E+04   -0.39086E-03   -0.25056E-02  2464   0.381E-01    0.309E-01
DAV:  18    -0.258671213963E+04   -0.43215E-03   -0.73612E-03  2456   0.219E-01    0.240E-01
DAV:  19    -0.258671230012E+04   -0.16050E-03   -0.16808E-03  1696   0.117E-01
   1 F= -.25867123E+04 E0= -.25867123E+04  d E =-.744973E-64  mag=     4.0068

  free  energy   TOTEN  =     -2586.71230012 eV
  energy  without entropy=    -2586.71230012  energy(sigma->0) =    -2586.71230012
```

It has 1 electron more than the nominal charges would give. It started from PET-MAD's structure, with the bonds round one or two ions bent to hold the extra charge, slightly shaken. In 14 steps F fell by 0.76 eV, E0 ended at −2586.7123 eV, and the largest force ended at 0.053 eV/Å. The cell's moment is 4.00 μB, against 0.00 without the defect. The relaxation and the second sampling of k took 126 min of wall time on 16 CPU cores.

Its atoms are Cl 1 to 8, Sc 9 to 12, Fe 13 to 17, Br 18 to 65 and Tl 66 to 97. These are the relaxed atoms nearest to the defect, and any others that moved far, with the moments that VASP found in their spheres.

| Atom | From the defect (Å) | Offset x, y, z (Å) | Moved (Å) | Moment (μB) |
|---|---|---|---|---|
| Fe17 (the defect's) | 0.00 | 0.00 0.00 0.00 |  | 3.65 |
| Br50 | 2.43 | 1.98 −1.37 −0.35 | 0.48 | 0.05 |
| Br24 | 2.47 | 0.50 1.54 −1.87 | 0.52 | 0.06 |
| Br30 | 2.52 | −2.25 1.07 0.39 | 0.16 | 0.03 |
| Br21 | 2.83 | −0.59 −1.35 2.42 | 0.31 | 0.02 |
| Tl93 | 2.89 | −1.40 −2.35 −0.94 | 0.71 | 0.01 |
| Tl89 | 3.51 | 0.60 1.75 2.98 | 0.31 | 0.00 |
| Sc12 | 4.08 | −3.16 −0.44 2.54 | 0.05 | 0.00 |
| Tl82 | 4.34 | 3.86 1.78 −0.86 | 0.21 | 0.00 |
| Br47 | 4.43 | 3.66 0.70 2.40 | 0.06 | 0.00 |
| Tl71 | 4.50 | 2.62 −2.42 2.75 | 0.51 | 0.00 |
| Tl88 | 4.51 | 2.38 −0.77 −3.75 | 0.16 | 0.00 |
| Cl6 | 4.51 | −3.78 −2.25 0.98 | 0.05 | 0.00 |
| Cl5 | 4.52 | 2.09 3.90 0.92 | 0.07 | 0.00 |
| Fe15 | 5.92 | 1.59 3.46 −4.53 | 0.41 | 4.02 |

These pairs are much closer than any of their kind in the perfect crystal: Tl–Fe at 2.89 Å and Tl–Fe at 3.51 Å.

VASP's levels round the last filled one were these, in eV.

```
 spin component 1
 k-point     1 :       0.2300    0.2700    0.2500
  band No.  band energies     occupation
    442       0.9718      1.00000
    443       1.0029      1.00000
    444       1.0368      1.00000
    445       1.0777      1.00000
    446       1.0943      1.00000
    447       1.1049      1.00000
    448       2.6408      0.00000
    449       2.6880      0.00000
    450       2.7068      0.00000
    451       2.7282      0.00000
    452       2.7534      0.00000
    453       2.7599      0.00000
 spin component 2
 k-point     1 :       0.2300    0.2700    0.2500
  band No.  band energies     occupation
    438       0.9899      1.00000
    439       1.0112      1.00000
    440       1.0458      1.00000
    441       1.0682      1.00000
    442       1.1001      1.00000
    443       1.1246      1.00000
    444       2.4424      0.00000
    445       2.5265      0.00000
    446       2.5661      0.00000
    447       2.6832      0.00000
    448       2.7211      0.00000
    449       2.7553      0.00000
```

The mean potential at the atoms differs from the perfect cell's so that −0.040 eV is added to each, and the perfect cell's highest filled level, 1.054 eV, is taken away. The shares are from VASP's projections on the atoms.

| Spin | Band | Level (eV) | Filling | Atoms spanned | Largest shares |
|---|---|---|---|---|---|
| up | 447 | 0.01 | 1.00 | 35.1 | Br64 10%, Br26 6%, Br41 5% |
| up | 448 | 1.55 | 0.00 | 1.5 | Fe14 80%, Br56 5%, Br31 4% |
| down | 443 | 0.03 | 1.00 | 37.8 | Br27 7%, Fe17 7%, Br64 6% |
| down | 444 | 1.35 | 0.00 | 1.6 | Fe15 79%, Br42 9%, Br57 3% |
| down | 445 | 1.43 | 0.00 | 1.2 | Fe15 91%, Br42 4% |

VASP's potentials at the atoms were these, in eV.

```
       1 -96.2446       2 -96.1594       3 -96.2689       4 -96.1814       5 -96.2080
       6 -96.4052       7 -96.2075       8 -96.3125       9 -53.8754      10 -53.8323
      11 -53.9004      12 -54.0550      13 -55.3527      14 -55.4000      15 -55.4626
      16 -55.3689      17 -53.3852      18 -67.7879      19 -67.7028      20 -68.0051
      21 -68.3480      22 -68.0857      23 -68.0685      24 -67.9316      25 -67.7233
      26 -67.1035      27 -67.2026      28 -67.7822      29 -68.0223      30 -68.3809
      31 -67.9083      32 -68.0084      33 -68.0037      34 -68.0366      35 -68.1717
      36 -67.8814      37 -67.7562      38 -67.8804      39 -67.8075      40 -67.1057
      41 -67.2112      42 -68.2899      43 -67.6603      44 -67.9340      45 -67.9549
      46 -67.9355      47 -67.9593      48 -67.8010      49 -67.7000      50 -67.9512
      51 -67.1272      52 -67.8218      53 -67.7514      54 -67.6373      55 -67.8011
      56 -68.0189      57 -68.1669      58 -68.0363      59 -67.9964      60 -67.7768
      61 -68.0186      62 -67.6714      63 -68.0799      64 -67.1553      65 -67.1482
      66 -92.4783      67 -92.5339      68 -92.3421      69 -92.3006      70 -92.4978
      71 -92.4776      72 -92.4392      73 -92.4079      74 -92.5976      75 -92.4703
      76 -92.2954      77 -92.2730      78 -92.4715      79 -92.4553      80 -92.4835
      81 -92.4757      82 -92.4425      83 -92.5059      84 -92.3010      85 -92.3381
      86 -92.3838      87 -92.4346      88 -92.5815      89 -92.4578      90 -92.3972
      91 -92.4919      92 -92.3617      93 -92.7999      94 -92.3981      95 -92.4250
      96 -92.3837      97 -92.4714
```

The point-charge model gives +0.350 eV for the images. Beyond 7.62 Å the 38 far atoms' potentials differ from the model's by −0.025 V, with a scatter of 0.086 V. So E_corr = 0.350 − (+2)(−0.025) = +0.401 eV.

E_defect − E_perfect = −2586.7123 − (−2569.3831) = −17.329 eV.

With the second sampling of k the same atoms gave this.

```
   1 F= -.25867037E+04 E0= -.25867037E+04  d E =-.683605E-53  mag=     4.0000
```

There the difference is −2586.7037 − (−2569.3725) = −17.331 eV. The error bar is √(0.002² + 0.172² + 0.002²), which is rounded to 0.17 eV.

Against the pure elements, with E_F = 0, E_f = −17.329 + (0.401) − (−12.375) + (+2)(1.117) = −2.32 ± 0.17 eV. It becomes −2.32 − (−2.89) = 0.57 eV when fixed by the rival phases.

##### Charge +1

VASP printed this energy after each step of the relaxation, in eV, and then these last iterations.

```
   1 F= -.25841545E+04 E0= -.25841545E+04  d E =-.773806E-15  mag=     5.0000
   1 F= -.25847004E+04 E0= -.25847004E+04  d E =-.258470E+04  mag=     5.0000
   2 F= -.25848046E+04 E0= -.25848046E+04  d E =-.258480E+04  mag=     5.0000
   3 F= -.25847946E+04 E0= -.25847946E+04  d E =-.258479E+04  mag=     5.0000
   4 F= -.25848726E+04 E0= -.25848726E+04  d E =-.258487E+04  mag=     5.0000
   5 F= -.25848717E+04 E0= -.25848717E+04  d E =-.258487E+04  mag=     5.0000
   6 F= -.25848615E+04 E0= -.25848615E+04  d E =-.258486E+04  mag=     5.0000
   7 F= -.25848710E+04 E0= -.25848710E+04  d E =-.258487E+04  mag=     5.0000
   8 F= -.25848634E+04 E0= -.25848634E+04  d E =-.258486E+04  mag=     5.0000
   9 F= -.25848702E+04 E0= -.25848702E+04  d E =-.258487E+04  mag=     5.0000
  10 F= -.25848683E+04 E0= -.25848683E+04  d E =-.258487E+04  mag=     5.0000
  11 F= -.25848377E+04 E0= -.25848377E+04  d E =-.258484E+04  mag=     5.0000
  12 F= -.25848840E+04 E0= -.25848840E+04  d E =-.258488E+04  mag=     5.0000
  13 F= -.25848701E+04 E0= -.25848701E+04  d E =-.258487E+04  mag=     5.0000
  14 F= -.25848909E+04 E0= -.25848909E+04  d E =-.258489E+04  mag=     5.0000
  15 F= -.25848004E+04 E0= -.25848004E+04  d E =-.258480E+04  mag=     5.0000
  16 F= -.25848997E+04 E0= -.25848997E+04  d E =-.258490E+04  mag=     5.0000
  17 F= -.25848775E+04 E0= -.25848775E+04  d E =-.258488E+04  mag=     5.0000
  18 F= -.25849011E+04 E0= -.25849011E+04  d E =-.258490E+04  mag=     5.0000
  19 F= -.25849012E+04 E0= -.25849012E+04  d E =-.258490E+04  mag=     5.0000
  20 F= -.25848821E+04 E0= -.25848821E+04  d E =-.258488E+04  mag=     5.0000
  21 F= -.25849000E+04 E0= -.25849000E+04  d E =-.258490E+04  mag=     5.0000
  22 F= -.25846789E+04 E0= -.25846789E+04  d E =-.258468E+04  mag=     5.0000
  23 F= -.25849038E+04 E0= -.25849038E+04  d E =-.258490E+04  mag=     5.0000
   1 F= -.25849051E+04 E0= -.25849051E+04  d E =-.154193E-13  mag=     5.0000

       N       E                     dE             d eps       ncg     rms          rms(c)
DAV:   1    -0.258490511043E+04   -0.25849E+04   -0.41085E-04  1024   0.398E-02    0.517E-02
DAV:   2    -0.258490511547E+04   -0.50397E-05   -0.10169E-04   992   0.288E-02    0.424E-02
DAV:   3    -0.258490511886E+04   -0.33886E-05   -0.35116E-05   992   0.136E-02
   1 F= -.25849051E+04 E0= -.25849051E+04  d E =-.154193E-13  mag=     5.0000

  free  energy   TOTEN  =     -2584.90511886 eV
  energy  without entropy=    -2584.90511886  energy(sigma->0) =    -2584.90511886
```

It has 2 electrons more than the nominal charges would give. It started from PET-MAD's structure, with the bonds round one or two ions bent to hold the extra charge, slightly shaken. In 25 steps F fell by 0.75 eV, E0 ended at −2584.9051 eV, and the largest force ended at 0.057 eV/Å. The cell's moment is 5.00 μB, against 0.00 without the defect. The relaxation and the second sampling of k took 286 min of wall time on 16 CPU cores.

Its atoms are Cl 1 to 8, Sc 9 to 12, Fe 13 to 17, Br 18 to 65 and Tl 66 to 97. These are the relaxed atoms nearest to the defect, and any others that moved far, with the moments that VASP found in their spheres.

| Atom | From the defect (Å) | Offset x, y, z (Å) | Moved (Å) | Moment (μB) |
|---|---|---|---|---|
| Fe17 (the defect's) | 0.00 | 0.00 0.00 0.00 |  | 3.64 |
| Br50 | 2.44 | 2.02 −1.32 −0.35 | 0.47 | 0.05 |
| Br24 | 2.50 | 0.49 1.58 −1.87 | 0.52 | 0.05 |
| Br30 | 2.54 | −2.21 1.16 0.45 | 0.13 | 0.03 |
| Tl93 | 2.82 | −1.41 −2.20 −1.08 | 0.70 | 0.02 |
| Br21 | 2.83 | −0.58 −1.30 2.44 | 0.29 | 0.02 |
| Tl89 | 3.54 | 0.62 1.78 3.00 | 0.31 | 0.00 |
| Sc12 | 4.06 | −3.13 −0.37 2.57 | 0.06 | 0.00 |
| Tl82 | 4.36 | 3.86 1.82 −0.87 | 0.20 | 0.00 |
| Cl6 | 4.44 | −3.75 −2.17 0.99 | 0.05 | 0.00 |
| Br47 | 4.47 | 3.69 0.74 2.41 | 0.06 | 0.00 |
| Tl71 | 4.49 | 2.64 −2.38 2.73 | 0.48 | 0.00 |
| Tl88 | 4.50 | 2.40 −0.69 −3.74 | 0.16 | 0.00 |
| Cl5 | 4.56 | 2.11 3.94 0.92 | 0.06 | 0.00 |
| Fe15 | 5.93 | 1.61 3.51 −4.51 | 0.39 | 4.02 |

These pairs are much closer than any of their kind in the perfect crystal: Tl–Fe at 2.82 Å.

VASP's levels round the last filled one were these, in eV.

```
 spin component 1
 k-point     1 :       0.2300    0.2700    0.2500
  band No.  band energies     occupation
    443       1.0026      1.00000
    444       1.0513      1.00000
    445       1.0737      1.00000
    446       1.0956      1.00000
    447       1.1173      1.00000
    448       1.4351      1.00000
    449       2.6943      0.00000
    450       2.7356      0.00000
    451       2.7459      0.00000
    452       2.8036      0.00000
    453       2.8563      0.00000
    454       4.0349      0.00000
 spin component 2
 k-point     1 :       0.2300    0.2700    0.2500
  band No.  band energies     occupation
    438       1.0086      1.00000
    439       1.0225      1.00000
    440       1.0694      1.00000
    441       1.0781      1.00000
    442       1.0928      1.00000
    443       1.1399      1.00000
    444       2.4452      0.00000
    445       2.5234      0.00000
    446       2.5614      0.00000
    447       2.6814      0.00000
    448       2.7429      0.00000
    449       2.7632      0.00000
```

The mean potential at the atoms differs from the perfect cell's so that −0.073 eV is added to each, and the perfect cell's highest filled level, 1.054 eV, is taken away. The shares are from VASP's projections on the atoms.

| Spin | Band | Level (eV) | Filling | Atoms spanned | Largest shares |
|---|---|---|---|---|---|
| up | 448 | 0.31 | 1.00 | 1.6 | Fe14 79%, Br31 6%, Br56 3% |
| up | 449 | 1.57 | 0.00 | 1.6 | Fe16 77%, Br32 6%, Br58 6% |
| down | 443 | 0.01 | 1.00 | 47.4 | Br27 5%, Br26 4%, Br65 4% |
| down | 444 | 1.32 | 0.00 | 1.6 | Fe15 79%, Br42 9%, Br57 3% |
| down | 445 | 1.40 | 0.00 | 1.2 | Fe15 91%, Br42 4% |
| down | 446 | 1.43 | 0.00 | 1.3 | Fe15 88%, Br42 4%, Br29 3% |

VASP's potentials at the atoms were these, in eV.

```
       1 -96.2591       2 -96.1959       3 -96.2886       4 -96.2281       5 -96.2451
       6 -96.4007       7 -96.2286       8 -96.3691       9 -53.8931      10 -53.8794
      11 -53.9313      12 -54.0814      13 -55.3422      14 -52.5894      15 -55.4564
      16 -55.3862      17 -53.3130      18 -67.7659      19 -67.7290      20 -68.0253
      21 -68.3701      22 -68.1117      23 -68.1164      24 -67.8740      25 -67.7497
      26 -67.1361      27 -67.1880      28 -67.7932      29 -68.0256      30 -68.4030
      31 -67.4488      32 -68.0169      33 -68.0206      34 -67.7554      35 -68.1560
      36 -67.7006      37 -67.7722      38 -67.9070      39 -67.8353      40 -67.1236
      41 -67.2364      42 -68.3036      43 -67.6639      44 -67.9676      45 -67.9853
      46 -67.9599      47 -67.9639      48 -67.7807      49 -67.7149      50 -67.9657
      51 -67.1445      52 -67.5526      53 -67.7647      54 -67.6523      55 -67.8277
      56 -67.6814      57 -68.1608      58 -68.0370      59 -68.0061      60 -67.7996
      61 -68.0249      62 -67.6796      63 -67.8430      64 -67.1790      65 -67.1445
      66 -92.4820      67 -92.5943      68 -92.3933      69 -92.3047      70 -92.4356
      71 -92.5497      72 -92.3861      73 -92.4431      74 -92.6244      75 -92.4653
      76 -92.2318      77 -92.3051      78 -92.5291      79 -92.4067      80 -92.5162
      81 -92.5099      82 -92.4902      83 -92.4909      84 -92.3385      85 -92.4209
      86 -92.3608      87 -92.4776      88 -92.5566      89 -92.5153      90 -92.4006
      91 -92.5198      92 -92.3954      93 -92.8065      94 -92.4426      95 -92.4539
      96 -92.4337      97 -92.4400
```

Fe14, 6.1 Å away, lies 2.8 V from the far atoms' median, and its moment has gone from −4.04 to −3.68 μB, so it holds a carrier. So the alignment leaves out Br52 and Br56.

The point-charge model gives +0.088 eV for the images. Beyond 7.62 Å the 36 remaining far atoms' potentials differ from the model's by −0.044 V, with a scatter of 0.088 V. So E_corr = 0.088 − (+1)(−0.044) = +0.131 eV.

E_defect − E_perfect = −2584.9051 − (−2569.3831) = −15.522 eV.

With the second sampling of k the same atoms gave this.

```
   1 F= -.25849017E+04 E0= -.25849017E+04  d E =-.133751E-20  mag=     5.0000
```

There the difference is −2584.9017 − (−2569.3725) = −15.529 eV. The error bar is √(0.007² + 0.088² + 0.003²), which is rounded to 0.09 eV.

Against the pure elements, with E_F = 0, E_f = −15.522 + (0.131) − (−12.375) + (+1)(1.117) = −1.90 ± 0.09 eV. It becomes −1.90 − (−2.89) = 0.99 eV when fixed by the rival phases.

##### Charge 0

VASP printed this energy after each step of the relaxation, in eV, and then these last iterations.

```
   1 F= -.25823476E+04 E0= -.25823476E+04  d E =-.163012E-17  mag=     4.0000
   1 F= -.25829161E+04 E0= -.25829161E+04  d E =-.258292E+04  mag=     4.0000
   2 F= -.25829897E+04 E0= -.25829897E+04  d E =-.258299E+04  mag=     4.0000
   3 F= -.25829895E+04 E0= -.25829895E+04  d E =-.258299E+04  mag=     4.0000
   4 F= -.25830276E+04 E0= -.25830276E+04  d E =-.258303E+04  mag=     4.0000
   5 F= -.25830149E+04 E0= -.25830149E+04  d E =-.258301E+04  mag=     4.0000
   6 F= -.25830517E+04 E0= -.25830517E+04  d E =-.258305E+04  mag=     4.0000
   7 F= -.25830228E+04 E0= -.25830228E+04  d E =-.258302E+04  mag=     4.0000
   8 F= -.25830722E+04 E0= -.25830722E+04  d E =-.258307E+04  mag=     4.0000
   9 F= -.25830688E+04 E0= -.25830688E+04  d E =-.258307E+04  mag=     4.0000
  10 F= -.25830701E+04 E0= -.25830701E+04  d E =-.258307E+04  mag=     4.0000
  11 F= -.25830656E+04 E0= -.25830656E+04  d E =-.258307E+04  mag=     4.0000
  12 F= -.25830731E+04 E0= -.25830731E+04  d E =-.258307E+04  mag=     4.0000
  13 F= -.25826260E+04 E0= -.25826260E+04  d E =-.258263E+04  mag=     4.0000
  14 F= -.25830921E+04 E0= -.25830921E+04  d E =-.258309E+04  mag=     4.0000
  15 F= -.25830867E+04 E0= -.25830867E+04  d E =-.258309E+04  mag=     4.0000
  16 F= -.25830854E+04 E0= -.25830854E+04  d E =-.258309E+04  mag=     4.0000
  17 F= -.25830151E+04 E0= -.25830151E+04  d E =-.258302E+04  mag=     4.0000
  18 F= -.25830963E+04 E0= -.25830963E+04  d E =-.258310E+04  mag=     4.0000
  19 F= -.25831091E+04 E0= -.25831091E+04  d E =-.258311E+04  mag=     4.0000
  20 F= -.25830630E+04 E0= -.25830630E+04  d E =-.258306E+04  mag=     4.0000
   1 F= -.25831456E+04 E0= -.25831456E+04  d E =-.376345E-15  mag=     4.0000
   1 F= -.25830026E+04 E0= -.25830026E+04  d E =-.143721E-74  mag=     3.9975
   1 F= -.25830476E+04 E0= -.25830476E+04  d E =-.258305E+04  mag=     4.0000
   2 F= -.25831029E+04 E0= -.25831029E+04  d E =-.258310E+04  mag=     4.0000
   3 F= -.25831132E+04 E0= -.25831132E+04  d E =-.258311E+04  mag=     4.0000
   4 F= -.25831217E+04 E0= -.25831217E+04  d E =-.258312E+04  mag=     4.0000
   5 F= -.25831312E+04 E0= -.25831312E+04  d E =-.258313E+04  mag=     4.0000
   6 F= -.25831194E+04 E0= -.25831194E+04  d E =-.258312E+04  mag=     4.0000
   7 F= -.25831267E+04 E0= -.25831267E+04  d E =-.258313E+04  mag=     4.0000
   8 F= -.25831357E+04 E0= -.25831357E+04  d E =-.258314E+04  mag=     4.0000
   9 F= -.25831418E+04 E0= -.25831418E+04  d E =-.258314E+04  mag=     4.0000
  10 F= -.25831377E+04 E0= -.25831377E+04  d E =-.258314E+04  mag=     4.0000
  11 F= -.25831196E+04 E0= -.25831196E+04  d E =-.258312E+04  mag=     4.0000
  12 F= -.25831071E+04 E0= -.25831071E+04  d E =-.258311E+04  mag=     4.0000
  13 F= -.25831494E+04 E0= -.25831494E+04  d E =-.258315E+04  mag=     4.0000
  14 F= -.25831655E+04 E0= -.25831655E+04  d E =-.258317E+04  mag=     4.0000
  15 F= -.25831717E+04 E0= -.25831717E+04  d E =-.258317E+04  mag=     4.0000
  16 F= -.25831772E+04 E0= -.25831772E+04  d E =-.258318E+04  mag=     4.0000
  17 F= -.25831818E+04 E0= -.25831818E+04  d E =-.258318E+04  mag=     4.0000
   1 F= -.25831852E+04 E0= -.25831852E+04  d E =-.207514E-19  mag=     4.0000
   1 F= -.25831680E+04 E0= -.25831680E+04  d E =-.142956E-77  mag=     4.0000
   1 F= -.25831858E+04 E0= -.25831858E+04  d E =-.529330E-19  mag=     4.0000

       N       E                     dE             d eps       ncg     rms          rms(c)
...
DAV:   9    -0.258318962534E+04   -0.17239E-02   -0.39571E-02  2536   0.337E-01    0.384E-01
DAV:  10    -0.258318885730E+04    0.76804E-03   -0.35143E-03  2064   0.116E-01    0.320E-01
DAV:  11    -0.258318554931E+04    0.33080E-02   -0.10405E-02  2320   0.312E-01    0.143E-01
DAV:  12    -0.258318565605E+04   -0.10674E-03   -0.11880E-02  2320   0.204E-01    0.174E-01
DAV:  13    -0.258318582356E+04   -0.16751E-03   -0.22934E-03  1616   0.816E-02    0.136E-01
DAV:  14    -0.258318576480E+04    0.58756E-04   -0.20914E-04  1008   0.516E-02
   1 F= -.25831858E+04 E0= -.25831858E+04  d E =-.529330E-19  mag=     4.0000

  free  energy   TOTEN  =     -2583.18576480 eV
  energy  without entropy=    -2583.18576480  energy(sigma->0) =    -2583.18576480
```

It has 3 electrons more than the nominal charges would give. It started from PET-MAD's structure, with the bonds round one or two ions bent to hold the extra charge, slightly shaken. In 43 steps F fell by 0.84 eV, E0 ended at −2583.1858 eV, and the largest force ended at 0.039 eV/Å. The cell's moment is 4.00 μB, against 0.00 without the defect. The last 21 of those steps, a run of their own, and the second sampling of k took 255 min of wall time on 16 CPU cores.

Its atoms are Cl 1 to 8, Sc 9 to 12, Fe 13 to 17, Br 18 to 65 and Tl 66 to 97. These are the relaxed atoms nearest to the defect, and any others that moved far, with the moments that VASP found in their spheres.

| Atom | From the defect (Å) | Offset x, y, z (Å) | Moved (Å) | Moment (μB) |
|---|---|---|---|---|
| Fe17 (the defect's) | 0.00 | 0.00 0.00 0.00 |  | 3.64 |
| Br50 | 2.43 | 2.04 −1.29 −0.32 | 0.50 | 0.05 |
| Br24 | 2.51 | 0.49 1.59 −1.88 | 0.52 | 0.04 |
| Br30 | 2.53 | −2.21 1.15 0.44 | 0.12 | 0.03 |
| Tl93 | 2.81 | −1.39 −2.19 −1.09 | 0.70 | 0.02 |
| Br21 | 2.83 | −0.57 −1.31 2.44 | 0.27 | 0.02 |
| Tl89 | 3.51 | 0.62 1.79 2.96 | 0.28 | 0.00 |
| Sc12 | 4.06 | −3.13 −0.39 2.57 | 0.06 | 0.00 |
| Tl82 | 4.39 | 3.86 1.89 −0.92 | 0.25 | 0.00 |
| Cl6 | 4.44 | −3.74 −2.17 0.98 | 0.03 | 0.00 |
| Br47 | 4.50 | 3.72 0.76 2.42 | 0.08 | 0.00 |
| Tl71 | 4.51 | 2.66 −2.36 2.78 | 0.52 | 0.00 |
| Tl88 | 4.53 | 2.43 −0.63 −3.77 | 0.17 | 0.00 |
| Cl5 | 4.60 | 2.13 3.97 0.95 | 0.08 | 0.00 |
| Br42 | 7.87 | 2.41 −2.34 7.12 | 0.31 | 0.03 |

These pairs are much closer than any of their kind in the perfect crystal: Tl–Fe at 2.81 Å and Tl–Fe at 3.51 Å.

VASP's levels round the last filled one were these, in eV.

```
 spin component 1
 k-point     1 :       0.2300    0.2700    0.2500
  band No.  band energies     occupation
    443       1.0174      1.00000
    444       1.0516      1.00000
    445       1.0907      1.00000
    446       1.1004      1.00000
    447       1.1344      1.00000
    448       1.4360      1.00000
    449       2.6799      0.00000
    450       2.7244      0.00000
    451       2.7402      0.00000
    452       2.7903      0.00000
    453       2.8636      0.00000
    454       4.0164      0.00000
 spin component 2
 k-point     1 :       0.2300    0.2700    0.2500
  band No.  band energies     occupation
    439       1.0123      1.00000
    440       1.0551      1.00000
    441       1.0716      1.00000
    442       1.0993      1.00000
    443       1.1360      1.00000
    444       1.4228      1.00000
    445       2.7134      0.00000
    446       2.7327      0.00000
    447       2.7534      0.00000
    448       2.8206      0.00000
    449       2.8783      0.00000
    450       3.5326      0.00000
```

The mean potential at the atoms differs from the perfect cell's so that −0.107 eV is added to each, and the perfect cell's highest filled level, 1.054 eV, is taken away. The shares are from VASP's projections on the atoms.

| Spin | Band | Level (eV) | Filling | Atoms spanned | Largest shares |
|---|---|---|---|---|---|
| up | 448 | 0.27 | 1.00 | 1.6 | Fe14 78%, Br31 6%, Br56 3% |
| up | 449 | 1.52 | 0.00 | 1.6 | Fe16 77%, Br32 6%, Br58 6% |
| down | 444 | 0.26 | 1.00 | 1.9 | Fe15 72%, Br42 8%, Br35 4% |
| down | 445 | 1.55 | 0.00 | 1.5 | Fe13 82%, Br59 5%, Br33 5% |

E_defect − E_perfect = −2583.1858 − (−2569.3831) = −13.803 eV.

With the second sampling of k the same atoms gave this.

```
   1 F= -.25831798E+04 E0= -.25831798E+04  d E =-.355455E-34  mag=     4.0000
```

There the difference is −2583.1798 − (−2569.3725) = −13.807 eV. The error bar is √(0.005² + 0.002²), which is rounded to 0.01 eV.

Against the pure elements, with E_F = 0, E_f = −13.803 − (−12.375) = −1.43 ± 0.01 eV. It becomes −1.43 − (−2.89) = 1.46 eV when fixed by the rival phases.

##### Charge −1

VASP printed this energy after each step of the relaxation, in eV, and then these last iterations.

```
   1 F= -.25803661E+04 E0= -.25803661E+04  d E =-.508215E-41  mag=     5.0000
   1 F= -.25811171E+04 E0= -.25811171E+04  d E =-.258112E+04  mag=     5.0000
   2 F= -.25812007E+04 E0= -.25812007E+04  d E =-.258120E+04  mag=     5.0000
   3 F= -.25812344E+04 E0= -.25812344E+04  d E =-.258123E+04  mag=     5.0000
   4 F= -.25812024E+04 E0= -.25812024E+04  d E =-.258120E+04  mag=     5.0000
   5 F= -.25812736E+04 E0= -.25812736E+04  d E =-.258127E+04  mag=     5.0000
   6 F= -.25812796E+04 E0= -.25812796E+04  d E =-.258128E+04  mag=     5.0000
   1 F= -.25812812E+04 E0= -.25812812E+04  d E =-.129060E-24  mag=     5.0000
   1 F= -.25812860E+04 E0= -.25812860E+04  d E =-.185079E-33  mag=     5.0000
   1 F= -.25813089E+04 E0= -.25813089E+04  d E =-.258131E+04  mag=     5.0000
   2 F= -.25812682E+04 E0= -.25812682E+04  d E =-.258127E+04  mag=     5.0000
   3 F= -.25813166E+04 E0= -.25813166E+04  d E =-.258132E+04  mag=     5.0000
   4 F= -.25813181E+04 E0= -.25813181E+04  d E =-.258132E+04  mag=     5.0000
   5 F= -.25813207E+04 E0= -.25813207E+04  d E =-.258132E+04  mag=     5.0000
   6 F= -.25812620E+04 E0= -.25812620E+04  d E =-.258126E+04  mag=     5.0000
   7 F= -.25813214E+04 E0= -.25813214E+04  d E =-.258132E+04  mag=     5.0000
   8 F= -.25813049E+04 E0= -.25813049E+04  d E =-.258130E+04  mag=     5.0000
   9 F= -.25813240E+04 E0= -.25813240E+04  d E =-.258132E+04  mag=     5.0000
  10 F= -.25812504E+04 E0= -.25812504E+04  d E =-.258125E+04  mag=     5.0000
  11 F= -.25813279E+04 E0= -.25813279E+04  d E =-.258133E+04  mag=     5.0000
  12 F= -.25813273E+04 E0= -.25813273E+04  d E =-.258133E+04  mag=     5.0000
  13 F= -.25813073E+04 E0= -.25813073E+04  d E =-.258131E+04  mag=     5.0000
  14 F= -.25813191E+04 E0= -.25813191E+04  d E =-.258132E+04  mag=     5.0000
  15 F= -.25813199E+04 E0= -.25813199E+04  d E =-.258132E+04  mag=     5.0000
  16 F= -.25813260E+04 E0= -.25813260E+04  d E =-.258133E+04  mag=     5.0000
   1 F= -.25813273E+04 E0= -.25813273E+04  d E =-.215384E-59  mag=     5.0000

       N       E                     dE             d eps       ncg     rms          rms(c)
DAV:   1    -0.258132723898E+04   -0.25813E+04   -0.22190E-03   992   0.102E-01    0.865E-02
DAV:   2    -0.258132725727E+04   -0.18297E-04   -0.32099E-04  1000   0.522E-02    0.820E-02
DAV:   3    -0.258132726680E+04   -0.95225E-05   -0.92641E-05   976   0.272E-02
   1 F= -.25813273E+04 E0= -.25813273E+04  d E =-.215384E-59  mag=     5.0000

  free  energy   TOTEN  =     -2581.32726680 eV
  energy  without entropy=    -2581.32726680  energy(sigma->0) =    -2581.32726680
```

It has 4 electrons more than the nominal charges would give. It started from PET-MAD's structure, with the bonds round one or two ions bent to hold the extra charge, slightly shaken. In 26 steps F fell by 0.96 eV, E0 ended at −2581.3273 eV, and the largest force ended at 0.326 eV/Å. The cell's moment is 5.00 μB, against 0.00 without the defect. The last 18 of those steps, a run of their own, and the second sampling of k took 295 min of wall time on 16 CPU cores.

Its atoms are Cl 1 to 8, Sc 9 to 12, Fe 13 to 17, Br 18 to 65 and Tl 66 to 97. These are the relaxed atoms nearest to the defect, and any others that moved far, with the moments that VASP found in their spheres.

| Atom | From the defect (Å) | Offset x, y, z (Å) | Moved (Å) | Moment (μB) |
|---|---|---|---|---|
| Fe17 (the defect's) | 0.00 | 0.00 0.00 0.00 |  | 3.64 |
| Br50 | 2.43 | 2.01 −1.33 −0.32 | 0.47 | 0.05 |
| Br24 | 2.47 | 0.48 1.57 −1.85 | 0.51 | 0.05 |
| Br30 | 2.54 | −2.24 1.11 0.44 | 0.14 | 0.03 |
| Tl93 | 2.84 | −1.38 −2.25 −1.04 | 0.70 | 0.02 |
| Br21 | 2.85 | −0.59 −1.34 2.45 | 0.30 | 0.02 |
| Tl89 | 3.52 | 0.61 1.77 2.98 | 0.28 | 0.00 |
| Sc12 | 4.09 | −3.15 −0.42 2.58 | 0.04 | 0.00 |
| Tl82 | 4.35 | 3.86 1.77 −0.92 | 0.19 | 0.00 |
| Cl6 | 4.47 | −3.76 −2.21 0.99 | 0.03 | 0.00 |
| Br47 | 4.50 | 3.70 0.73 2.45 | 0.07 | 0.00 |
| Tl71 | 4.53 | 2.65 −2.39 2.79 | 0.50 | 0.00 |
| Cl5 | 4.57 | 2.11 3.93 0.97 | 0.08 | 0.00 |
| Br34 | 4.60 | −0.70 −1.78 −4.18 | 0.10 | −0.02 |
| Br42 | 7.90 | 2.39 −2.39 7.14 | 0.30 | 0.03 |

These pairs are much closer than any of their kind in the perfect crystal: Tl–Fe at 2.84 Å and Tl–Fe at 3.52 Å.

VASP's levels round the last filled one were these, in eV.

```
 spin component 1
 k-point     1 :       0.2300    0.2700    0.2500
  band No.  band energies     occupation
    444       1.0537      1.00000
    445       1.1006      1.00000
    446       1.1255      1.00000
    447       1.1566      1.00000
    448       1.4174      1.00000
    449       1.4709      1.00000
    450       3.9905      0.00000
    451       4.1863      0.00000
    452       4.2123      0.00000
    453       4.2268      0.00000
    454       4.2631      0.00000
    455       4.2783      0.00000
 spin component 2
 k-point     1 :       0.2300    0.2700    0.2500
  band No.  band energies     occupation
    439       1.0382      1.00000
    440       1.0717      1.00000
    441       1.0953      1.00000
    442       1.1291      1.00000
    443       1.1849      1.00000
    444       1.4171      1.00000
    445       2.6986      0.00000
    446       2.7291      0.00000
    447       2.7443      0.00000
    448       2.8148      0.00000
    449       2.8850      0.00000
    450       3.5353      0.00000
```

The mean potential at the atoms differs from the perfect cell's so that −0.141 eV is added to each, and the perfect cell's highest filled level, 1.054 eV, is taken away. The shares are from VASP's projections on the atoms.

| Spin | Band | Level (eV) | Filling | Atoms spanned | Largest shares |
|---|---|---|---|---|---|
| up | 448 | 0.22 | 1.00 | 1.8 | Fe14 75%, Br31 6%, Br56 3% |
| up | 449 | 0.28 | 1.00 | 1.5 | Fe16 82% |
| up | 450 | 2.80 | 0.00 | 1.4 | Sc12 83%, Fe17 4%, Br38 3% |
| down | 444 | 0.22 | 1.00 | 1.9 | Fe15 72%, Br42 8%, Br35 4% |
| down | 445 | 1.50 | 0.00 | 1.5 | Fe13 81%, Br59 5%, Br33 5% |

VASP's potentials at the atoms were these, in eV.

```
       1 -96.3617       2 -96.2937       3 -96.3516       4 -96.2938       5 -96.2971
       6 -96.4645       7 -96.2905       8 -96.4456       9 -53.9645      10 -53.9330
      11 -53.9794      12 -54.1258      13 -55.3778      14 -52.6115      15 -52.6631
      16 -52.5923      17 -53.4145      18 -67.8070      19 -67.8068      20 -68.1018
      21 -68.4191      22 -68.1605      23 -68.1805      24 -67.9712      25 -67.8313
      26 -67.1469      27 -67.2307      28 -67.4846      29 -67.6785      30 -68.4776
      31 -67.4630      32 -67.6809      33 -67.9959      34 -67.7470      35 -67.7761
      36 -67.7058      37 -67.7745      38 -67.9228      39 -67.5463      40 -67.1831
      41 -67.2395      42 -67.5494      43 -67.7317      44 -68.0261      45 -68.0492
      46 -68.0430      47 -68.0474      48 -67.8110      49 -67.7533      50 -68.0274
      51 -67.1628      52 -67.5664      53 -67.7739      54 -67.7225      55 -67.5379
      56 -67.7172      57 -67.7825      58 -67.6893      59 -67.9890      60 -67.4814
      61 -67.6433      62 -67.7869      63 -67.8298      64 -67.1309      65 -67.1984
      66 -92.5629      67 -92.6407      68 -92.4037      69 -92.4204      70 -92.3574
      71 -92.6839      72 -92.3824      73 -92.5330      74 -92.5562      75 -92.5269
      76 -92.3296      77 -92.3297      78 -92.6163      79 -92.3996      80 -92.5977
      81 -92.4029      82 -92.5082      83 -92.5562      84 -92.4254      85 -92.3529
      86 -92.3241      87 -92.5509      88 -92.4485      89 -92.6231      90 -92.4871
      91 -92.5557      92 -92.3825      93 -92.8366      94 -92.5397      95 -92.3633
      96 -92.5356      97 -92.4217
```

Fe16, 7.8 Å away, lies 2.8 V from the far atoms' median, and its moment has gone from −4.04 to −3.69 μB, so it holds a carrier. So the alignment leaves out Br28, Br39, Fe16, Br55 and Br58. Fe14, 6.0 Å away, lies 2.7 V from the far atoms' median, and its moment has gone from −4.04 to −3.68 μB, so it holds a carrier. So the alignment leaves out Br52 and Br56. Fe15, 5.8 Å away, lies 2.7 V from the far atoms' median, and its moment has gone from 4.04 to 3.67 μB, so it holds a carrier. So the alignment leaves out Br42.

The point-charge model gives +0.088 eV for the images. Beyond 7.62 Å the 29 remaining far atoms' potentials differ from the model's by −0.097 V, with a scatter of 0.052 V. So E_corr = 0.088 − (−1)(−0.097) = −0.010 eV.

E_defect − E_perfect = −2581.3273 − (−2569.3831) = −11.944 eV.

With the second sampling of k the same atoms gave this.

```
   1 F= -.25813055E+04 E0= -.25813055E+04  d E =-.575289E-14  mag=     5.0000
```

There the difference is −2581.3056 − (−2569.3725) = −11.933 eV. The error bar is √(0.011² + 0.052² + 0.007²), which is rounded to 0.06 eV.

Against the pure elements, with E_F = 0, E_f = −11.944 + (−0.010) − (−12.375) + (−1)(1.117) = −0.70 ± 0.06 eV. It becomes −0.70 − (−2.89) = 2.19 eV when fixed by the rival phases.

##### Its transition levels

Its lowest states cross where E_F = (−1.90 − (−2.32))/1 = 0.42 eV, from +2 to +1, E_F = (−1.43 − (−1.90))/1 = 0.47 eV, from +1 to 0 and E_F = (−0.70 − (−1.43))/1 = 0.73 eV, from 0 to −1.

#### The Fe-on-Sc antisite, on site Sc2

##### Charge +2, started with one Tl oxidised by two

VASP printed this energy after each step of the relaxation, in eV, and then these last iterations.

```
   1 F= -.25673012E+04 E0= -.25672972E+04  d E =-.796966E-02  mag=     3.0692
   1 F= -.25671510E+04 E0= -.25671474E+04  d E =-.256715E+04  mag=     9.0007
   2 F= -.25673540E+04 E0= -.25673470E+04  d E =-.256735E+04  mag=     8.7728
   3 F= -.25674116E+04 E0= -.25674041E+04  d E =-.256741E+04  mag=     8.5638
   4 F= -.25674326E+04 E0= -.25674255E+04  d E =-.256743E+04  mag=     8.1884
   5 F= -.25674489E+04 E0= -.25674429E+04  d E =-.256745E+04  mag=     7.8664
   6 F= -.25674541E+04 E0= -.25674490E+04  d E =-.256745E+04  mag=     7.6029
   7 F= -.25674617E+04 E0= -.25674585E+04  d E =-.256746E+04  mag=     7.2487
   8 F= -.25674676E+04 E0= -.25674657E+04  d E =-.256747E+04  mag=     7.1129
   9 F= -.25674370E+04 E0= -.25674370E+04  d E =-.256744E+04  mag=     7.0214
  10 F= -.25674743E+04 E0= -.25674736E+04  d E =-.256747E+04  mag=     7.0286
   1 F= -.25674756E+04 E0= -.25674753E+04  d E =-.552416E-03  mag=     7.0080
   1 F= -.25680457E+04 E0= -.25680457E+04  d E =-.534202E-05  mag=    -5.0038
   1 F= -.25681759E+04 E0= -.25681756E+04  d E =-.580678E-03  mag=    -4.9984
   1 F= -.25682041E+04 E0= -.25682036E+04  d E =-.105050E-02  mag=    -5.0029
   1 F= -.25682162E+04 E0= -.25682151E+04  d E =-.216724E-02  mag=    -5.0115

       N       E                     dE             d eps       ncg     rms          rms(c)
...
DAV:   8    -0.256821802463E+04    0.49055E-02   -0.19328E-01  2440   0.730E-01    0.544E-01
DAV:   9    -0.256821743053E+04    0.59410E-03   -0.26552E-02  2248   0.295E-01    0.442E-01
DAV:  10    -0.256821669502E+04    0.73551E-03   -0.44267E-03  1976   0.103E-01    0.368E-01
DAV:  11    -0.256821584196E+04    0.85306E-03   -0.47330E-03  2472   0.136E-01    0.174E-01
DAV:  12    -0.256821610370E+04   -0.26173E-03   -0.37332E-03  1704   0.104E-01    0.121E-01
DAV:  13    -0.256821615713E+04   -0.53433E-04   -0.79642E-04  1344   0.644E-02
   1 F= -.25682162E+04 E0= -.25682151E+04  d E =-.216724E-02  mag=    -5.0115

  free  energy   TOTEN  =     -2568.21615713 eV
  energy  without entropy=    -2568.21398989  energy(sigma->0) =    -2568.21507351
```

It started from the atoms of charge 0, with that cation's neighbours drawn in. In 16 steps F fell by 0.91 eV, E0 ended at −2568.2151 eV, and the largest force ended at 0.036 eV/Å. The cell's moment is −5.01 μB, against 0.00 without the defect. The relaxation and the second sampling of k took 181 min of wall time on 16 CPU cores.

Its atoms are Cl 1 to 8, Sc 9 to 11, Fe 12 to 16, Br 17 to 64 and Tl 65 to 96. These are the relaxed atoms nearest to the defect, and any others that moved far, with the moments that VASP found in their spheres.

| Atom | From the defect (Å) | Offset x, y, z (Å) | Moved (Å) | Moment (μB) |
|---|---|---|---|---|
| Fe12 (the defect's) | 0.00 | 0.00 0.00 0.00 | 0.01 | 4.08 |
| Cl2 | 2.34 | −0.61 −1.71 −1.48 | 0.13 | 0.10 |
| Cl4 | 2.35 | 0.59 1.73 1.47 | 0.12 | 0.10 |
| Br61 | 2.57 | −0.80 −1.47 1.95 | 0.10 | 0.10 |
| Br53 | 2.58 | 0.78 1.49 −1.95 | 0.11 | 0.10 |
| Br44 | 2.61 | 2.40 −1.03 0.13 | 0.08 | 0.09 |
| Br46 | 2.64 | −2.43 1.04 −0.13 | 0.04 | 0.08 |
| Tl72 | 4.11 | 3.58 2.00 0.22 | 0.06 | 0.00 |
| Tl75 | 4.11 | −2.14 1.35 3.24 | 0.06 | 0.00 |
| Tl70 | 4.12 | −3.59 −1.99 −0.22 | 0.05 | 0.00 |
| Tl76 | 4.13 | 2.12 −1.33 −3.28 | 0.03 | 0.00 |
| Tl95 | 4.15 | 1.03 −4.01 0.29 | 0.04 | 0.00 |
| Tl93 | 4.15 | −1.04 4.01 −0.33 | 0.06 | 0.00 |
| Tl81 | 4.52 | −2.33 1.94 −3.35 | 0.09 | 0.00 |

On the way, 1 of the magnetic ions' moments turned over, so this energy also has that change of spin order in it.

VASP's levels round the last filled one were these, in eV.

```
 spin component 1
 k-point     1 :       0.2300    0.2700    0.2500
  band No.  band energies     occupation
    432       0.8317      1.00000
    433       0.8645      1.00000
    434       0.8931      1.00000
    435       0.9336      1.00000
    436       0.9485      0.99997
    437       0.9772      0.97488
    438       1.0342      0.01924
    439       2.5425      0.00000
    440       2.5571      0.00000
    441       2.5704      0.00000
    442       2.5976      0.00000
    443       2.6094      0.00000
 spin component 2
 k-point     1 :       0.2300    0.2700    0.2500
  band No.  band energies     occupation
    437       0.8388      1.00000
    438       0.8588      1.00000
    439       0.8793      1.00000
    440       0.9369      1.00000
    441       0.9468      0.99998
    442       0.9693      0.99413
    443       1.0369      0.01180
    444       2.5377      0.00000
    445       2.5759      0.00000
    446       2.5964      0.00000
    447       2.6099      0.00000
    448       2.6155      0.00000
```

The mean potential at the atoms differs from the perfect cell's so that +0.053 eV is added to each, and the perfect cell's highest filled level, 1.054 eV, is taken away. The shares are from VASP's projections on the atoms.

| Spin | Band | Level (eV) | Filling | Atoms spanned | Largest shares |
|---|---|---|---|---|---|
| up | 437 | −0.02 | 0.97 | 49.6 | Br26 4%, Br40 4%, Br63 4% |
| up | 438 | 0.03 | 0.02 | 54.6 | Br63 5%, Br40 4%, Br50 4% |
| down | 442 | −0.03 | 0.99 | 47.9 | Br64 6%, Br39 6%, Br25 4% |
| down | 443 | 0.04 | 0.01 | 54.2 | Br64 4%, Br39 4%, Br26 3% |

The orbital that holds the hole, or part of it, spans 54.6 atoms and lies near the valence band's edge, so the hole has gone to the band. From this start the defect doesn't localise that carrier, so this isn't counted as a charge state of its own. The carrier is taken as free, which leaves out any weaker binding.

##### Charge +1

VASP printed this energy after each step of the relaxation, in eV, and then these last iterations.

```
   1 F= -.25666142E+04 E0= -.25666099E+04  d E =-.862323E-02  mag=     5.7168
   1 F= -.25671199E+04 E0= -.25671138E+04  d E =-.122017E-01  mag=     4.5244
   1 F= -.25671727E+04 E0= -.25671675E+04  d E =-.103812E-01  mag=     4.4401
   1 F= -.25671857E+04 E0= -.25671800E+04  d E =-.114630E-01  mag=     5.1680
   1 F= -.25671929E+04 E0= -.25671891E+04  d E =-.756927E-02  mag=     5.6902
   1 F= -.25671952E+04 E0= -.25671918E+04  d E =-.691584E-02  mag=     5.7373

       N       E                     dE             d eps       ncg     rms          rms(c)
...
DAV:   8    -0.256719592049E+04    0.17259E-01   -0.53908E-02  1960   0.538E-01    0.343E-01
DAV:   9    -0.256719663646E+04   -0.71597E-03   -0.24776E-02  2576   0.249E-01    0.297E-01
DAV:  10    -0.256719595711E+04    0.67935E-03   -0.23173E-03  2088   0.902E-02    0.229E-01
DAV:  11    -0.256719514137E+04    0.81574E-03   -0.34100E-03  2008   0.131E-01    0.113E-01
DAV:  12    -0.256719513617E+04    0.52032E-05   -0.36171E-03  2040   0.124E-01    0.109E-01
DAV:  13    -0.256719523535E+04   -0.99178E-04   -0.11186E-03  1472   0.582E-02
   1 F= -.25671952E+04 E0= -.25671918E+04  d E =-.691584E-02  mag=     5.7373

  free  energy   TOTEN  =     -2567.19523535 eV
  energy  without entropy=    -2567.18831950  energy(sigma->0) =    -2567.19177742
```

It started from the perfect crystal's positions, with the bonds round one or two ions bent to hold the extra charge, slightly shaken. In 6 steps F fell by 0.58 eV, E0 ended at −2567.1918 eV, and the largest force ended at 0.025 eV/Å. The cell's moment is 5.74 μB, against 0.00 without the defect. The relaxation and the second sampling of k took 123 min of wall time on 16 CPU cores.

Its atoms are Cl 1 to 8, Sc 9 to 11, Fe 12 to 16, Br 17 to 64 and Tl 65 to 96. These are the relaxed atoms nearest to the defect, and any others that moved far, with the moments that VASP found in their spheres.

| Atom | From the defect (Å) | Offset x, y, z (Å) | Moved (Å) | Moment (μB) |
|---|---|---|---|---|
| Fe12 (the defect's) | 0.00 | 0.00 0.00 0.00 | 0.01 | 4.08 |
| Cl4 | 2.34 | 0.60 1.70 1.49 | 0.12 | 0.11 |
| Cl2 | 2.35 | −0.62 −1.70 −1.49 | 0.12 | 0.11 |
| Br53 | 2.58 | 0.79 1.50 −1.95 | 0.09 | 0.11 |
| Br61 | 2.58 | −0.81 −1.50 1.94 | 0.09 | 0.11 |
| Br44 | 2.62 | 2.40 −1.04 0.13 | 0.06 | 0.09 |
| Br46 | 2.63 | −2.41 1.05 −0.13 | 0.06 | 0.09 |
| Tl70 | 4.11 | −3.60 −1.98 −0.22 | 0.06 | 0.01 |
| Tl75 | 4.12 | −2.13 1.31 3.28 | 0.04 | 0.00 |
| Tl72 | 4.12 | 3.60 2.00 0.23 | 0.03 | 0.01 |
| Tl76 | 4.13 | 2.12 −1.32 −3.29 | 0.02 | 0.00 |
| Tl95 | 4.15 | 1.01 −4.02 0.29 | 0.03 | 0.01 |
| Tl93 | 4.16 | −1.02 4.02 −0.29 | 0.03 | 0.01 |
| Tl89 | 4.54 | 2.32 −1.97 3.37 | 0.05 | 0.00 |

VASP's levels round the last filled one were these, in eV.

```
 spin component 1
 k-point     1 :       0.2300    0.2700    0.2500
  band No.  band energies     occupation
    438       0.8730      1.00000
    439       0.9030      1.00000
    440       0.9495      1.00000
    441       0.9597      1.00000
    442       0.9832      0.99904
    443       1.0113      0.86831
    444       2.5850      0.00000
    445       2.5994      0.00000
    446       2.6254      0.00000
    447       2.6293      0.00000
    448       2.6422      0.00000
    449       2.6444      0.00000
 spin component 2
 k-point     1 :       0.2300    0.2700    0.2500
  band No.  band energies     occupation
    432       0.8753      1.00000
    433       0.8846      1.00000
    434       0.9155      1.00000
    435       0.9638      1.00000
    436       0.9711      0.99996
    437       0.9968      0.98390
    438       1.0418      0.14880
    439       2.5289      0.00000
    440       2.5839      0.00000
    441       2.5957      0.00000
    442       2.6051      0.00000
    443       2.6104      0.00000
```

The mean potential at the atoms differs from the perfect cell's so that +0.035 eV is added to each, and the perfect cell's highest filled level, 1.054 eV, is taken away. The shares are from VASP's projections on the atoms.

| Spin | Band | Level (eV) | Filling | Atoms spanned | Largest shares |
|---|---|---|---|---|---|
| up | 443 | −0.01 | 0.87 | 54.6 | Br64 4%, Br49 4%, Br50 4% |
| up | 444 | 1.57 | 0.00 | 3.1 | Fe16 47%, Fe14 31%, Br31 4% |
| down | 437 | −0.02 | 0.98 | 34.6 | Br63 7%, Br64 7%, Br40 6% |
| down | 438 | 0.02 | 0.15 | 54.9 | Br25 4%, Br26 4%, Br64 4% |

The orbital that holds the hole, or part of it, spans 54.9 atoms and lies near the valence band's edge, so the hole has gone to the band. From this start the defect doesn't localise that carrier, so this isn't counted as a charge state of its own. The carrier is taken as free, which leaves out any weaker binding.

##### Charge 0

VASP printed this energy after each step of the relaxation, in eV, and then these last iterations.

```
   1 F= -.25658699E+04 E0= -.25658699E+04  d E =-.790100E-13  mag=     5.0000
   1 F= -.25661265E+04 E0= -.25661265E+04  d E =-.256613E+04  mag=     5.0000
   2 F= -.25661515E+04 E0= -.25661515E+04  d E =-.256615E+04  mag=     5.0000
   3 F= -.25661553E+04 E0= -.25661553E+04  d E =-.256616E+04  mag=     5.0000
   4 F= -.25661555E+04 E0= -.25661555E+04  d E =-.256616E+04  mag=     5.0000
   5 F= -.25661556E+04 E0= -.25661556E+04  d E =-.256616E+04  mag=     5.0000
   6 F= -.25661556E+04 E0= -.25661556E+04  d E =-.256616E+04  mag=     5.0000
   7 F= -.25661556E+04 E0= -.25661556E+04  d E =-.256616E+04  mag=     5.0000
   8 F= -.25661565E+04 E0= -.25661565E+04  d E =-.256616E+04  mag=     5.0000
   1 F= -.25661570E+04 E0= -.25661570E+04  d E =-.363757E-43  mag=     5.0000

       N       E                     dE             d eps       ncg     rms          rms(c)
...
DAV:   4    -0.256615551405E+04    0.22069E-01   -0.12496E-01  2008   0.606E-01    0.577E-01
DAV:   5    -0.256615843461E+04   -0.29206E-02   -0.45454E-02  2648   0.344E-01    0.482E-01
DAV:   6    -0.256615831832E+04    0.11629E-03   -0.25520E-03  2072   0.126E-01    0.298E-01
DAV:   7    -0.256615706639E+04    0.12519E-02   -0.25734E-03  1632   0.123E-01    0.125E-01
DAV:   8    -0.256615699742E+04    0.68977E-04   -0.20621E-03  1816   0.875E-02    0.782E-02
DAV:   9    -0.256615698013E+04    0.17283E-04   -0.23258E-04   960   0.437E-02
   1 F= -.25661570E+04 E0= -.25661570E+04  d E =-.363757E-43  mag=     5.0000

  free  energy   TOTEN  =     -2566.15698013 eV
  energy  without entropy=    -2566.15698013  energy(sigma->0) =    -2566.15698013
```

At this charge every ion could keep its nominal one. It started from PET-MAD's structure, slightly shaken. In 10 steps F fell by 0.29 eV, E0 ended at −2566.1570 eV, and the largest force ended at 0.017 eV/Å. The cell's moment is 5.00 μB, against 0.00 without the defect. The relaxation and the second sampling of k took 58 min of wall time on 16 CPU cores.

Its atoms are Cl 1 to 8, Sc 9 to 11, Fe 12 to 16, Br 17 to 64 and Tl 65 to 96. These are the relaxed atoms nearest to the defect, and any others that moved far, with the moments that VASP found in their spheres.

| Atom | From the defect (Å) | Offset x, y, z (Å) | Moved (Å) | Moment (μB) |
|---|---|---|---|---|
| Fe12 (the defect's) | 0.00 | 0.00 0.00 0.00 | 0.00 | 4.08 |
| Cl2 | 2.35 | −0.62 −1.69 −1.51 | 0.13 | 0.10 |
| Cl4 | 2.35 | 0.63 1.69 1.50 | 0.13 | 0.10 |
| Br61 | 2.58 | −0.80 −1.51 1.94 | 0.09 | 0.10 |
| Br53 | 2.59 | 0.80 1.51 −1.94 | 0.10 | 0.10 |
| Br44 | 2.61 | 2.39 −1.06 0.12 | 0.08 | 0.09 |
| Br46 | 2.61 | −2.39 1.06 −0.12 | 0.08 | 0.09 |
| Tl70 | 4.11 | −3.60 −1.97 −0.22 | 0.05 | 0.00 |
| Tl72 | 4.11 | 3.60 1.97 0.21 | 0.06 | 0.00 |
| Tl75 | 4.12 | −2.12 1.29 3.29 | 0.04 | 0.00 |
| Tl76 | 4.12 | 2.12 −1.29 −3.29 | 0.04 | 0.00 |
| Tl95 | 4.16 | 1.00 −4.03 0.25 | 0.03 | 0.00 |
| Tl93 | 4.16 | −0.99 4.03 −0.26 | 0.03 | 0.00 |
| Tl89 | 4.55 | 2.33 −1.97 3.37 | 0.05 | 0.00 |

VASP's levels round the last filled one were these, in eV.

```
 spin component 1
 k-point     1 :       0.2300    0.2700    0.2500
  band No.  band energies     occupation
    438       0.9086      1.00000
    439       0.9358      1.00000
    440       0.9767      1.00000
    441       0.9892      1.00000
    442       1.0130      1.00000
    443       1.0273      1.00000
    444       2.6008      0.00000
    445       2.6153      0.00000
    446       2.6400      0.00000
    447       2.6452      0.00000
    448       2.6544      0.00000
    449       2.6586      0.00000
 spin component 2
 k-point     1 :       0.2300    0.2700    0.2500
  band No.  band energies     occupation
    433       0.8980      1.00000
    434       0.9341      1.00000
    435       0.9784      1.00000
    436       0.9825      1.00000
    437       1.0120      1.00000
    438       1.0313      1.00000
    439       2.5326      0.00000
    440       2.5766      0.00000
    441       2.6001      0.00000
    442       2.6068      0.00000
    443       2.6218      0.00000
    444       2.6418      0.00000
```

The mean potential at the atoms differs from the perfect cell's so that +0.018 eV is added to each, and the perfect cell's highest filled level, 1.054 eV, is taken away. The shares are from VASP's projections on the atoms.

| Spin | Band | Level (eV) | Filling | Atoms spanned | Largest shares |
|---|---|---|---|---|---|
| up | 443 | −0.01 | 1.00 | 51.4 | Br63 4%, Br40 4%, Br50 4% |
| up | 444 | 1.56 | 0.00 | 2.9 | Fe14 53%, Fe16 26%, Br33 4% |
| down | 438 | −0.01 | 1.00 | 52.4 | Br26 4%, Br25 4%, Br63 4% |
| down | 439 | 1.50 | 0.00 | 2.1 | Fe12 68%, Br44 6%, Br46 6% |

E_defect − E_perfect = −2566.1570 − (−2569.3831) = 3.226 eV.

With the second sampling of k the same atoms gave this.

```
   1 F= -.25661446E+04 E0= -.25661446E+04  d E =-.252152E-20  mag=     5.0000
```

There the difference is −2566.1446 − (−2569.3725) = 3.228 eV. The error bar is √(0.002² + 0.001²), which is rounded to 0.01 eV.

Against the pure elements, with E_F = 0, E_f = 3.226 + (−11.085) − (−12.375) = 4.52 ± 0.01 eV. It becomes 4.52 + (−7.38) − (−2.89) = 0.02 eV when fixed by the rival phases.

##### Charge −1

VASP printed this energy after each step of the relaxation, in eV, and then these last iterations.

```
   1 F= -.25639553E+04 E0= -.25639553E+04  d E =-.655626E-16  mag=     4.0001
   1 F= -.25642940E+04 E0= -.25642940E+04  d E =-.256429E+04  mag=     3.9955
   2 F= -.25643254E+04 E0= -.25643254E+04  d E =-.256433E+04  mag=     3.9948
   3 F= -.25643314E+04 E0= -.25643314E+04  d E =-.256433E+04  mag=     3.9974
   4 F= -.25643335E+04 E0= -.25643335E+04  d E =-.256433E+04  mag=     4.0002
   5 F= -.25643254E+04 E0= -.25643254E+04  d E =-.256433E+04  mag=     4.0036
   6 F= -.25643345E+04 E0= -.25643345E+04  d E =-.256433E+04  mag=     4.0006
   7 F= -.25643211E+04 E0= -.25643211E+04  d E =-.256432E+04  mag=     3.9970
   8 F= -.25643363E+04 E0= -.25643363E+04  d E =-.256434E+04  mag=     4.0000
   1 F= -.25643371E+04 E0= -.25643371E+04  d E =-.462439E-15  mag=     4.0000

       N       E                     dE             d eps       ncg     rms          rms(c)
...
DAV:   4    -0.256432806864E+04    0.46736E-01   -0.48986E-01  1944   0.107E+00    0.938E-01
DAV:   5    -0.256434151414E+04   -0.13445E-01   -0.14183E-01  2528   0.631E-01    0.908E-01
DAV:   6    -0.256434096389E+04    0.55025E-03   -0.87584E-03  2264   0.210E-01    0.589E-01
DAV:   7    -0.256433726863E+04    0.36953E-02   -0.87282E-03  1976   0.173E-01    0.344E-01
DAV:   8    -0.256433707580E+04    0.19284E-03   -0.69771E-03  1952   0.155E-01    0.112E-01
DAV:   9    -0.256433708461E+04   -0.88134E-05   -0.10809E-03  1416   0.701E-02
   1 F= -.25643371E+04 E0= -.25643371E+04  d E =-.462439E-15  mag=     4.0000

  free  energy   TOTEN  =     -2564.33708461 eV
  energy  without entropy=    -2564.33708461  energy(sigma->0) =    -2564.33708461
```

It has 1 electron more than the nominal charges would give. It started from the perfect crystal's positions, with the bonds round one or two ions bent to hold the extra charge, slightly shaken. In 10 steps F fell by 0.38 eV, E0 ended at −2564.3371 eV, and the largest force ended at 0.017 eV/Å. The cell's moment is 4.00 μB, against 0.00 without the defect. The relaxation and the second sampling of k took 56 min of wall time on 16 CPU cores.

Its atoms are Cl 1 to 8, Sc 9 to 11, Fe 12 to 16, Br 17 to 64 and Tl 65 to 96. These are the relaxed atoms nearest to the defect, and any others that moved far, with the moments that VASP found in their spheres.

| Atom | From the defect (Å) | Offset x, y, z (Å) | Moved (Å) | Moment (μB) |
|---|---|---|---|---|
| Fe12 (the defect's) | 0.00 | 0.00 0.00 0.00 | 0.00 | 3.69 |
| Cl4 | 2.48 | 0.63 1.82 1.55 | 0.02 | 0.02 |
| Cl2 | 2.48 | −0.63 −1.82 −1.55 | 0.02 | 0.02 |
| Br61 | 2.65 | −0.81 −1.56 1.99 | 0.04 | 0.03 |
| Br53 | 2.65 | 0.81 1.56 −1.99 | 0.04 | 0.03 |
| Br46 | 2.71 | −2.47 1.09 −0.13 | 0.03 | 0.02 |
| Br44 | 2.71 | 2.47 −1.09 0.13 | 0.03 | 0.02 |
| Tl72 | 3.98 | 3.48 1.93 0.22 | 0.18 | 0.00 |
| Tl70 | 3.98 | −3.48 −1.93 −0.22 | 0.18 | 0.00 |
| Tl76 | 4.01 | 2.04 −1.26 −3.21 | 0.14 | 0.00 |
| Tl75 | 4.01 | −2.04 1.26 3.22 | 0.14 | 0.00 |
| Tl95 | 4.08 | 0.97 −3.95 0.23 | 0.11 | 0.00 |
| Tl93 | 4.08 | −0.97 3.96 −0.23 | 0.10 | 0.00 |
| Tl89 | 4.49 | 2.30 −1.95 3.34 | 0.09 | 0.00 |

VASP's levels round the last filled one were these, in eV.

```
 spin component 1
 k-point     1 :       0.2300    0.2700    0.2500
  band No.  band energies     occupation
    438       0.9307      1.00000
    439       0.9365      1.00000
    440       0.9870      1.00000
    441       0.9981      1.00000
    442       1.0149      1.00000
    443       1.0438      1.00000
    444       2.5673      0.00000
    445       2.5812      0.00000
    446       2.6044      0.00000
    447       2.6079      0.00000
    448       2.6209      0.00000
    449       2.6232      0.00000
 spin component 2
 k-point     1 :       0.2300    0.2700    0.2500
  band No.  band energies     occupation
    434       0.9266      1.00000
    435       0.9645      1.00000
    436       0.9919      1.00000
    437       1.0027      1.00000
    438       1.0301      1.00000
    439       1.4881      1.00000
    440       2.5760      0.00000
    441       2.5899      0.00000
    442       2.6124      0.00000
    443       2.6150      0.00000
    444       2.6267      0.00000
    445       2.6304      0.00000
```

The mean potential at the atoms differs from the perfect cell's so that +0.012 eV is added to each, and the perfect cell's highest filled level, 1.054 eV, is taken away. The shares are from VASP's projections on the atoms.

| Spin | Band | Level (eV) | Filling | Atoms spanned | Largest shares |
|---|---|---|---|---|---|
| up | 443 | 0.00 | 1.00 | 48.8 | Br63 5%, Br64 5%, Br50 5% |
| up | 444 | 1.53 | 0.00 | 3.1 | Fe14 43%, Fe16 36%, Br55 3% |
| down | 439 | 0.45 | 1.00 | 1.5 | Fe12 80%, Cl2 3%, Cl4 3% |
| down | 440 | 1.53 | 0.00 | 3 | Fe13 48%, Fe15 32%, Br58 3% |

VASP's potentials at the atoms were these, in eV.

```
       1 -96.3246       2 -95.9996       3 -96.3237       4 -95.9995       5 -96.3170
       6 -96.3733       7 -96.3182       8 -96.3718       9 -53.9880      10 -53.9836
      11 -54.0262      12 -52.6328      13 -55.4850      14 -55.4911      15 -55.4825
      16 -55.4899      17 -67.9383      18 -67.7939      19 -68.1001      20 -68.0848
      21 -68.0992      22 -68.0857      23 -67.9348      24 -67.7930      25 -67.2376
      26 -67.2361      27 -67.9389      28 -67.9138      29 -67.8088      30 -67.9319
      31 -68.1513      32 -68.1580      33 -68.1524      34 -68.1551      35 -67.9398
      36 -67.9148      37 -67.8087      38 -67.9305      39 -67.2644      40 -67.2646
      41 -67.9411      42 -67.7300      43 -68.0632      44 -67.8232      45 -68.0630
      46 -67.8175      47 -67.9456      48 -67.7291      49 -67.2833      50 -67.2833
      51 -67.9389      52 -67.9151      53 -67.5912      54 -67.9517      55 -68.1499
      56 -68.1476      57 -68.1499      58 -68.1463      59 -67.9377      60 -67.9148
      61 -67.5908      62 -67.9528      63 -67.2183      64 -67.2226      65 -92.6552
      66 -92.5893      67 -92.5061      68 -92.5077      69 -92.5855      70 -92.4843
      71 -92.5882      72 -92.4865      73 -92.6535      74 -92.5916      75 -92.3851
      76 -92.3866      77 -92.5960      78 -92.5832      79 -92.5985      80 -92.5821
      81 -92.5769      82 -92.6476      83 -92.4850      84 -92.4807      85 -92.5987
      86 -92.5456      87 -92.5971      88 -92.5436      89 -92.5776      90 -92.6444
      91 -92.5103      92 -92.5110      93 -92.4889      94 -92.5729      95 -92.4869
      96 -92.5736
```

The point-charge model gives +0.088 eV for the images. Beyond 7.62 Å the 36 far atoms' potentials differ from the model's by +0.021 V, with a scatter of 0.014 V. So E_corr = 0.088 − (−1)(0.021) = +0.108 eV.

E_defect − E_perfect = −2564.3371 − (−2569.3831) = 5.046 eV.

With the second sampling of k the same atoms gave this.

```
   1 F= -.25643217E+04 E0= -.25643217E+04  d E =-.457873E-16  mag=     4.0000
```

There the difference is −2564.3217 − (−2569.3725) = 5.051 eV. The error bar is √(0.005² + 0.014² + 0.001²), which is rounded to 0.02 eV.

Against the pure elements, with E_F = 0, E_f = 5.046 + (0.108) + (−11.085) − (−12.375) + (−1)(1.117) = 5.33 ± 0.02 eV. It becomes 5.33 + (−7.38) − (−2.89) = 0.83 eV when fixed by the rival phases.

##### Its transition levels

Its lowest states cross where E_F = (5.33 − (4.52))/1 = 0.81 eV, from 0 to −1.

#### The Fe-on-Tl antisite, on site Tl1

##### Charge +2

VASP printed this energy after each step of the relaxation, in eV, and then these last iterations.

```
   1 F= -.25290810E+04 E0= -.25290777E+04  d E =-.658216E-02  mag=     5.0000
   1 F= -.25298843E+04 E0= -.25298824E+04  d E =-.252988E+04  mag=     5.0000
   2 F= -.25303730E+04 E0= -.25303718E+04  d E =-.253037E+04  mag=     5.0000
   3 F= -.25306668E+04 E0= -.25306662E+04  d E =-.253067E+04  mag=     5.0000
   4 F= -.25308363E+04 E0= -.25308361E+04  d E =-.253084E+04  mag=     5.0000
   5 F= -.25308668E+04 E0= -.25308665E+04  d E =-.253087E+04  mag=     5.0000
   6 F= -.25310916E+04 E0= -.25310915E+04  d E =-.253109E+04  mag=     5.0000
   7 F= -.25312069E+04 E0= -.25312068E+04  d E =-.253121E+04  mag=     5.0000
   8 F= -.25313245E+04 E0= -.25313244E+04  d E =-.253132E+04  mag=     5.0000
   9 F= -.25313926E+04 E0= -.25313925E+04  d E =-.253139E+04  mag=     5.0000
  10 F= -.25314279E+04 E0= -.25314278E+04  d E =-.253143E+04  mag=     5.0000
  11 F= -.25314215E+04 E0= -.25314214E+04  d E =-.253142E+04  mag=     5.0000
  12 F= -.25314955E+04 E0= -.25314954E+04  d E =-.253150E+04  mag=     5.0000
  13 F= -.25314712E+04 E0= -.25314711E+04  d E =-.253147E+04  mag=     5.0000
  14 F= -.25315301E+04 E0= -.25315300E+04  d E =-.253153E+04  mag=     5.0000
  15 F= -.25315374E+04 E0= -.25315374E+04  d E =-.253154E+04  mag=     5.0000
  16 F= -.25315382E+04 E0= -.25315381E+04  d E =-.253154E+04  mag=     5.0000
  17 F= -.25314881E+04 E0= -.25314879E+04  d E =-.253149E+04  mag=     5.0000
  18 F= -.25315281E+04 E0= -.25315280E+04  d E =-.253153E+04  mag=     5.0000
  19 F= -.25314788E+04 E0= -.25314787E+04  d E =-.253148E+04  mag=     5.0000
  20 F= -.25315315E+04 E0= -.25315315E+04  d E =-.253153E+04  mag=     5.0000
  21 F= -.25315429E+04 E0= -.25315428E+04  d E =-.253154E+04  mag=     5.0000
  22 F= -.25314621E+04 E0= -.25314619E+04  d E =-.253146E+04  mag=     5.0000
   1 F= -.25315453E+04 E0= -.25315452E+04  d E =-.227326E-03  mag=     5.0000
   1 F= -.25315463E+04 E0= -.25315462E+04  d E =-.210129E-03  mag=     5.0000
   1 F= -.25315582E+04 E0= -.25315581E+04  d E =-.253156E+04  mag=     5.0000
   2 F= -.25315461E+04 E0= -.25315459E+04  d E =-.253155E+04  mag=     5.0000
   3 F= -.25315531E+04 E0= -.25315530E+04  d E =-.253155E+04  mag=     5.0000
   4 F= -.25314262E+04 E0= -.25314260E+04  d E =-.253143E+04  mag=     5.0000
   5 F= -.25315539E+04 E0= -.25315538E+04  d E =-.253155E+04  mag=     5.0000
   6 F= -.25315512E+04 E0= -.25315510E+04  d E =-.253155E+04  mag=     5.0000
   7 F= -.25315567E+04 E0= -.25315564E+04  d E =-.253156E+04  mag=     5.0000
   8 F= -.25315237E+04 E0= -.25315229E+04  d E =-.253152E+04  mag=     5.0000
   9 F= -.25315583E+04 E0= -.25315578E+04  d E =-.253156E+04  mag=     5.0000
  10 F= -.25314953E+04 E0= -.25314944E+04  d E =-.253150E+04  mag=     5.0000
  11 F= -.25313363E+04 E0= -.25313337E+04  d E =-.253134E+04  mag=     5.0000
  12 F= -.25314954E+04 E0= -.25314938E+04  d E =-.253150E+04  mag=     5.0000
   1 F= -.25315001E+04 E0= -.25314992E+04  d E =-.184073E-02  mag=     5.0000
   1 F= -.25315610E+04 E0= -.25315607E+04  d E =-.569009E-03  mag=     5.0000

       N       E                     dE             d eps       ncg     rms          rms(c)
DAV:   1    -0.253156101523E+04   -0.25316E+04   -0.31601E-04   984   0.614E-02    0.582E-02
DAV:   2    -0.253156102358E+04   -0.83514E-05   -0.13768E-04   984   0.355E-02    0.377E-02
DAV:   3    -0.253156102794E+04   -0.43653E-05   -0.51980E-05   976   0.221E-02
   1 F= -.25315610E+04 E0= -.25315607E+04  d E =-.569009E-03  mag=     5.0000

  free  energy   TOTEN  =     -2531.56102794 eV
  energy  without entropy=    -2531.56045893  energy(sigma->0) =    -2531.56074344
```

It started from the perfect crystal's positions, slightly shaken. In 39 steps F fell by 2.48 eV, E0 ended at −2531.5607 eV, and the largest force ended at 0.088 eV/Å. The cell's moment is 5.00 μB, against 0.00 without the defect. The last 15 of those steps, a run of their own, and the second sampling of k took 416 min of wall time on 16 CPU cores.

Its atoms are Cl 1 to 8, Sc 9 to 12, Fe 13 to 17, Br 18 to 65 and Tl 66 to 96. These are the relaxed atoms nearest to the defect, and any others that moved far, with the moments that VASP found in their spheres.

| Atom | From the defect (Å) | Offset x, y, z (Å) | Moved (Å) | Moment (μB) |
|---|---|---|---|---|
| Fe15 (the defect's) | 0.00 | 0.00 0.00 0.00 | 0.97 | 3.70 |
| Br41 | 2.44 | 1.87 1.47 0.54 | 1.45 | 0.05 |
| Br26 | 2.47 | −0.62 −2.30 0.66 | 0.97 | 0.04 |
| Br48 | 2.58 | −2.45 0.29 −0.75 | 0.32 | 0.12 |
| Br33 | 2.64 | 0.66 0.35 −2.53 | 0.26 | 0.10 |
| Cl1 | 3.42 | −1.07 2.20 2.39 | 0.14 | 0.01 |
| Fe13 | 3.66 | −1.65 1.67 −2.81 | 0.17 | 4.04 |
| Br37 | 3.73 | −0.92 3.44 −1.13 | 0.15 | 0.12 |
| Tl71 | 3.83 | −0.58 −2.64 −2.70 | 0.35 | 0.00 |
| Br36 | 3.90 | 2.48 −2.82 −1.04 | 0.10 | −0.10 |
| Br23 | 4.00 | 0.70 −1.02 3.80 | 0.11 | 0.00 |
| Tl77 | 4.62 | 1.97 1.86 3.74 | 0.12 | 0.00 |
| Br30 | 4.76 | 4.24 −0.74 2.02 | 0.37 | 0.03 |
| Tl80 | 4.79 | 2.05 3.53 −2.51 | 0.10 | 0.01 |
| Tl83 | 4.86 | −3.75 3.02 0.64 | 0.38 | 0.01 |
| Tl66 | 6.31 | 0.67 6.24 0.58 | 0.31 | 0.00 |
| Tl82 | 6.53 | 0.93 −6.43 0.67 | 0.34 | 0.00 |

VASP's levels round the last filled one were these, in eV.

```
 spin component 1
 k-point     1 :       0.2300    0.2700    0.2500
  band No.  band energies     occupation
    436       0.8228      1.00000
    437       0.8514      1.00000
    438       0.8778      1.00000
    439       0.9077      1.00000
    440       0.9471      1.00000
    441       0.9870      1.00000
    442       2.5475      0.00000
    443       2.5773      0.00000
    444       2.5914      0.00000
    445       2.6081      0.00000
    446       2.6131      0.00000
    447       2.6568      0.00000
 spin component 2
 k-point     1 :       0.2300    0.2700    0.2500
  band No.  band energies     occupation
    431       0.8492      1.00000
    432       0.8698      1.00000
    433       0.9112      1.00000
    434       0.9164      1.00000
    435       0.9610      0.99986
    436       0.9777      0.99292
    437       1.0470      0.00722
    438       2.4915      0.00000
    439       2.5136      0.00000
    440       2.5336      0.00000
    441       2.5737      0.00000
    442       2.6015      0.00000
```

The mean potential at the atoms differs from the perfect cell's so that +0.072 eV is added to each, and the perfect cell's highest filled level, 1.054 eV, is taken away. The shares are from VASP's projections on the atoms.

| Spin | Band | Level (eV) | Filling | Atoms spanned | Largest shares |
|---|---|---|---|---|---|
| up | 441 | 0.00 | 1.00 | 43.2 | Br50 5%, Br40 5%, Br51 4% |
| up | 442 | 1.57 | 0.00 | 1.9 | Fe17 72%, Br32 6%, Br58 6% |
| down | 436 | 0.00 | 0.99 | 15.2 | Fe15 22%, Br27 5%, Br65 5% |
| down | 437 | 0.06 | 0.01 | 36.3 | Br50 8%, Tl92 5%, Br40 5% |

The defect, or an ion beside it, has taken one or more electrons from the host, each of which leaves a hole. The orbital that holds the hole, or part of it, spans 36.3 atoms and lies near the valence band's edge, so the hole has gone to the band. From this start the defect doesn't localise that carrier, so this isn't counted as a charge state of its own. The carrier is taken as free, which leaves out any weaker binding.

##### Charge +1

VASP printed this energy after each step of the relaxation, in eV, and then these last iterations.

```
   1 F= -.25272261E+04 E0= -.25272261E+04  d E =-.794426E-10  mag=     3.9983
   1 F= -.25283691E+04 E0= -.25283691E+04  d E =-.329992E-54  mag=     4.0169
   1 F= -.25290592E+04 E0= -.25290592E+04  d E =-.414688E-52  mag=     4.0126
   1 F= -.25295097E+04 E0= -.25295097E+04  d E =-.765589E-13  mag=     4.0026
   1 F= -.25298362E+04 E0= -.25298362E+04  d E =-.342168E-52  mag=     4.0023
   1 F= -.25298559E+04 E0= -.25298559E+04  d E =-.836321E-52  mag=     4.0003
   1 F= -.25300048E+04 E0= -.25300048E+04  d E =-.466001E-61  mag=     4.0008
   1 F= -.25300415E+04 E0= -.25300415E+04  d E =-.248155E-18  mag=     3.9998
   1 F= -.25301335E+04 E0= -.25301335E+04  d E =-.347413E-18  mag=     4.0000
   1 F= -.25301730E+04 E0= -.25301730E+04  d E =-.581281E-18  mag=     4.0042
   1 F= -.25302491E+04 E0= -.25302491E+04  d E =-.165901E-21  mag=     4.0000
   1 F= -.25303157E+04 E0= -.25303157E+04  d E =-.159387E-18  mag=     4.0056
   1 F= -.25303896E+04 E0= -.25303896E+04  d E =-.344569E-18  mag=     4.0004
   1 F= -.25304281E+04 E0= -.25304281E+04  d E =-.766315E-14  mag=     4.0010
   1 F= -.25304708E+04 E0= -.25304708E+04  d E =-.312257E-19  mag=     3.9983
   1 F= -.25305060E+04 E0= -.25305060E+04  d E =-.196303E-18  mag=     4.0000
   1 F= -.25305275E+04 E0= -.25305275E+04  d E =-.193366E-17  mag=     4.0000
   1 F= -.25305363E+04 E0= -.25305363E+04  d E =-.258840E-18  mag=     4.0000
   1 F= -.25305378E+04 E0= -.25305378E+04  d E =-.168227E-12  mag=     4.0000
   1 F= -.25305471E+04 E0= -.25305471E+04  d E =-.893079E-21  mag=     4.0000
   1 F= -.25301994E+04 E0= -.25301994E+04  d E =-.193745E-15  mag=     4.0000
   1 F= -.25305532E+04 E0= -.25305532E+04  d E =-.431053E-15  mag=     3.9993

       N       E                     dE             d eps       ncg     rms          rms(c)
...
DAV:  16    -0.253055362518E+04    0.42758E-02   -0.21151E-02  2376   0.411E-01    0.420E-01
DAV:  17    -0.253055445455E+04   -0.82937E-03   -0.14611E-02  2488   0.244E-01    0.272E-01
DAV:  18    -0.253055400298E+04    0.45158E-03   -0.21088E-03  2032   0.123E-01    0.167E-01
DAV:  19    -0.253055331788E+04    0.68510E-03   -0.22331E-03  1896   0.179E-01    0.128E-01
DAV:  20    -0.253055300743E+04    0.31045E-03   -0.33339E-03  2152   0.149E-01    0.138E-01
DAV:  21    -0.253055317060E+04   -0.16317E-03   -0.13059E-03  1560   0.790E-02
   1 F= -.25305532E+04 E0= -.25305532E+04  d E =-.431053E-15  mag=     3.9993

  free  energy   TOTEN  =     -2530.55317060 eV
  energy  without entropy=    -2530.55317060  energy(sigma->0) =    -2530.55317060
```

It has 1 electron more than the nominal charges would give. It started from the perfect crystal's positions, with the bonds round one or two ions bent to hold the extra charge, slightly shaken. In 22 steps F fell by 3.33 eV, E0 ended at −2530.5532 eV, and the largest force ended at 0.047 eV/Å. The cell's moment is 4.00 μB, against 0.00 without the defect. The relaxation and the second sampling of k took 381 min of wall time on 16 CPU cores.

Its atoms are Cl 1 to 8, Sc 9 to 12, Fe 13 to 17, Br 18 to 65 and Tl 66 to 96. These are the relaxed atoms nearest to the defect, and any others that moved far, with the moments that VASP found in their spheres.

| Atom | From the defect (Å) | Offset x, y, z (Å) | Moved (Å) | Moment (μB) |
|---|---|---|---|---|
| Fe15 (the defect's) | 0.00 | 0.00 0.00 0.00 | 0.98 | 3.68 |
| Br41 | 2.46 | 1.93 1.45 0.46 | 1.33 | 0.04 |
| Br26 | 2.50 | −0.61 −2.30 0.76 | 1.09 | 0.04 |
| Br48 | 2.59 | −2.46 0.14 −0.80 | 0.31 | 0.11 |
| Br33 | 2.66 | 0.64 0.26 −2.57 | 0.24 | 0.10 |
| Cl1 | 3.27 | −1.02 2.05 2.34 | 0.12 | 0.00 |
| Br37 | 3.62 | −0.93 3.30 −1.17 | 0.16 | 0.11 |
| Fe13 | 3.65 | −1.66 1.55 −2.86 | 0.20 | 4.04 |
| Tl71 | 3.83 | −0.56 −2.75 −2.61 | 0.25 | −0.01 |
| Br36 | 3.97 | 2.38 −2.99 −1.06 | 0.12 | −0.12 |
| Br23 | 4.13 | 0.71 −1.12 3.91 | 0.12 | 0.00 |
| Tl77 | 4.56 | 2.03 1.73 3.70 | 0.09 | 0.00 |
| Tl80 | 4.72 | 2.05 3.43 −2.51 | 0.07 | 0.01 |
| Br30 | 4.74 | 4.18 −0.78 2.08 | 0.30 | 0.00 |
| Tl83 | 4.78 | −3.77 2.88 0.60 | 0.37 | 0.00 |

VASP's levels round the last filled one were these, in eV.

```
 spin component 1
 k-point     1 :       0.2300    0.2700    0.2500
  band No.  band energies     occupation
    436       0.8677      1.00000
    437       0.8866      1.00000
    438       0.9205      1.00000
    439       0.9525      1.00000
    440       0.9853      1.00000
    441       1.0147      1.00000
    442       2.5471      0.00000
    443       2.5863      0.00000
    444       2.5950      0.00000
    445       2.6079      0.00000
    446       2.6384      0.00000
    447       2.6707      0.00000
 spin component 2
 k-point     1 :       0.2300    0.2700    0.2500
  band No.  band energies     occupation
    432       0.8849      1.00000
    433       0.9184      1.00000
    434       0.9440      1.00000
    435       0.9540      1.00000
    436       0.9737      1.00000
    437       1.0187      1.00000
    438       2.5072      0.00000
    439       2.5197      0.00000
    440       2.5469      0.00000
    441       2.5716      0.00000
    442       2.5952      0.00000
    443       2.6178      0.00000
```

The mean potential at the atoms differs from the perfect cell's so that +0.055 eV is added to each, and the perfect cell's highest filled level, 1.054 eV, is taken away. The shares are from VASP's projections on the atoms.

| Spin | Band | Level (eV) | Filling | Atoms spanned | Largest shares |
|---|---|---|---|---|---|
| up | 441 | 0.02 | 1.00 | 38.9 | Br40 6%, Br51 6%, Br27 6% |
| up | 442 | 1.55 | 0.00 | 1.7 | Fe17 77%, Br32 6%, Br58 6% |
| down | 437 | 0.02 | 1.00 | 36.9 | Br27 7%, Br40 7%, Br51 6% |
| down | 438 | 1.51 | 0.00 | 1.3 | Fe13 88% |

VASP's potentials at the atoms were these, in eV.

```
       1 -96.2992       2 -96.3748       3 -96.3190       4 -96.3298       5 -96.3903
       6 -96.3178       7 -96.3814       8 -96.3005       9 -54.0467      10 -53.9953
      11 -53.9855      12 -53.9203      13 -55.5561      14 -55.4468      15 -53.1440
      16 -55.4985      17 -55.5205      18 -68.0999      19 -67.8104      20 -68.0563
      21 -68.0073      22 -68.0448      23 -67.9536      24 -67.9627      25 -67.7929
      26 -67.6958      27 -67.2032      28 -67.9543      29 -67.9119      30 -67.6115
      31 -67.9242      32 -68.1911      33 -68.4900      34 -68.1467      35 -68.1491
      36 -67.8575      37 -67.9734      38 -67.7329      39 -67.9307      40 -67.2321
      41 -67.7263      42 -67.9463      43 -67.8125      44 -68.0863      45 -68.0875
      46 -68.1481      47 -68.0808      48 -68.3305      49 -67.7850      50 -67.3426
      51 -67.2324      52 -67.8994      53 -67.9647      54 -67.7875      55 -67.9558
      56 -68.1482      57 -68.1697      58 -68.1636      59 -68.2596      60 -67.9640
      61 -67.9423      62 -67.8039      63 -67.9265      64 -67.2310      65 -67.3842
      66 -92.6301      67 -92.7572      68 -92.5018      69 -92.5071      70 -92.5828
      71 -92.7389      72 -92.4734      73 -92.5454      74 -92.5867      75 -92.4311
      76 -92.7140      77 -92.5350      78 -92.5411      79 -92.4821      80 -92.7726
      81 -92.5833      82 -92.7237      83 -92.4671      84 -92.4593      85 -92.5220
      86 -92.7256      87 -92.6018      88 -92.4704      89 -92.5786      90 -92.5909
      91 -92.3836      92 -92.3979      93 -92.5860      94 -92.5909      95 -92.5293
      96 -92.6140
```

The point-charge model gives +0.088 eV for the images. Beyond 7.62 Å the 39 far atoms' potentials differ from the model's by +0.058 V, with a scatter of 0.043 V. So E_corr = 0.088 − (+1)(0.058) = +0.029 eV.

E_defect − E_perfect = −2530.5532 − (−2569.3831) = 38.830 eV.

With the second sampling of k the same atoms gave this.

```
   1 F= -.25304701E+04 E0= -.25304701E+04  d E =-.279970E-13  mag=     4.0000
```

There the difference is −2530.4701 − (−2569.3725) = 38.902 eV. The error bar is √(0.073² + 0.043² + 0.002²), which is rounded to 0.09 eV.

Against the pure elements, with E_F = 0, E_f = 38.830 + (0.029) + (−52.817) − (−12.375) + (+1)(1.117) = −0.47 ± 0.09 eV. It becomes −0.47 + (−1.68) − (−2.89) = 0.74 eV when fixed by the rival phases.

#### The Br vacancy, on site Br5

##### Charge +1

VASP printed this energy after each step of the relaxation, in eV, and then these last iterations.

```
   1 F= -.25569651E+04 E0= -.25569651E+04  d E =-.264889E-47  mag=    -0.0000
   1 F= -.25572179E+04 E0= -.25572179E+04  d E =-.255722E+04  mag=    -0.0000
   2 F= -.25572601E+04 E0= -.25572601E+04  d E =-.255726E+04  mag=    -0.0000
   3 F= -.25572805E+04 E0= -.25572805E+04  d E =-.255728E+04  mag=    -0.0000
   4 F= -.25572843E+04 E0= -.25572843E+04  d E =-.255728E+04  mag=    -0.0000
   5 F= -.25572737E+04 E0= -.25572737E+04  d E =-.255727E+04  mag=    -0.0000
   6 F= -.25572908E+04 E0= -.25572908E+04  d E =-.255729E+04  mag=    -0.0000
   7 F= -.25572848E+04 E0= -.25572848E+04  d E =-.255728E+04  mag=    -0.0000
   8 F= -.25572946E+04 E0= -.25572946E+04  d E =-.255729E+04  mag=    -0.0000
   9 F= -.25572930E+04 E0= -.25572930E+04  d E =-.255729E+04  mag=    -0.0000
  10 F= -.25572991E+04 E0= -.25572991E+04  d E =-.255730E+04  mag=    -0.0000
  11 F= -.25572976E+04 E0= -.25572976E+04  d E =-.255730E+04  mag=    -0.0000
  12 F= -.25572988E+04 E0= -.25572988E+04  d E =-.255730E+04  mag=    -0.0000
  13 F= -.25572843E+04 E0= -.25572843E+04  d E =-.255728E+04  mag=    -0.0000
  14 F= -.25573004E+04 E0= -.25573004E+04  d E =-.255730E+04  mag=    -0.0000
   1 F= -.25572993E+04 E0= -.25572993E+04  d E =-.753975E-45  mag=    -0.0000

       N       E                     dE             d eps       ncg     rms          rms(c)
...
DAV:   5    -0.255731828036E+04   -0.38241E-01   -0.49652E-01  2520   0.114E+00    0.125E+00
DAV:   6    -0.255731291827E+04    0.53621E-02   -0.33734E-02  2488   0.391E-01    0.842E-01
DAV:   7    -0.255730203297E+04    0.10885E-01   -0.30977E-02  2016   0.401E-01    0.557E-01
DAV:   8    -0.255729940230E+04    0.26307E-02   -0.26456E-02  2256   0.349E-01    0.156E-01
DAV:   9    -0.255729949282E+04   -0.90514E-04   -0.61620E-03  2216   0.123E-01    0.162E-01
DAV:  10    -0.255729931394E+04    0.17887E-03   -0.42036E-04  1040   0.420E-02
   1 F= -.25572993E+04 E0= -.25572993E+04  d E =-.753975E-45  mag=    -0.0000

  free  energy   TOTEN  =     -2557.29931394 eV
  energy  without entropy=    -2557.29931394  energy(sigma->0) =    -2557.29931394
```

At this charge every ion could keep its nominal one. It started from the perfect crystal's positions, slightly shaken. In 16 steps F fell by 0.33 eV, E0 ended at −2557.2993 eV, and the largest force ended at 0.033 eV/Å. The cell's moment is 0.00 μB, against 0.00 without the defect. The relaxation and the second sampling of k took 83 min of wall time on 16 CPU cores.

Its atoms are Cl 1 to 8, Sc 9 to 12, Fe 13 to 16, Br 17 to 63 and Tl 64 to 95. These are the relaxed atoms nearest to the defect, and any others that moved far, with the moments that VASP found in their spheres.

| Atom | From the defect (Å) | Offset x, y, z (Å) | Moved (Å) | Moment (μB) |
|---|---|---|---|---|
| Tl75 | 3.35 | −3.35 −0.16 −0.06 | 0.17 | 0.00 |
| Tl85 | 3.44 | 0.41 −0.97 3.27 | 0.25 | 0.00 |
| Tl70 | 3.56 | 0.36 0.80 −3.45 | 0.35 | −0.01 |
| Br34 | 3.61 | 3.15 0.44 −1.71 | 0.16 | −0.11 |
| Br46 | 3.74 | −1.37 3.11 −1.56 | 0.13 | 0.10 |
| Tl81 | 3.75 | 1.80 −3.29 −0.04 | 0.40 | 0.00 |
| Cl6 | 3.75 | 3.26 −0.70 1.72 | 0.08 | 0.00 |
| Br18 | 3.83 | −1.44 −3.30 1.31 | 0.13 | 0.00 |
| Tl64 | 3.84 | 1.75 3.42 −0.16 | 0.33 | 0.00 |
| Br22 | 4.04 | 1.47 2.18 3.07 | 0.09 | 0.00 |
| Br54 | 4.37 | 1.53 −2.36 −3.34 | 0.06 | −0.09 |
| Br43 | 4.45 | −2.84 0.06 3.42 | 0.04 | 0.00 |
| Br56 | 4.58 | −2.93 −0.24 −3.51 | 0.03 | −0.09 |
| Tl71 | 5.08 | −1.69 3.14 3.61 | 0.08 | 0.00 |

VASP's levels round the last filled one were these, in eV.

```
 spin component 1
 k-point     1 :       0.2300    0.2700    0.2500
  band No.  band energies     occupation
    433       0.8420      1.00000
    434       0.8862      1.00000
    435       0.9298      1.00000
    436       0.9488      1.00000
    437       0.9619      1.00000
    438       0.9870      1.00000
    439       2.5734      0.00000
    440       2.5893      0.00000
    441       2.6078      0.00000
    442       2.6240      0.00000
    443       2.6285      0.00000
    444       2.6382      0.00000
 spin component 2
 k-point     1 :       0.2300    0.2700    0.2500
  band No.  band energies     occupation
    433       0.8421      1.00000
    434       0.8927      1.00000
    435       0.9226      1.00000
    436       0.9456      1.00000
    437       0.9682      1.00000
    438       0.9921      1.00000
    439       2.5574      0.00000
    440       2.5894      0.00000
    441       2.5910      0.00000
    442       2.5956      0.00000
    443       2.6181      0.00000
    444       2.6348      0.00000
```

The mean potential at the atoms differs from the perfect cell's so that +0.051 eV is added to each, and the perfect cell's highest filled level, 1.054 eV, is taken away. The shares are from VASP's projections on the atoms.

| Spin | Band | Level (eV) | Filling | Atoms spanned | Largest shares |
|---|---|---|---|---|---|
| up | 438 | −0.02 | 1.00 | 39.7 | Br62 7%, Br49 6%, Br38 5% |
| up | 439 | 1.57 | 0.00 | 2.8 | Fe16 54%, Fe14 25%, Br56 4% |
| down | 438 | −0.01 | 1.00 | 39.9 | Br49 6%, Br62 6%, Br38 6% |
| down | 439 | 1.55 | 0.00 | 1.7 | Fe13 76%, Br57 6%, Br31 5% |

VASP's potentials at the atoms were these, in eV.

```
       1 -96.3777       2 -96.4483       3 -96.3676       4 -96.3873       5 -96.3970
       6 -96.3386       7 -96.4257       8 -96.3627       9 -54.0599      10 -54.0422
      11 -54.0218      12 -54.0374      13 -55.5183      14 -55.4945      15 -55.4850
      16 -55.5006      17 -67.9322      18 -67.7944      19 -68.1063      20 -68.1070
      21 -68.0981      22 -68.0768      23 -67.9288      24 -67.7838      25 -67.2499
      26 -67.9329      27 -67.9170      28 -67.7988      29 -67.9730      30 -68.1442
      31 -68.2341      32 -68.1428      33 -68.1398      34 -67.8773      35 -67.9503
      36 -67.8536      37 -67.9507      38 -67.2590      39 -67.3767      40 -67.9223
      41 -67.7836      42 -68.1333      43 -68.0805      44 -68.2117      45 -68.1031
      46 -67.8970      47 -67.7980      48 -67.2695      49 -67.2644      50 -67.9065
      51 -67.9685      52 -67.8255      53 -67.9332      54 -68.1153      55 -68.1373
      56 -68.1130      57 -68.1740      58 -67.9930      59 -67.9218      60 -67.8152
      61 -67.9561      62 -67.2479      63 -67.4165      64 -92.6234      65 -92.6076
      66 -92.4798      67 -92.4646      68 -92.5110      69 -92.5866      70 -92.7337
      71 -92.5299      72 -92.6032      73 -92.6179      74 -92.4505      75 -92.7515
      76 -92.6017      77 -92.5541      78 -92.5622      79 -92.5713      80 -92.6181
      81 -92.6746      82 -92.4962      83 -92.4330      84 -92.5630      85 -92.7903
      86 -92.5691      87 -92.5684      88 -92.6013      89 -92.5905      90 -92.4529
      91 -92.4658      92 -92.5845      93 -92.5232      94 -92.5452      95 -92.6120
```

The point-charge model gives +0.088 eV for the images. Beyond 7.62 Å the 33 far atoms' potentials differ from the model's by +0.064 V, with a scatter of 0.015 V. So E_corr = 0.088 − (+1)(0.064) = +0.024 eV.

E_defect − E_perfect = −2557.2993 − (−2569.3831) = 12.084 eV.

With the second sampling of k the same atoms gave this.

```
   1 F= -.25572865E+04 E0= -.25572865E+04  d E =-.124268E-12  mag=    -0.0000
```

There the difference is −2557.2865 − (−2569.3725) = 12.086 eV. The error bar is √(0.002² + 0.015² + 0.004²), which is rounded to 0.02 eV.

Against the pure elements, with E_F = 0, E_f = 12.084 + (0.024) + (−13.062) + (+1)(1.117) = 0.16 ± 0.02 eV. It becomes 0.16 + (−0.22) = −0.06 eV when fixed by the rival phases.

##### Charge 0

VASP printed this energy after each step of the relaxation, in eV, and then these last iterations.

```
   1 F= -.25553401E+04 E0= -.25553401E+04  d E =-.165739E-15  mag=     1.0046
   1 F= -.25555276E+04 E0= -.25555276E+04  d E =-.255553E+04  mag=     1.0000
   2 F= -.25555517E+04 E0= -.25555517E+04  d E =-.255555E+04  mag=     1.0000
   3 F= -.25555609E+04 E0= -.25555609E+04  d E =-.255556E+04  mag=     1.0009
   4 F= -.25555621E+04 E0= -.25555621E+04  d E =-.255556E+04  mag=     0.9997
   5 F= -.25555646E+04 E0= -.25555646E+04  d E =-.255556E+04  mag=     1.0000
   6 F= -.25555649E+04 E0= -.25555649E+04  d E =-.255556E+04  mag=     1.0004
   7 F= -.25555662E+04 E0= -.25555662E+04  d E =-.255557E+04  mag=     1.0005
   8 F= -.25555648E+04 E0= -.25555648E+04  d E =-.255556E+04  mag=     0.9989
   9 F= -.25555666E+04 E0= -.25555666E+04  d E =-.255557E+04  mag=     0.9996
  10 F= -.25555574E+04 E0= -.25555574E+04  d E =-.255556E+04  mag=     1.0005
  11 F= -.25555670E+04 E0= -.25555670E+04  d E =-.255557E+04  mag=     0.9999
  12 F= -.25555670E+04 E0= -.25555670E+04  d E =-.255557E+04  mag=     1.0002
   1 F= -.25555682E+04 E0= -.25555682E+04  d E =-.682310E-16  mag=     1.0000

       N       E                     dE             d eps       ncg     rms          rms(c)
...
DAV:   5    -0.255557187983E+04   -0.58065E-02   -0.81370E-02  2448   0.444E-01    0.571E-01
DAV:   6    -0.255557130631E+04    0.57352E-03   -0.54960E-03  2048   0.172E-01    0.405E-01
DAV:   7    -0.255556918622E+04    0.21201E-02   -0.37841E-03  2056   0.205E-01    0.236E-01
DAV:   8    -0.255556827320E+04    0.91302E-03   -0.47387E-03  1808   0.197E-01    0.103E-01
DAV:   9    -0.255556826055E+04    0.12650E-04   -0.22283E-03  1680   0.925E-02    0.108E-01
DAV:  10    -0.255556821665E+04    0.43899E-04   -0.24369E-04   952   0.467E-02
   1 F= -.25555682E+04 E0= -.25555682E+04  d E =-.682310E-16  mag=     1.0000

  free  energy   TOTEN  =     -2555.56821665 eV
  energy  without entropy=    -2555.56821665  energy(sigma->0) =    -2555.56821665
```

It has 1 electron more than the nominal charges would give. It started from PET-MAD's structure, with the bonds round one or two ions bent to hold the extra charge, slightly shaken. In 14 steps F fell by 0.23 eV, E0 ended at −2555.5682 eV, and the largest force ended at 0.021 eV/Å. The cell's moment is 1.00 μB, against 0.00 without the defect. The relaxation and the second sampling of k took 96 min of wall time on 16 CPU cores.

Its atoms are Cl 1 to 8, Sc 9 to 12, Fe 13 to 16, Br 17 to 63 and Tl 64 to 95. These are the relaxed atoms nearest to the defect, and any others that moved far, with the moments that VASP found in their spheres.

| Atom | From the defect (Å) | Offset x, y, z (Å) | Moved (Å) | Moment (μB) |
|---|---|---|---|---|
| Tl75 | 3.32 | −3.31 −0.14 −0.08 | 0.16 | 0.00 |
| Tl85 | 3.47 | 0.42 −0.98 3.30 | 0.29 | 0.00 |
| Br34 | 3.59 | 3.13 0.48 −1.69 | 0.18 | −0.04 |
| Tl70 | 3.61 | 0.47 0.71 −3.51 | 0.44 | 0.00 |
| Cl6 | 3.75 | 3.25 −0.69 1.74 | 0.08 | 0.00 |
| Br46 | 3.76 | −1.38 3.13 −1.56 | 0.12 | 0.10 |
| Tl81 | 3.76 | 1.90 −3.25 −0.09 | 0.41 | 0.00 |
| Tl64 | 3.81 | 1.75 3.39 −0.18 | 0.30 | 0.00 |
| Br18 | 3.82 | −1.43 −3.29 1.31 | 0.14 | 0.00 |
| Br22 | 4.04 | 1.47 2.18 3.07 | 0.09 | 0.00 |
| Br54 | 4.36 | 1.44 −2.40 −3.34 | 0.14 | −0.02 |
| Br43 | 4.43 | −2.83 0.06 3.41 | 0.05 | 0.00 |
| Br56 | 4.59 | −2.93 −0.25 −3.52 | 0.05 | −0.09 |
| Tl71 | 5.08 | −1.69 3.15 3.61 | 0.07 | 0.00 |

VASP's levels round the last filled one were these, in eV.

```
 spin component 1
 k-point     1 :       0.2300    0.2700    0.2500
  band No.  band energies     occupation
    434       0.8806      1.00000
    435       0.9239      1.00000
    436       0.9484      1.00000
    437       0.9872      1.00000
    438       1.0066      1.00000
    439       1.3669      1.00000
    440       2.5578      0.00000
    441       2.5792      0.00000
    442       2.6030      0.00000
    443       2.6610      0.00000
    444       2.7234      0.00000
    445       4.1048      0.00000
 spin component 2
 k-point     1 :       0.2300    0.2700    0.2500
  band No.  band energies     occupation
    433       0.8922      1.00000
    434       0.9013      1.00000
    435       0.9455      1.00000
    436       0.9729      1.00000
    437       0.9903      1.00000
    438       1.0372      1.00000
    439       2.5657      0.00000
    440       2.5931      0.00000
    441       2.5983      0.00000
    442       2.6054      0.00000
    443       2.6284      0.00000
    444       2.6438      0.00000
```

The mean potential at the atoms differs from the perfect cell's so that +0.016 eV is added to each, and the perfect cell's highest filled level, 1.054 eV, is taken away. The shares are from VASP's projections on the atoms.

| Spin | Band | Level (eV) | Filling | Atoms spanned | Largest shares |
|---|---|---|---|---|---|
| up | 439 | 0.33 | 1.00 | 1.5 | Fe14 80%, Br61 4%, Br29 3% |
| up | 440 | 1.52 | 0.00 | 1.6 | Fe16 79%, Br30 6%, Br56 6% |
| down | 438 | 0.00 | 1.00 | 41.4 | Br38 5%, Tl68 5%, Br25 5% |
| down | 439 | 1.53 | 0.00 | 1.7 | Fe13 76%, Br57 5%, Br31 5% |

E_defect − E_perfect = −2555.5682 − (−2569.3831) = 13.815 eV.

With the second sampling of k the same atoms gave this.

```
   1 F= -.25555539E+04 E0= -.25555539E+04  d E =-.113802E-19  mag=     1.0000
```

There the difference is −2555.5539 − (−2569.3725) = 13.819 eV. The error bar is √(0.004² + 0.003²), which is rounded to 0.01 eV.

Against the pure elements, with E_F = 0, E_f = 13.815 + (−13.062) = 0.75 ± 0.01 eV. It becomes 0.75 + (−0.22) = 0.53 eV when fixed by the rival phases.

##### Charge −1

VASP printed this energy after each step of the relaxation, in eV, and then these last iterations.

```
   1 F= -.25532276E+04 E0= -.25532276E+04  d E =-.132030E-20  mag=    -0.0002
   1 F= -.25537075E+04 E0= -.25537075E+04  d E =-.255371E+04  mag=    -0.0001
   2 F= -.25537786E+04 E0= -.25537786E+04  d E =-.255378E+04  mag=     0.0000
   3 F= -.25538079E+04 E0= -.25538079E+04  d E =-.255381E+04  mag=     0.0000
   4 F= -.25538257E+04 E0= -.25538257E+04  d E =-.255383E+04  mag=    -0.0000
   5 F= -.25538312E+04 E0= -.25538312E+04  d E =-.255383E+04  mag=     0.0000
   6 F= -.25538334E+04 E0= -.25538334E+04  d E =-.255383E+04  mag=    -0.0000
   7 F= -.25538357E+04 E0= -.25538357E+04  d E =-.255384E+04  mag=    -0.0000
   1 F= -.25538368E+04 E0= -.25538368E+04  d E =-.114090E-52  mag=    -0.0000
   1 F= -.25535836E+04 E0= -.25535836E+04  d E =-.591862E-25  mag=    -0.0007
   1 F= -.25538368E+04 E0= -.25538368E+04  d E =-.104880E-17  mag=     0.0000

       N       E                     dE             d eps       ncg     rms          rms(c)
...
DAV:  13    -0.255384663105E+04    0.11754E-01   -0.98316E-02  2456   0.957E-01    0.693E-01
DAV:  14    -0.255383874735E+04    0.78837E-02   -0.33063E-02  2184   0.504E-01    0.524E-01
DAV:  15    -0.255383593509E+04    0.28123E-02   -0.35769E-02  2456   0.491E-01    0.620E-01
DAV:  16    -0.255383626172E+04   -0.32663E-03   -0.20921E-02  2416   0.299E-01    0.396E-01
DAV:  17    -0.255383659169E+04   -0.32997E-03   -0.34185E-03  2096   0.131E-01    0.280E-01
DAV:  18    -0.255383676513E+04   -0.17343E-03   -0.97058E-04  1480   0.833E-02
   1 F= -.25538368E+04 E0= -.25538368E+04  d E =-.104880E-17  mag=     0.0000

  free  energy   TOTEN  =     -2553.83676513 eV
  energy  without entropy=    -2553.83676513  energy(sigma->0) =    -2553.83676513
```

It has 2 electrons more than the nominal charges would give. It started from the perfect crystal's positions, with the bonds round one or two ions bent to hold the extra charge, slightly shaken. In 11 steps F fell by 0.61 eV, E0 ended at −2553.8368 eV, and the largest force ended at 0.038 eV/Å. The cell's moment is 0.00 μB, against 0.00 without the defect. The relaxation and the second sampling of k took 111 min of wall time on 16 CPU cores.

Its atoms are Cl 1 to 8, Sc 9 to 12, Fe 13 to 16, Br 17 to 63 and Tl 64 to 95. These are the relaxed atoms nearest to the defect, and any others that moved far, with the moments that VASP found in their spheres.

| Atom | From the defect (Å) | Offset x, y, z (Å) | Moved (Å) | Moment (μB) |
|---|---|---|---|---|
| Tl75 | 3.31 | −3.30 −0.08 −0.11 | 0.20 | 0.00 |
| Tl85 | 3.49 | 0.42 −0.98 3.32 | 0.30 | 0.00 |
| Tl70 | 3.54 | 0.42 0.80 −3.42 | 0.35 | 0.00 |
| Br34 | 3.61 | 3.17 0.47 −1.67 | 0.14 | −0.04 |
| Br46 | 3.68 | −1.41 3.06 −1.49 | 0.17 | 0.03 |
| Cl6 | 3.75 | 3.24 −0.70 1.74 | 0.08 | 0.00 |
| Tl81 | 3.77 | 1.90 −3.25 −0.12 | 0.42 | 0.00 |
| Br18 | 3.79 | −1.42 −3.28 1.28 | 0.17 | 0.00 |
| Tl64 | 3.84 | 1.68 3.44 −0.23 | 0.36 | 0.00 |
| Br22 | 4.03 | 1.46 2.17 3.06 | 0.10 | 0.00 |
| Br54 | 4.34 | 1.43 −2.38 −3.33 | 0.13 | −0.02 |
| Br43 | 4.44 | −2.84 0.07 3.41 | 0.06 | 0.00 |
| Br56 | 4.60 | −2.93 −0.28 −3.53 | 0.06 | −0.09 |
| Tl71 | 5.08 | −1.70 3.16 3.60 | 0.07 | 0.00 |

VASP's levels round the last filled one were these, in eV.

```
 spin component 1
 k-point     1 :       0.2300    0.2700    0.2500
  band No.  band energies     occupation
    434       0.9146      1.00000
    435       0.9568      1.00000
    436       0.9776      1.00000
    437       1.0147      1.00000
    438       1.0412      1.00000
    439       1.3726      1.00000
    440       2.5560      0.00000
    441       2.5654      0.00000
    442       2.6000      0.00000
    443       2.6532      0.00000
    444       2.7096      0.00000
    445       4.0893      0.00000
 spin component 2
 k-point     1 :       0.2300    0.2700    0.2500
  band No.  band energies     occupation
    434       0.9131      1.00000
    435       0.9653      1.00000
    436       0.9862      1.00000
    437       1.0038      1.00000
    438       1.0489      1.00000
    439       1.3784      1.00000
    440       2.5728      0.00000
    441       2.5990      0.00000
    442       2.6166      0.00000
    443       2.6820      0.00000
    444       2.7656      0.00000
    445       4.0690      0.00000
```

The mean potential at the atoms differs from the perfect cell's so that −0.017 eV is added to each, and the perfect cell's highest filled level, 1.054 eV, is taken away. The shares are from VASP's projections on the atoms.

| Spin | Band | Level (eV) | Filling | Atoms spanned | Largest shares |
|---|---|---|---|---|---|
| up | 439 | 0.30 | 1.00 | 1.6 | Fe14 79%, Br29 3%, Br61 3% |
| up | 440 | 1.48 | 0.00 | 1.5 | Fe16 80%, Br56 5%, Br30 5% |
| down | 439 | 0.31 | 1.00 | 1.7 | Fe13 77%, Br51 4%, Br35 4% |
| down | 440 | 1.50 | 0.00 | 1.4 | Fe15 83%, Br33 4%, Br55 4% |

VASP's potentials at the atoms were these, in eV.

```
       1 -96.4569       2 -96.4976       3 -96.4346       4 -96.4665       5 -96.4744
       6 -96.4313       7 -96.5130       8 -96.4312       9 -54.1255      10 -54.0993
      11 -54.0667      12 -54.0983      13 -52.7224      14 -52.6530      15 -55.4979
      16 -55.5304      17 -67.5850      18 -67.8869      19 -68.1417      20 -68.1711
      21 -68.1709      22 -68.1583      23 -67.9784      24 -67.8600      25 -67.2525
      26 -67.9681      27 -67.9297      28 -67.8469      29 -67.5874      30 -68.1737
      31 -67.9255      32 -67.8156      33 -68.1188      34 -67.6064      35 -67.5738
      36 -67.9221      37 -67.9645      38 -67.2220      39 -67.4128      40 -67.9684
      41 -67.8461      42 -68.2109      43 -68.1593      44 -68.2676      45 -68.1690
      46 -67.6213      47 -67.8511      48 -67.2742      49 -67.2773      50 -67.6366
      51 -67.5865      52 -67.9153      53 -67.9590      54 -67.7394      55 -68.1293
      56 -68.1668      57 -67.8566      58 -68.0297      59 -67.9447      60 -67.8576
      61 -67.5636      62 -67.3006      63 -67.3746      64 -92.6385      65 -92.6264
      66 -92.5725      67 -92.4442      68 -92.5089      69 -92.6653      70 -92.5657
      71 -92.6231      72 -92.6591      73 -92.6392      74 -92.4545      75 -92.8716
      76 -92.6989      77 -92.4664      78 -92.6420      79 -92.5629      80 -92.6760
      81 -92.6852      82 -92.4744      83 -92.5222      84 -92.4831      85 -92.9294
      86 -92.5399      87 -92.6733      88 -92.6157      89 -92.6330      90 -92.5565
      91 -92.4468      92 -92.6738      93 -92.5248      94 -92.6499      95 -92.5050
```

Fe13, 5.9 Å away, lies 2.8 V from the far atoms' median, and its moment has gone from 4.04 to 3.69 μB, so it holds a carrier. So the alignment leaves out Br17.

The point-charge model gives +0.088 eV for the images. Beyond 7.62 Å the 32 remaining far atoms' potentials differ from the model's by +0.034 V, with a scatter of 0.038 V. So E_corr = 0.088 − (−1)(0.034) = +0.122 eV.

E_defect − E_perfect = −2553.8368 − (−2569.3831) = 15.546 eV.

With the second sampling of k the same atoms gave this.

```
   1 F= -.25537908E+04 E0= -.25537908E+04  d E =-.369922E-11  mag=    -0.0000
```

There the difference is −2553.7908 − (−2569.3725) = 15.582 eV. The error bar is √(0.035² + 0.038² + 0.003²), which is rounded to 0.05 eV.

Against the pure elements, with E_F = 0, E_f = 15.546 + (0.122) + (−13.062) + (−1)(1.117) = 1.49 ± 0.05 eV. It becomes 1.49 + (−0.22) = 1.27 eV when fixed by the rival phases.

##### Its transition levels

Its lowest states cross where E_F = (0.75 − (0.16))/1 = 0.59 eV, from +1 to 0 and E_F = (1.49 − (0.75))/1 = 0.74 eV, from 0 to −1.

#### The Br interstitial, from void 5

##### Charge +1, started with one Tl oxidised by two

VASP printed this energy after each step of the relaxation, in eV, and then these last iterations.

```
   1 F= -.25816375E+04 E0= -.25816375E+04  d E =-.232962E-55  mag=     0.0000
   1 F= -.25829110E+04 E0= -.25829110E+04  d E =-.258291E+04  mag=    -0.0013
   2 F= -.25833532E+04 E0= -.25833532E+04  d E =-.258335E+04  mag=     0.0000
   3 F= -.25834707E+04 E0= -.25834707E+04  d E =-.258347E+04  mag=    -0.0005
   4 F= -.25835127E+04 E0= -.25835127E+04  d E =-.258351E+04  mag=    -0.0006
   5 F= -.25835394E+04 E0= -.25835394E+04  d E =-.258354E+04  mag=     0.0002
   6 F= -.25835544E+04 E0= -.25835544E+04  d E =-.258355E+04  mag=     0.0004
   7 F= -.25835510E+04 E0= -.25835510E+04  d E =-.258355E+04  mag=     0.0005
   8 F= -.25835734E+04 E0= -.25835734E+04  d E =-.258357E+04  mag=    -0.0007
   9 F= -.25835722E+04 E0= -.25835722E+04  d E =-.258357E+04  mag=     0.0008
  10 F= -.25835801E+04 E0= -.25835801E+04  d E =-.258358E+04  mag=     0.0001
  11 F= -.25835814E+04 E0= -.25835814E+04  d E =-.258358E+04  mag=    -0.0002
  12 F= -.25835875E+04 E0= -.25835875E+04  d E =-.258359E+04  mag=    -0.0007
  13 F= -.25835848E+04 E0= -.25835848E+04  d E =-.258358E+04  mag=    -0.0007
  14 F= -.25835886E+04 E0= -.25835886E+04  d E =-.258359E+04  mag=     0.0004
  15 F= -.25835710E+04 E0= -.25835710E+04  d E =-.258357E+04  mag=     0.0010
  16 F= -.25835941E+04 E0= -.25835941E+04  d E =-.258359E+04  mag=    -0.0001
  17 F= -.25835903E+04 E0= -.25835903E+04  d E =-.258359E+04  mag=    -0.0001
  18 F= -.25835935E+04 E0= -.25835935E+04  d E =-.258359E+04  mag=    -0.0004
  19 F= -.25835814E+04 E0= -.25835814E+04  d E =-.258358E+04  mag=     0.0004
  20 F= -.25835968E+04 E0= -.25835968E+04  d E =-.258360E+04  mag=     0.0000
  21 F= -.25835936E+04 E0= -.25835936E+04  d E =-.258359E+04  mag=     0.0001
  22 F= -.25835966E+04 E0= -.25835966E+04  d E =-.258360E+04  mag=    -0.0000
  23 F= -.25835454E+04 E0= -.25835454E+04  d E =-.258355E+04  mag=     0.0001
   1 F= -.25835965E+04 E0= -.25835965E+04  d E =-.228393E-62  mag=    -0.0000

       N       E                     dE             d eps       ncg     rms          rms(c)
...
DAV:  13    -0.258359957453E+04    0.13123E-02   -0.49784E-03  2136   0.121E-01    0.335E-01
DAV:  14    -0.258359697748E+04    0.25971E-02   -0.51935E-03  2160   0.238E-01    0.198E-01
DAV:  15    -0.258359662705E+04    0.35043E-03   -0.13830E-02  2344   0.257E-01    0.232E-01
DAV:  16    -0.258359682765E+04   -0.20060E-03   -0.53244E-03  1712   0.107E-01    0.196E-01
DAV:  17    -0.258359661525E+04    0.21241E-03   -0.92678E-04  1448   0.592E-02    0.142E-01
DAV:  18    -0.258359654003E+04    0.75216E-04   -0.59129E-04  1296   0.510E-02
   1 F= -.25835965E+04 E0= -.25835965E+04  d E =-.228393E-62  mag=    -0.0000

  free  energy   TOTEN  =     -2583.59654003 eV
  energy  without entropy=    -2583.59654003  energy(sigma->0) =    -2583.59654003
```

It has 2 holes more than the nominal charges would give. It started from the atoms of charge 0, with that cation's neighbours drawn in. In 25 steps F fell by 1.96 eV, E0 ended at −2583.5965 eV, and the largest force ended at 0.055 eV/Å. The cell's moment is 0.00 μB, against 0.00 without the defect. The relaxation and the second sampling of k took 136 min of wall time on 16 CPU cores.

Its atoms are Cl 1 to 8, Sc 9 to 12, Fe 13 to 16, Br 17 to 65 and Tl 66 to 97. These are the relaxed atoms nearest to the defect, and any others that moved far, with the moments that VASP found in their spheres.

| Atom | From the defect (Å) | Offset x, y, z (Å) | Moved (Å) | Moment (μB) |
|---|---|---|---|---|
| Br65 (the defect's) | 0.00 | 0.00 0.00 0.00 |  | 0.00 |
| Tl94 | 2.56 | −0.41 −0.67 −2.43 | 0.55 | 0.00 |
| Cl4 | 3.39 | 1.62 −2.98 0.05 | 0.39 | 0.00 |
| Br30 | 3.41 | 0.01 −0.46 3.38 | 0.21 | −0.10 |
| Br24 | 3.48 | −3.45 0.05 0.44 | 0.44 | 0.00 |
| Br19 | 3.49 | 3.06 0.45 −1.61 | 0.14 | 0.00 |
| Tl75 | 3.51 | 3.03 −0.38 1.74 | 0.11 | 0.00 |
| Br45 | 3.58 | −1.54 2.66 −1.84 | 0.14 | 0.00 |
| Tl76 | 3.64 | −1.36 −2.94 1.67 | 0.26 | 0.00 |
| Tl69 | 3.67 | −1.74 2.77 1.65 | 0.05 | 0.00 |
| Br39 | 3.69 | 1.45 2.79 1.93 | 0.31 | 0.00 |
| Tl80 | 3.99 | 1.69 3.42 −1.16 | 0.27 | 0.00 |
| Br46 | 4.00 | −1.62 −3.23 −1.72 | 0.25 | 0.00 |
| Cl5 | 4.40 | −3.11 −0.28 −3.10 | 0.21 | 0.00 |
| Br53 | 4.66 | 1.47 −2.72 −3.49 | 0.33 | 0.00 |
| Br64 | 4.69 | 0.10 0.57 −4.65 | 0.37 | 0.00 |
| Tl82 | 6.17 | −1.79 −2.94 −5.12 | 0.49 | 0.00 |

VASP's levels round the last filled one were these, in eV.

```
 spin component 1
 k-point     1 :       0.2300    0.2700    0.2500
  band No.  band energies     occupation
    440       0.9881      1.00000
    441       1.0014      1.00000
    442       1.0710      1.00000
    443       1.0841      1.00000
    444       1.0973      1.00000
    445       1.1253      1.00000
    446       2.1229      0.00000
    447       2.7039      0.00000
    448       2.7221      0.00000
    449       2.7375      0.00000
    450       2.7470      0.00000
    451       2.7514      0.00000
 spin component 2
 k-point     1 :       0.2300    0.2700    0.2500
  band No.  band energies     occupation
    440       0.9869      1.00000
    441       1.0071      1.00000
    442       1.0683      1.00000
    443       1.0862      1.00000
    444       1.1013      1.00000
    445       1.1223      1.00000
    446       2.1633      0.00000
    447       2.7270      0.00000
    448       2.7413      0.00000
    449       2.7611      0.00000
    450       2.7620      0.00000
    451       2.7696      0.00000
```

The mean potential at the atoms differs from the perfect cell's so that −0.044 eV is added to each, and the perfect cell's highest filled level, 1.054 eV, is taken away. The shares are from VASP's projections on the atoms.

| Spin | Band | Level (eV) | Filling | Atoms spanned | Largest shares |
|---|---|---|---|---|---|
| up | 445 | 0.03 | 1.00 | 34.4 | Br63 9%, Br50 7%, Br40 6% |
| up | 446 | 1.03 | 0.00 | 5.3 | Tl94 34%, Br65 18%, Br64 16% |
| down | 445 | 0.02 | 1.00 | 28.1 | Br63 11%, Br40 8%, Tl85 5% |
| down | 446 | 1.07 | 0.00 | 5 | Tl94 35%, Br65 20%, Br64 17% |

VASP's potentials at the atoms were these, in eV.

```
       1 -96.2519       2 -96.2779       3 -96.2192       4 -96.1597       5 -96.6962
       6 -96.2312       7 -96.2965       8 -96.2557       9 -53.8993      10 -53.8972
      11 -53.8212      12 -53.8500      13 -55.3428      14 -55.3662      15 -55.3512
      16 -55.3582      17 -67.7721      18 -67.6403      19 -67.8902      20 -67.9500
      21 -67.9925      22 -67.9576      23 -67.8540      24 -67.5711      25 -67.2075
      26 -67.0810      27 -67.8074      28 -67.7642      29 -67.6174      30 -67.8713
      31 -68.0143      32 -67.9841      33 -68.0202      34 -68.0151      35 -67.8112
      36 -67.8153      37 -67.6245      38 -67.8094      39 -67.1648      40 -67.1637
      41 -67.8424      42 -67.6684      43 -67.9807      44 -68.0601      45 -67.9034
      46 -68.5451      47 -67.7935      48 -67.6598      49 -67.2784      50 -67.1430
      51 -67.8375      52 -67.7712      53 -68.1837      54 -67.8084      55 -68.0581
      56 -68.0213      57 -68.0092      58 -67.9950      59 -67.8264      60 -67.7464
      61 -67.7789      62 -67.8354      63 -67.1180      64 -68.4672      65 -68.4502
      66 -92.4565      67 -92.4706      68 -92.3207      69 -92.3414      70 -92.4234
      71 -92.5479      72 -92.4391      73 -92.4255      74 -92.4350      75 -92.5376
      76 -92.3485      77 -92.4250      78 -92.4142      79 -92.4247      80 -92.4335
      81 -92.4377      82 -92.6072      83 -92.4530      84 -92.4253      85 -92.3040
      86 -92.4060      87 -92.4100      88 -92.5067      89 -92.4396      90 -92.5235
      91 -92.3934      92 -92.2682      93 -92.3056      94 -94.0219      95 -92.3925
      96 -92.4249      97 -92.6118
```

The point-charge model gives +0.088 eV for the images. Beyond 7.62 Å the 39 far atoms' potentials differ from the model's by −0.052 V, with a scatter of 0.054 V. So E_corr = 0.088 − (+1)(−0.052) = +0.140 eV.

E_defect − E_perfect = −2583.5965 − (−2569.3831) = −14.213 eV.

With the second sampling of k the same atoms gave this.

```
   1 F= -.25835893E+04 E0= -.25835893E+04  d E =-.233312E-12  mag=     0.0000
```

There the difference is −2583.5893 − (−2569.3725) = −14.217 eV. The error bar is √(0.003² + 0.054² + 0.002²), which is rounded to 0.06 eV.

Against the pure elements, with E_F = 0, E_f = −14.213 + (0.140) − (−13.062) + (+1)(1.117) = 0.10 ± 0.06 eV. It becomes 0.10 − (−0.22) = 0.33 eV when fixed by the rival phases.

Another start ended at nearly the same energy, in 39 min of wall time on 16 CPU cores.

```
1 F= -.25835931E+04 E0= -.25835931E+04  d E =-.865031E-51  mag=    -0.0000
```

##### Charge 0

VASP printed this energy after each step of the relaxation, in eV, and then these last iterations.

```
   1 F= -.25813698E+04 E0= -.25813698E+04  d E =-.663438E-04  mag=     0.9999
   1 F= -.25816417E+04 E0= -.25816417E+04  d E =-.258164E+04  mag=     0.9999
   2 F= -.25817239E+04 E0= -.25817239E+04  d E =-.258172E+04  mag=     1.0004
   3 F= -.25817781E+04 E0= -.25817781E+04  d E =-.258178E+04  mag=     1.0002
   4 F= -.25818159E+04 E0= -.25818159E+04  d E =-.258182E+04  mag=     1.0009
   5 F= -.25818441E+04 E0= -.25818441E+04  d E =-.258184E+04  mag=     1.0002
   6 F= -.25818613E+04 E0= -.25818613E+04  d E =-.258186E+04  mag=     0.9996
   7 F= -.25817944E+04 E0= -.25817944E+04  d E =-.258179E+04  mag=     0.9997
   8 F= -.25818770E+04 E0= -.25818770E+04  d E =-.258188E+04  mag=     1.0003
   9 F= -.25818816E+04 E0= -.25818816E+04  d E =-.258188E+04  mag=     1.0000
  10 F= -.25818719E+04 E0= -.25818719E+04  d E =-.258187E+04  mag=     0.9996
  11 F= -.25818850E+04 E0= -.25818850E+04  d E =-.258188E+04  mag=     1.0001
  12 F= -.25818602E+04 E0= -.25818602E+04  d E =-.258186E+04  mag=     1.0003
  13 F= -.25818870E+04 E0= -.25818870E+04  d E =-.258189E+04  mag=     0.9998
  14 F= -.25818887E+04 E0= -.25818887E+04  d E =-.258189E+04  mag=     1.0000
  15 F= -.25818894E+04 E0= -.25818894E+04  d E =-.258189E+04  mag=     0.9999
  16 F= -.25818904E+04 E0= -.25818904E+04  d E =-.258189E+04  mag=     0.9999
   1 F= -.25818913E+04 E0= -.25818913E+04  d E =-.370763E-14  mag=     1.0000

       N       E                     dE             d eps       ncg     rms          rms(c)
...
DAV:   4    -0.258188113244E+04    0.64581E-01   -0.61531E-01  2096   0.142E+00    0.902E-01
DAV:   5    -0.258189469095E+04   -0.13559E-01   -0.15220E-01  2424   0.606E-01    0.953E-01
DAV:   6    -0.258189523323E+04   -0.54228E-03   -0.15610E-02  2488   0.255E-01    0.566E-01
DAV:   7    -0.258189096508E+04    0.42681E-02   -0.18627E-02  1920   0.300E-01    0.290E-01
DAV:   8    -0.258189135941E+04   -0.39433E-03   -0.79806E-03  1944   0.155E-01    0.119E-01
DAV:   9    -0.258189126625E+04    0.93157E-04   -0.64135E-04  1248   0.622E-02
   1 F= -.25818913E+04 E0= -.25818913E+04  d E =-.370763E-14  mag=     1.0000

  free  energy   TOTEN  =     -2581.89126625 eV
  energy  without entropy=    -2581.89126625  energy(sigma->0) =    -2581.89126625
```

It has 1 hole more than the nominal charges would give. It started from PET-MAD's structure, with the bonds round one or two ions bent to hold the extra charge, slightly shaken. In 18 steps F fell by 0.52 eV, E0 ended at −2581.8913 eV, and the largest force ended at 0.035 eV/Å. The cell's moment is 1.00 μB, against 0.00 without the defect. The relaxation and the second sampling of k took 74 min of wall time on 16 CPU cores.

Its atoms are Cl 1 to 8, Sc 9 to 12, Fe 13 to 16, Br 17 to 65 and Tl 66 to 97. These are the relaxed atoms nearest to the defect, and any others that moved far, with the moments that VASP found in their spheres.

| Atom | From the defect (Å) | Offset x, y, z (Å) | Moved (Å) | Moment (μB) |
|---|---|---|---|---|
| Br65 (the defect's) | 0.00 | 0.00 0.00 0.00 |  | 0.23 |
| Tl94 | 2.81 | −0.41 −0.84 −2.65 | 0.35 | 0.18 |
| Br30 | 3.26 | −0.10 −0.77 3.16 | 0.38 | −0.08 |
| Tl69 | 3.34 | −1.98 2.38 1.27 | 0.10 | 0.00 |
| Tl75 | 3.36 | 2.90 −0.96 1.40 | 0.09 | 0.00 |
| Cl4 | 3.49 | 1.38 −3.17 −0.50 | 0.19 | 0.00 |
| Br19 | 3.51 | 2.86 0.05 −2.04 | 0.18 | 0.00 |
| Tl80 | 3.51 | 1.43 2.98 −1.21 | 0.59 | 0.00 |
| Br24 | 3.57 | −3.55 −0.40 −0.03 | 0.34 | 0.00 |
| Br39 | 3.60 | 1.13 2.82 1.95 | 0.86 | 0.03 |
| Br45 | 3.62 | −1.72 2.21 −2.30 | 0.19 | 0.00 |
| Tl76 | 3.64 | −1.46 −3.11 1.20 | 0.48 | 0.00 |
| Br46 | 4.63 | −1.81 −3.70 −2.12 | 0.15 | 0.03 |
| Sc9 | 4.80 | −4.17 1.17 −2.08 | 0.13 | 0.00 |
| Tl79 | 5.33 | 1.63 1.58 4.83 | 0.41 | 0.00 |

VASP's levels round the last filled one were these, in eV.

```
 spin component 1
 k-point     1 :       0.2300    0.2700    0.2500
  band No.  band energies     occupation
    441       0.9940      1.00000
    442       1.0335      1.00000
    443       1.0469      1.00000
    444       1.0698      1.00000
    445       1.1018      1.00000
    446       1.2972      1.00000
    447       2.6860      0.00000
    448       2.7201      0.00000
    449       2.7297      0.00000
    450       2.7366      0.00000
    451       2.7596      0.00000
    452       2.7883      0.00000
 spin component 2
 k-point     1 :       0.2300    0.2700    0.2500
  band No.  band energies     occupation
    440       0.9802      1.00000
    441       1.0098      1.00000
    442       1.0365      1.00000
    443       1.0502      1.00000
    444       1.0959      1.00000
    445       1.1201      1.00000
    446       1.7627      0.00000
    447       2.7045      0.00000
    448       2.7211      0.00000
    449       2.7289      0.00000
    450       2.7388      0.00000
    451       2.7524      0.00000
```

The mean potential at the atoms differs from the perfect cell's so that −0.057 eV is added to each, and the perfect cell's highest filled level, 1.054 eV, is taken away. The shares are from VASP's projections on the atoms.

| Spin | Band | Level (eV) | Filling | Atoms spanned | Largest shares |
|---|---|---|---|---|---|
| up | 446 | 0.19 | 1.00 | 9 | Tl94 21%, Br65 18%, Br64 14% |
| up | 447 | 1.57 | 0.00 | 1.8 | Fe16 75%, Br31 5%, Br57 5% |
| down | 445 | 0.01 | 1.00 | 27.7 | Br39 12%, Br26 9%, Tl74 6% |
| down | 446 | 0.65 | 0.00 | 5.2 | Br65 29%, Tl94 26%, Br64 18% |

E_defect − E_perfect = −2581.8913 − (−2569.3831) = −12.508 eV.

With the second sampling of k the same atoms gave this.

```
   1 F= -.25818777E+04 E0= -.25818777E+04  d E =-.448304E-15  mag=     1.0000
```

There the difference is −2581.8777 − (−2569.3725) = −12.505 eV. The error bar is √(0.003² + 0.002²), which is rounded to 0.01 eV.

Against the pure elements, with E_F = 0, E_f = −12.508 − (−13.062) = 0.55 ± 0.01 eV. It becomes 0.55 − (−0.22) = 0.78 eV when fixed by the rival phases.

##### Charge −1

VASP printed this energy after each step of the relaxation, in eV, and then these last iterations.

```
   1 F= -.25800835E+04 E0= -.25800835E+04  d E =-.862563E-17  mag=    -0.0000
   1 F= -.25802622E+04 E0= -.25802622E+04  d E =-.258026E+04  mag=    -0.0000
   2 F= -.25803050E+04 E0= -.25803050E+04  d E =-.258030E+04  mag=     0.0000
   3 F= -.25803226E+04 E0= -.25803226E+04  d E =-.258032E+04  mag=     0.0000
   4 F= -.25803349E+04 E0= -.25803349E+04  d E =-.258033E+04  mag=     0.0000
   5 F= -.25803489E+04 E0= -.25803489E+04  d E =-.258035E+04  mag=     0.0000
   6 F= -.25803420E+04 E0= -.25803420E+04  d E =-.258034E+04  mag=     0.0000
   7 F= -.25803553E+04 E0= -.25803553E+04  d E =-.258036E+04  mag=     0.0000
   8 F= -.25803553E+04 E0= -.25803553E+04  d E =-.258036E+04  mag=     0.0000
   9 F= -.25803661E+04 E0= -.25803661E+04  d E =-.258037E+04  mag=     0.0000
  10 F= -.25803675E+04 E0= -.25803675E+04  d E =-.258037E+04  mag=     0.0000
  11 F= -.25803626E+04 E0= -.25803626E+04  d E =-.258036E+04  mag=     0.0000
  12 F= -.25803656E+04 E0= -.25803656E+04  d E =-.258037E+04  mag=     0.0000
  13 F= -.25803514E+04 E0= -.25803514E+04  d E =-.258035E+04  mag=     0.0000
  14 F= -.25803713E+04 E0= -.25803713E+04  d E =-.258037E+04  mag=     0.0000
  15 F= -.25803720E+04 E0= -.25803720E+04  d E =-.258037E+04  mag=     0.0000
   1 F= -.25803733E+04 E0= -.25803733E+04  d E =-.405992E-28  mag=     0.0000
   1 F= -.25772505E+04 E0= -.25772502E+04  d E =-.650499E-03  mag=     0.0000
   1 F= -.25803732E+04 E0= -.25803732E+04  d E =-.113849E-13  mag=     0.0000

       N       E                     dE             d eps       ncg     rms          rms(c)
DAV:   1    -0.258037322529E+04   -0.25804E+04   -0.41643E-04  1012   0.441E-02    0.304E-02
DAV:   2    -0.258037323523E+04   -0.99366E-05   -0.10052E-04  1024   0.353E-02    0.241E-02
DAV:   3    -0.258037323897E+04   -0.37379E-05   -0.38733E-05  1040   0.165E-02
   1 F= -.25803732E+04 E0= -.25803732E+04  d E =-.113849E-13  mag=     0.0000

  free  energy   TOTEN  =     -2580.37323897 eV
  energy  without entropy=    -2580.37323897  energy(sigma->0) =    -2580.37323897
```

At this charge every ion could keep its nominal one. It started from PET-MAD's structure, slightly shaken. In 19 steps F fell by 0.29 eV, E0 ended at −2580.3732 eV, and the largest force ended at 0.022 eV/Å. The cell's moment is 0.00 μB, against 0.00 without the defect. The relaxation and the second sampling of k took 176 min of wall time on 16 CPU cores.

Its atoms are Cl 1 to 8, Sc 9 to 12, Fe 13 to 16, Br 17 to 65 and Tl 66 to 97. These are the relaxed atoms nearest to the defect, and any others that moved far, with the moments that VASP found in their spheres.

| Atom | From the defect (Å) | Offset x, y, z (Å) | Moved (Å) | Moment (μB) |
|---|---|---|---|---|
| Br65 (the defect's) | 0.00 | 0.00 0.00 0.00 |  | −0.01 |
| Tl94 | 3.04 | −0.70 −1.31 −2.66 | 0.18 | 0.00 |
| Tl80 | 3.08 | 1.14 2.59 −1.23 | 0.74 | 0.00 |
| Tl69 | 3.15 | −2.22 1.94 1.10 | 0.09 | 0.00 |
| Tl75 | 3.18 | 2.56 −1.42 1.23 | 0.15 | 0.00 |
| Br30 | 3.29 | −0.42 −1.24 3.02 | 0.38 | −0.12 |
| Br19 | 3.46 | 2.58 −0.38 −2.28 | 0.23 | 0.00 |
| Br39 | 3.62 | 0.63 2.90 2.07 | 1.47 | 0.01 |
| Br45 | 3.66 | −1.98 1.81 −2.49 | 0.18 | 0.00 |
| Cl4 | 3.73 | 1.00 −3.52 −0.74 | 0.12 | 0.00 |
| Br24 | 3.76 | −3.66 −0.83 −0.27 | 0.18 | 0.00 |
| Tl76 | 4.15 | −1.72 −3.63 1.05 | 0.39 | 0.00 |
| Tl79 | 4.96 | 1.32 1.19 4.63 | 0.40 | 0.00 |
| Cl3 | 4.98 | 4.30 2.44 −0.60 | 0.10 | 0.00 |
| Tl74 | 5.92 | 2.80 5.06 1.25 | 0.33 | 0.00 |
| Br35 | 6.62 | −0.36 −1.34 6.47 | 0.30 | −0.11 |
| Tl81 | 6.76 | −0.62 5.02 4.48 | 0.34 | 0.00 |

VASP's levels round the last filled one were these, in eV.

```
 spin component 1
 k-point     1 :       0.2300    0.2700    0.2500
  band No.  band energies     occupation
    441       1.0525      1.00000
    442       1.0736      1.00000
    443       1.0897      1.00000
    444       1.1161      1.00000
    445       1.2092      1.00000
    446       1.3491      1.00000
    447       2.6670      0.00000
    448       2.7068      0.00000
    449       2.7163      0.00000
    450       2.7460      0.00000
    451       2.7804      0.00000
    452       2.7933      0.00000
 spin component 2
 k-point     1 :       0.2300    0.2700    0.2500
  band No.  band energies     occupation
    441       1.0568      1.00000
    442       1.0756      1.00000
    443       1.0949      1.00000
    444       1.1296      1.00000
    445       1.2161      1.00000
    446       1.3833      1.00000
    447       2.7011      0.00000
    448       2.7132      0.00000
    449       2.7159      0.00000
    450       2.7379      0.00000
    451       2.7411      0.00000
    452       2.7598      0.00000
```

The mean potential at the atoms differs from the perfect cell's so that −0.065 eV is added to each, and the perfect cell's highest filled level, 1.054 eV, is taken away. The shares are from VASP's projections on the atoms.

| Spin | Band | Level (eV) | Filling | Atoms spanned | Largest shares |
|---|---|---|---|---|---|
| up | 446 | 0.23 | 1.00 | 7.5 | Br65 29%, Tl94 14%, Br64 12% |
| up | 447 | 1.55 | 0.00 | 1.6 | Fe16 79%, Br31 5%, Br57 5% |
| down | 446 | 0.26 | 1.00 | 7.1 | Br65 32%, Tl94 13%, Br64 10% |
| down | 447 | 1.58 | 0.00 | 2.1 | Fe13 66%, Fe15 21%, Br32 3% |

VASP's potentials at the atoms were these, in eV.

```
       1 -96.2501       2 -96.3032       3 -96.2623       4 -96.3032       5 -96.2551
       6 -96.2169       7 -96.2714       8 -96.2761       9 -53.8721      10 -53.9012
      11 -53.8737      12 -53.8734      13 -55.3752      14 -55.2648      15 -55.3592
      16 -55.3922      17 -67.8388      18 -67.6800      19 -67.9096      20 -67.9612
      21 -68.0378      22 -68.0185      23 -67.8612      24 -67.6731      25 -67.2296
      26 -67.2069      27 -67.8684      28 -67.7777      29 -67.6902      30 -67.8891
      31 -68.0595      32 -68.0697      33 -68.0203      34 -68.0409      35 -67.7881
      36 -67.8042      37 -67.6732      38 -67.8445      39 -67.0802      40 -67.1536
      41 -67.8739      42 -67.6854      43 -68.0135      44 -68.0185      45 -67.9776
      46 -68.0123      47 -67.8347      48 -67.7014      49 -67.1490      50 -67.2073
      51 -67.8121      52 -67.8229      53 -67.6940      54 -67.8606      55 -68.0398
      56 -68.0720      57 -68.0703      58 -68.0784      59 -67.8523      60 -67.7622
      61 -67.6578      62 -67.8449      63 -67.1891      64 -67.1087      65 -67.0473
      66 -92.5279      67 -92.5602      68 -92.3138      69 -92.1985      70 -92.5515
      71 -92.4925      72 -92.5517      73 -92.5236      74 -92.4850      75 -92.5465
      76 -92.4748      77 -92.3788      78 -92.4756      79 -92.4874      80 -92.4432
      81 -92.4360      82 -92.5226      83 -92.5426      84 -92.3188      85 -92.4376
      86 -92.5278      87 -92.4978      88 -92.5019      89 -92.4947      90 -92.5417
      91 -92.5476      92 -92.3916      93 -92.3568      94 -92.2253      95 -92.5029
      96 -92.4708      97 -92.4296
```

The point-charge model gives +0.088 eV for the images. Beyond 7.62 Å the 38 far atoms' potentials differ from the model's by −0.078 V, with a scatter of 0.032 V. So E_corr = 0.088 − (−1)(−0.078) = +0.009 eV.

E_defect − E_perfect = −2580.3732 − (−2569.3831) = −10.990 eV.

With the second sampling of k the same atoms gave this.

```
   1 F= -.25803680E+04 E0= -.25803680E+04  d E =-.988227E-13  mag=     0.0000
```

There the difference is −2580.3680 − (−2569.3725) = −10.995 eV. The error bar is √(0.005² + 0.032² + 0.002²), which is rounded to 0.03 eV.

Against the pure elements, with E_F = 0, E_f = −10.990 + (0.009) − (−13.062) + (−1)(1.117) = 0.96 ± 0.03 eV. It becomes 0.96 − (−0.22) = 1.19 eV when fixed by the rival phases.

##### Its transition levels

Its lowest states cross where E_F = (0.96 − (0.10))/2 = 0.43 eV, from +1 to −1.

#### The Br-on-Cl antisite, on site Cl2

##### Charge +2, started with one Tl oxidised by two

VASP printed this energy after each step of the relaxation, in eV, and then these last iterations.

```
   1 F= -.25772195E+04 E0= -.25772176E+04  d E =-.385410E-02  mag=     1.9889
   1 F= -.25778800E+04 E0= -.25778733E+04  d E =-.257788E+04  mag=    -1.5914
   2 F= -.25780727E+04 E0= -.25780669E+04  d E =-.257807E+04  mag=    -1.3361
   3 F= -.25781147E+04 E0= -.25781087E+04  d E =-.257811E+04  mag=    -1.2022
   4 F= -.25781296E+04 E0= -.25781235E+04  d E =-.257813E+04  mag=    -1.0240
   5 F= -.25781358E+04 E0= -.25781298E+04  d E =-.257814E+04  mag=    -0.7954
   6 F= -.25780910E+04 E0= -.25780892E+04  d E =-.257809E+04  mag=    -0.0924
   7 F= -.25781429E+04 E0= -.25781386E+04  d E =-.257814E+04  mag=    -0.3000
   8 F= -.25781476E+04 E0= -.25781449E+04  d E =-.257815E+04  mag=    -0.1008
   9 F= -.25781507E+04 E0= -.25781488E+04  d E =-.257815E+04  mag=    -0.0627
  10 F= -.25781517E+04 E0= -.25781509E+04  d E =-.257815E+04  mag=    -0.0120
  11 F= -.25781523E+04 E0= -.25781514E+04  d E =-.257815E+04  mag=    -0.0119
  12 F= -.25781541E+04 E0= -.25781530E+04  d E =-.257815E+04  mag=    -0.0220
  13 F= -.25781512E+04 E0= -.25781496E+04  d E =-.257815E+04  mag=    -0.0481
  14 F= -.25781555E+04 E0= -.25781545E+04  d E =-.257816E+04  mag=    -0.0250
  15 F= -.25781556E+04 E0= -.25781550E+04  d E =-.257816E+04  mag=    -0.0108
  16 F= -.25781569E+04 E0= -.25781561E+04  d E =-.257816E+04  mag=    -0.0151
  17 F= -.25781570E+04 E0= -.25781562E+04  d E =-.257816E+04  mag=    -0.0196
   1 F= -.25781542E+04 E0= -.25781532E+04  d E =-.205320E-02  mag=    -0.0227

       N       E                     dE             d eps       ncg     rms          rms(c)
...
DAV:   4    -0.257815192913E+04    0.85873E-01   -0.50127E-01  2480   0.147E+00    0.883E-01
DAV:   5    -0.257815884407E+04   -0.69149E-02   -0.95950E-02  2288   0.446E-01    0.816E-01
DAV:   6    -0.257815750502E+04    0.13390E-02   -0.11140E-02  2384   0.218E-01    0.594E-01
DAV:   7    -0.257815462586E+04    0.28792E-02   -0.68723E-03  2120   0.216E-01    0.223E-01
DAV:   8    -0.257815428090E+04    0.34497E-03   -0.31663E-03  1776   0.127E-01    0.967E-02
DAV:   9    -0.257815418177E+04    0.99132E-04   -0.64238E-04  1216   0.673E-02
   1 F= -.25781542E+04 E0= -.25781532E+04  d E =-.205320E-02  mag=    -0.0227

  free  energy   TOTEN  =     -2578.15418177 eV
  energy  without entropy=    -2578.15212856  energy(sigma->0) =    -2578.15315516
```

It started from the atoms of charge 0, with that cation's neighbours drawn in. In 19 steps F fell by 0.93 eV, E0 ended at −2578.1532 eV, and the largest force ended at 0.056 eV/Å. The cell's moment is −0.02 μB, against 0.00 without the defect. The relaxation and the second sampling of k took 100 min of wall time on 16 CPU cores.

Its atoms are Cl 1 to 7, Sc 8 to 11, Fe 12 to 15, Br 16 to 64 and Tl 65 to 96. These are the relaxed atoms nearest to the defect, and any others that moved far, with the moments that VASP found in their spheres.

| Atom | From the defect (Å) | Offset x, y, z (Å) | Moved (Å) | Moment (μB) |
|---|---|---|---|---|
| Br16 (the defect's) | 0.00 | 0.00 0.00 0.00 | 0.15 | −0.01 |
| Sc9 | 2.66 | 0.61 1.97 1.68 | 0.07 | 0.00 |
| Tl95 | 3.32 | 1.66 −2.07 2.00 | 0.11 | −0.01 |
| Tl76 | 3.33 | 2.78 0.65 −1.72 | 0.07 | 0.00 |
| Tl70 | 3.33 | −3.04 −0.11 1.37 | 0.04 | 0.00 |
| Tl66 | 3.38 | −1.78 −2.25 −1.78 | 0.17 | 0.00 |
| Br44 | 3.68 | 3.09 0.90 1.79 | 0.05 | 0.00 |
| Br59 | 3.69 | −0.03 1.34 −3.44 | 0.07 | −0.11 |
| Br61 | 3.70 | −0.23 0.41 3.67 | 0.04 | 0.00 |
| Br21 | 3.78 | −1.58 −3.09 1.50 | 0.05 | 0.00 |
| Br53 | 3.78 | 1.44 3.48 −0.36 | 0.03 | 0.00 |
| Br46 | 3.82 | −1.87 2.98 1.48 | 0.03 | 0.00 |
| Br49 | 3.84 | −3.35 0.81 −1.70 | 0.04 | 0.00 |
| Br38 | 4.06 | 1.35 −2.00 −3.26 | 0.05 | −0.10 |

VASP's levels round the last filled one were these, in eV.

```
 spin component 1
 k-point     1 :       0.2300    0.2700    0.2500
  band No.  band energies     occupation
    436       0.8655      1.00000
    437       0.8844      1.00000
    438       0.9185      1.00000
    439       0.9672      1.00000
    440       0.9797      0.99998
    441       1.0105      0.97276
    442       1.0682      0.01558
    443       2.6019      0.00000
    444       2.6170      0.00000
    445       2.6221      0.00000
    446       2.6358      0.00000
    447       2.6520      0.00000
 spin component 2
 k-point     1 :       0.2300    0.2700    0.2500
  band No.  band energies     occupation
    436       0.8804      1.00000
    437       0.8859      1.00000
    438       0.9056      1.00000
    439       0.9666      1.00000
    440       0.9839      0.99993
    441       0.9976      0.99772
    442       1.0688      0.01403
    443       2.5894      0.00000
    444       2.6082      0.00000
    445       2.6300      0.00000
    446       2.6387      0.00000
    447       2.6489      0.00000
```

The mean potential at the atoms differs from the perfect cell's so that +0.026 eV is added to each, and the perfect cell's highest filled level, 1.054 eV, is taken away. The shares are from VASP's projections on the atoms.

| Spin | Band | Level (eV) | Filling | Atoms spanned | Largest shares |
|---|---|---|---|---|---|
| up | 441 | −0.02 | 0.97 | 42.9 | Br49 6%, Br25 5%, Br64 5% |
| up | 442 | 0.04 | 0.02 | 52.5 | Br63 5%, Br49 3%, Tl95 3% |
| down | 441 | −0.03 | 1.00 | 48.6 | Br25 5%, Br49 5%, Br50 4% |
| down | 442 | 0.04 | 0.01 | 55.5 | Br63 4%, Br49 4%, Br50 3% |

The orbital that holds the hole, or part of it, spans 52.5 atoms and lies near the valence band's edge, so the hole has gone to the band. From this start the defect doesn't localise that carrier, so this isn't counted as a charge state of its own. The carrier is taken as free, which leaves out any weaker binding.

##### Charge +1

VASP printed this energy after each step of the relaxation, in eV, and then these last iterations.

```
   1 F= -.25759173E+04 E0= -.25759137E+04  d E =-.708660E-02  mag=     0.9308
   1 F= -.25769612E+04 E0= -.25769586E+04  d E =-.257696E+04  mag=     0.9315
   2 F= -.25770674E+04 E0= -.25770651E+04  d E =-.257707E+04  mag=     0.8777
   3 F= -.25770934E+04 E0= -.25770915E+04  d E =-.257709E+04  mag=     0.8663
   4 F= -.25770902E+04 E0= -.25770884E+04  d E =-.257709E+04  mag=     0.8822
   5 F= -.25770995E+04 E0= -.25770977E+04  d E =-.257710E+04  mag=     0.8869
   6 F= -.25771003E+04 E0= -.25770985E+04  d E =-.257710E+04  mag=     0.8807
   7 F= -.25771001E+04 E0= -.25770983E+04  d E =-.257710E+04  mag=     0.8762
   8 F= -.25771016E+04 E0= -.25770998E+04  d E =-.257710E+04  mag=     0.8799
   9 F= -.25770983E+04 E0= -.25770966E+04  d E =-.257710E+04  mag=     0.8778
  10 F= -.25771014E+04 E0= -.25770997E+04  d E =-.257710E+04  mag=     0.8802
  11 F= -.25770977E+04 E0= -.25770959E+04  d E =-.257710E+04  mag=     0.8826
  12 F= -.25771026E+04 E0= -.25771009E+04  d E =-.257710E+04  mag=     0.8818
   1 F= -.25771028E+04 E0= -.25771011E+04  d E =-.343427E-02  mag=     0.8835

       N       E                     dE             d eps       ncg     rms          rms(c)
...
DAV:   4    -0.257709751083E+04    0.43770E-01   -0.25072E-01  1920   0.101E+00    0.620E-01
DAV:   5    -0.257710675620E+04   -0.92454E-02   -0.11395E-01  2576   0.532E-01    0.669E-01
DAV:   6    -0.257710561988E+04    0.11363E-02   -0.77292E-03  2096   0.181E-01    0.422E-01
DAV:   7    -0.257710316645E+04    0.24534E-02   -0.61575E-03  1976   0.171E-01    0.271E-01
DAV:   8    -0.257710291334E+04    0.25311E-03   -0.61677E-03  1792   0.159E-01    0.108E-01
DAV:   9    -0.257710280569E+04    0.10764E-03   -0.11127E-03  1512   0.693E-02
   1 F= -.25771028E+04 E0= -.25771011E+04  d E =-.343427E-02  mag=     0.8835

  free  energy   TOTEN  =     -2577.10280569 eV
  energy  without entropy=    -2577.09937143  energy(sigma->0) =    -2577.10108856
```

It started from the perfect crystal's positions, with the bonds round one or two ions bent to hold the extra charge, slightly shaken. In 14 steps F fell by 1.19 eV, E0 ended at −2577.1011 eV, and the largest force ended at 0.016 eV/Å. The cell's moment is 0.88 μB, against 0.00 without the defect. The relaxation and the second sampling of k took 76 min of wall time on 16 CPU cores.

Its atoms are Cl 1 to 7, Sc 8 to 11, Fe 12 to 15, Br 16 to 64 and Tl 65 to 96. These are the relaxed atoms nearest to the defect, and any others that moved far, with the moments that VASP found in their spheres.

| Atom | From the defect (Å) | Offset x, y, z (Å) | Moved (Å) | Moment (μB) |
|---|---|---|---|---|
| Br16 (the defect's) | 0.00 | 0.00 0.00 0.00 | 0.13 | 0.02 |
| Sc9 | 2.65 | 0.64 1.95 1.68 | 0.07 | 0.00 |
| Tl70 | 3.33 | −3.02 −0.11 1.39 | 0.01 | 0.01 |
| Tl95 | 3.33 | 1.66 −2.12 1.97 | 0.07 | 0.02 |
| Tl76 | 3.34 | 2.79 0.64 −1.72 | 0.09 | 0.00 |
| Tl66 | 3.38 | −1.76 −2.27 −1.77 | 0.16 | 0.00 |
| Br44 | 3.68 | 3.09 0.87 1.79 | 0.04 | 0.01 |
| Br59 | 3.68 | −0.03 1.30 −3.44 | 0.06 | −0.10 |
| Br61 | 3.69 | −0.21 0.39 3.67 | 0.04 | 0.00 |
| Br53 | 3.78 | 1.47 3.47 −0.35 | 0.03 | 0.00 |
| Br21 | 3.79 | −1.58 −3.10 1.52 | 0.03 | 0.01 |
| Br46 | 3.80 | −1.84 2.97 1.50 | 0.01 | 0.01 |
| Br49 | 3.83 | −3.35 0.79 −1.68 | 0.02 | 0.03 |
| Br38 | 4.06 | 1.36 −2.03 −3.24 | 0.04 | −0.10 |

VASP's levels round the last filled one were these, in eV.

```
 spin component 1
 k-point     1 :       0.2300    0.2700    0.2500
  band No.  band energies     occupation
    437       0.8993      1.00000
    438       0.9208      1.00000
    439       0.9819      1.00000
    440       0.9839      1.00000
    441       1.0119      0.99989
    442       1.0421      0.94116
    443       2.6063      0.00000
    444       2.6213      0.00000
    445       2.6437      0.00000
    446       2.6513      0.00000
    447       2.6612      0.00000
    448       2.6669      0.00000
 spin component 2
 k-point     1 :       0.2300    0.2700    0.2500
  band No.  band energies     occupation
    436       0.9042      1.00000
    437       0.9172      1.00000
    438       0.9402      1.00000
    439       0.9932      1.00000
    440       1.0130      0.99985
    441       1.0220      0.99859
    442       1.0861      0.06051
    443       2.6101      0.00000
    444       2.6261      0.00000
    445       2.6521      0.00000
    446       2.6531      0.00000
    447       2.6668      0.00000
```

The mean potential at the atoms differs from the perfect cell's so that +0.009 eV is added to each, and the perfect cell's highest filled level, 1.054 eV, is taken away. The shares are from VASP's projections on the atoms.

| Spin | Band | Level (eV) | Filling | Atoms spanned | Largest shares |
|---|---|---|---|---|---|
| up | 442 | 0.00 | 0.94 | 54 | Br63 4%, Br49 4%, Br40 4% |
| up | 443 | 1.56 | 0.00 | 2.9 | Fe15 53%, Fe13 25%, Br31 4% |
| down | 441 | −0.02 | 1.00 | 45.8 | Br64 5%, Br40 5%, Br39 5% |
| down | 442 | 0.04 | 0.06 | 49.7 | Br63 5%, Br49 4%, Br50 4% |

The orbital that holds the hole, or part of it, spans 49.7 atoms and lies near the valence band's edge, so the hole has gone to the band. From this start the defect doesn't localise that carrier, so this isn't counted as a charge state of its own. The carrier is taken as free, which leaves out any weaker binding.

##### Charge 0

VASP printed this energy after each step of the relaxation, in eV, and then these last iterations.

```
   1 F= -.25760087E+04 E0= -.25760087E+04  d E =-.687928E-19  mag=    -0.0000
   1 F= -.25760188E+04 E0= -.25760188E+04  d E =-.257602E+04  mag=    -0.0000
   2 F= -.25760193E+04 E0= -.25760193E+04  d E =-.257602E+04  mag=    -0.0000
   3 F= -.25760209E+04 E0= -.25760209E+04  d E =-.257602E+04  mag=    -0.0000
   4 F= -.25760207E+04 E0= -.25760207E+04  d E =-.257602E+04  mag=     0.0000
   5 F= -.25760219E+04 E0= -.25760219E+04  d E =-.257602E+04  mag=     0.0000
   6 F= -.25760123E+04 E0= -.25760123E+04  d E =-.257601E+04  mag=    -0.0000
   7 F= -.25760218E+04 E0= -.25760218E+04  d E =-.257602E+04  mag=    -0.0000
   8 F= -.25760208E+04 E0= -.25760208E+04  d E =-.257602E+04  mag=     0.0000
   9 F= -.25760231E+04 E0= -.25760231E+04  d E =-.257602E+04  mag=    -0.0000
   1 F= -.25760233E+04 E0= -.25760233E+04  d E =-.382950E-35  mag=    -0.0000

       N       E                     dE             d eps       ncg     rms          rms(c)
...
DAV:   4    -0.257602100718E+04    0.19283E-01   -0.14631E-01  1944   0.765E-01    0.411E-01
DAV:   5    -0.257602501628E+04   -0.40091E-02   -0.47405E-02  2408   0.336E-01    0.448E-01
DAV:   6    -0.257602456850E+04    0.44778E-03   -0.31644E-03  1944   0.126E-01    0.263E-01
DAV:   7    -0.257602340216E+04    0.11663E-02   -0.50835E-03  1984   0.172E-01    0.125E-01
DAV:   8    -0.257602341207E+04   -0.99075E-05   -0.25633E-03  1808   0.984E-02    0.756E-02
DAV:   9    -0.257602333405E+04    0.78014E-04   -0.27382E-04   976   0.476E-02
   1 F= -.25760233E+04 E0= -.25760233E+04  d E =-.382950E-35  mag=    -0.0000

  free  energy   TOTEN  =     -2576.02333405 eV
  energy  without entropy=    -2576.02333405  energy(sigma->0) =    -2576.02333405
```

At this charge every ion could keep its nominal one. It started from PET-MAD's structure, slightly shaken. In 11 steps F fell by 0.01 eV, E0 ended at −2576.0233 eV, and the largest force ended at 0.018 eV/Å. The cell's moment is 0.00 μB, against 0.00 without the defect. The relaxation and the second sampling of k took 52 min of wall time on 16 CPU cores.

Its atoms are Cl 1 to 7, Sc 8 to 11, Fe 12 to 15, Br 16 to 64 and Tl 65 to 96. These are the relaxed atoms nearest to the defect, and any others that moved far, with the moments that VASP found in their spheres.

| Atom | From the defect (Å) | Offset x, y, z (Å) | Moved (Å) | Moment (μB) |
|---|---|---|---|---|
| Br16 (the defect's) | 0.00 | 0.00 0.00 0.00 | 0.12 | 0.00 |
| Sc9 | 2.64 | 0.65 1.91 1.69 | 0.06 | 0.00 |
| Tl70 | 3.32 | −3.02 −0.12 1.39 | 0.02 | 0.00 |
| Tl76 | 3.35 | 2.80 0.62 −1.72 | 0.10 | 0.00 |
| Tl95 | 3.36 | 1.66 −2.18 1.94 | 0.03 | 0.00 |
| Tl66 | 3.36 | −1.74 −2.27 −1.77 | 0.13 | 0.00 |
| Br59 | 3.66 | −0.04 1.26 −3.44 | 0.06 | −0.11 |
| Br44 | 3.67 | 3.10 0.82 1.79 | 0.02 | 0.00 |
| Br61 | 3.70 | −0.20 0.35 3.67 | 0.03 | 0.00 |
| Br53 | 3.77 | 1.49 3.45 −0.33 | 0.04 | 0.00 |
| Br46 | 3.79 | −1.81 2.96 1.53 | 0.03 | 0.00 |
| Br21 | 3.81 | −1.58 −3.11 1.53 | 0.02 | 0.00 |
| Br49 | 3.82 | −3.36 0.75 −1.67 | 0.04 | 0.00 |
| Br38 | 4.06 | 1.38 −2.07 −3.21 | 0.03 | −0.10 |

VASP's levels round the last filled one were these, in eV.

```
 spin component 1
 k-point     1 :       0.2300    0.2700    0.2500
  band No.  band energies     occupation
    437       0.9367      1.00000
    438       0.9546      1.00000
    439       1.0111      1.00000
    440       1.0136      1.00000
    441       1.0396      1.00000
    442       1.0662      1.00000
    443       2.6272      0.00000
    444       2.6425      0.00000
    445       2.6633      0.00000
    446       2.6689      0.00000
    447       2.6776      0.00000
    448       2.6849      0.00000
 spin component 2
 k-point     1 :       0.2300    0.2700    0.2500
  band No.  band energies     occupation
    437       0.9309      1.00000
    438       0.9558      1.00000
    439       1.0086      1.00000
    440       1.0224      1.00000
    441       1.0317      1.00000
    442       1.0716      1.00000
    443       2.6216      0.00000
    444       2.6376      0.00000
    445       2.6558      0.00000
    446       2.6609      0.00000
    447       2.6693      0.00000
    448       2.6765      0.00000
```

The mean potential at the atoms differs from the perfect cell's so that −0.008 eV is added to each, and the perfect cell's highest filled level, 1.054 eV, is taken away. The shares are from VASP's projections on the atoms.

| Spin | Band | Level (eV) | Filling | Atoms spanned | Largest shares |
|---|---|---|---|---|---|
| up | 442 | 0.00 | 1.00 | 40.4 | Br63 7%, Br49 7%, Br26 4% |
| up | 443 | 1.56 | 0.00 | 2.6 | Fe13 59%, Fe15 20%, Br33 4% |
| down | 442 | 0.01 | 1.00 | 45.7 | Br63 6%, Br49 5%, Br50 4% |
| down | 443 | 1.56 | 0.00 | 2.7 | Fe12 56%, Fe14 24%, Br32 4% |

E_defect − E_perfect = −2576.0233 − (−2569.3831) = −6.640 eV.

With the second sampling of k the same atoms gave this.

```
   1 F= -.25760115E+04 E0= -.25760115E+04  d E =-.489521E-53  mag=    -0.0000
```

There the difference is −2576.0115 − (−2569.3725) = −6.639 eV. The error bar is √(0.001² + 0.002²), which is rounded to 0.01 eV.

Against the pure elements, with E_F = 0, E_f = −6.640 − (−13.062) + (−5.949) = 0.47 ± 0.01 eV. It becomes 0.47 − (−0.22) + (−0.66) = 0.04 eV when fixed by the rival phases.

##### Charge −1

VASP printed this energy after each step of the relaxation, in eV, and then these last iterations.

```
   1 F= -.25739120E+04 E0= -.25739120E+04  d E =-.454346E-13  mag=     1.0030
   1 F= -.25741723E+04 E0= -.25741723E+04  d E =-.257417E+04  mag=     0.9989
   2 F= -.25741977E+04 E0= -.25741977E+04  d E =-.257420E+04  mag=     0.9999
   3 F= -.25742033E+04 E0= -.25742033E+04  d E =-.257420E+04  mag=     0.9991
   4 F= -.25742051E+04 E0= -.25742051E+04  d E =-.257421E+04  mag=     1.0009
   5 F= -.25741981E+04 E0= -.25741981E+04  d E =-.257420E+04  mag=     1.0010
   6 F= -.25742053E+04 E0= -.25742053E+04  d E =-.257421E+04  mag=     1.0003
   7 F= -.25741893E+04 E0= -.25741893E+04  d E =-.257419E+04  mag=     1.0007
   8 F= -.25742075E+04 E0= -.25742075E+04  d E =-.257421E+04  mag=     1.0002
   9 F= -.25742073E+04 E0= -.25742073E+04  d E =-.257421E+04  mag=     0.9998
  10 F= -.25742083E+04 E0= -.25742083E+04  d E =-.257421E+04  mag=     0.9998
  11 F= -.25742081E+04 E0= -.25742081E+04  d E =-.257421E+04  mag=     1.0000
   1 F= -.25742083E+04 E0= -.25742083E+04  d E =-.269665E-51  mag=     1.0000

       N       E                     dE             d eps       ncg     rms          rms(c)
...
DAV:   3    -0.257422288312E+04    0.36964E-01   -0.51001E-02  2264   0.607E-01    0.928E-01
DAV:   4    -0.257420703269E+04    0.15850E-01   -0.98781E-02  2032   0.710E-01    0.377E-01
DAV:   5    -0.257420972403E+04   -0.26913E-02   -0.35176E-02  2560   0.298E-01    0.387E-01
DAV:   6    -0.257420934936E+04    0.37467E-03   -0.21121E-03  1872   0.117E-01    0.243E-01
DAV:   7    -0.257420835662E+04    0.99274E-03   -0.28670E-03  1856   0.161E-01    0.937E-02
DAV:   8    -0.257420827160E+04    0.85020E-04   -0.13279E-03  1616   0.889E-02
   1 F= -.25742083E+04 E0= -.25742083E+04  d E =-.269665E-51  mag=     1.0000

  free  energy   TOTEN  =     -2574.20827160 eV
  energy  without entropy=    -2574.20827160  energy(sigma->0) =    -2574.20827160
```

It has 1 electron more than the nominal charges would give. It started from the perfect crystal's positions, with the bonds round one or two ions bent to hold the extra charge, slightly shaken. In 13 steps F fell by 0.30 eV, E0 ended at −2574.2083 eV, and the largest force ended at 0.045 eV/Å. The cell's moment is 1.00 μB, against 0.00 without the defect. The relaxation and the second sampling of k took 82 min of wall time on 16 CPU cores.

Its atoms are Cl 1 to 7, Sc 8 to 11, Fe 12 to 15, Br 16 to 64 and Tl 65 to 96. These are the relaxed atoms nearest to the defect, and any others that moved far, with the moments that VASP found in their spheres.

| Atom | From the defect (Å) | Offset x, y, z (Å) | Moved (Å) | Moment (μB) |
|---|---|---|---|---|
| Br16 (the defect's) | 0.00 | 0.00 0.00 0.00 | 0.09 | 0.00 |
| Sc9 | 2.63 | 0.67 1.90 1.69 | 0.08 | 0.00 |
| Tl70 | 3.32 | −3.01 −0.14 1.39 | 0.01 | 0.00 |
| Tl95 | 3.35 | 1.67 −2.20 1.90 | 0.04 | 0.00 |
| Tl76 | 3.36 | 2.75 0.60 −1.82 | 0.17 | 0.00 |
| Tl66 | 3.36 | −1.68 −2.26 −1.84 | 0.11 | 0.00 |
| Br59 | 3.67 | −0.03 1.35 −3.41 | 0.14 | −0.02 |
| Br44 | 3.68 | 3.11 0.80 1.79 | 0.03 | 0.00 |
| Br61 | 3.69 | −0.18 0.34 3.67 | 0.04 | 0.00 |
| Br46 | 3.77 | −1.80 2.94 1.53 | 0.04 | 0.00 |
| Br53 | 3.77 | 1.50 3.45 −0.33 | 0.07 | 0.00 |
| Br21 | 3.81 | −1.57 −3.13 1.51 | 0.01 | 0.00 |
| Br49 | 3.82 | −3.36 0.73 −1.66 | 0.03 | 0.00 |
| Br38 | 4.08 | 1.43 −2.13 −3.18 | 0.06 | −0.03 |
| Fe15 | 5.17 | 0.62 −0.53 −5.10 | 0.01 | −3.68 |

VASP's levels round the last filled one were these, in eV.

```
 spin component 1
 k-point     1 :       0.2300    0.2700    0.2500
  band No.  band energies     occupation
    438       0.9510      1.00000
    439       1.0017      1.00000
    440       1.0319      1.00000
    441       1.0598      1.00000
    442       1.0907      1.00000
    443       1.4669      1.00000
    444       2.6120      0.00000
    445       2.6392      0.00000
    446       2.6558      0.00000
    447       2.7290      0.00000
    448       2.8043      0.00000
    449       4.1914      0.00000
 spin component 2
 k-point     1 :       0.2300    0.2700    0.2500
  band No.  band energies     occupation
    437       0.9528      1.00000
    438       0.9948      1.00000
    439       1.0234      1.00000
    440       1.0474      1.00000
    441       1.0722      1.00000
    442       1.1163      1.00000
    443       2.6136      0.00000
    444       2.6451      0.00000
    445       2.6475      0.00000
    446       2.6620      0.00000
    447       2.6634      0.00000
    448       2.6882      0.00000
```

The mean potential at the atoms differs from the perfect cell's so that −0.043 eV is added to each, and the perfect cell's highest filled level, 1.054 eV, is taken away. The shares are from VASP's projections on the atoms.

| Spin | Band | Level (eV) | Filling | Atoms spanned | Largest shares |
|---|---|---|---|---|---|
| up | 443 | 0.37 | 1.00 | 1.6 | Fe15 78%, Br59 5%, Br27 4% |
| up | 444 | 1.52 | 0.00 | 1.5 | Fe13 80%, Br33 5%, Br55 5% |
| down | 442 | 0.02 | 1.00 | 39.2 | Br63 7%, Br59 6%, Tl85 4% |
| down | 443 | 1.52 | 0.00 | 1.7 | Fe12 76%, Fe14 5%, Br32 5% |

VASP's potentials at the atoms were these, in eV.

```
       1 -96.3669       2 -96.3287       3 -96.4066       4 -96.3392       5 -96.3710
       6 -96.3560       7 -96.3443       8 -53.9989       9 -54.0147      10 -53.9897
      11 -53.9997      12 -55.4460      13 -55.4555      14 -55.4310      15 -52.6245
      16 -67.8208      17 -67.9152      18 -67.7998      19 -68.1064      20 -68.1111
      21 -68.0835      22 -68.1155      23 -67.8599      24 -67.7657      25 -67.2202
      26 -67.2472      27 -67.4976      28 -67.8679      29 -67.7873      30 -67.9233
      31 -67.7802      32 -68.0953      33 -68.1112      34 -68.1203      35 -67.8956
      36 -67.8822      37 -67.7877      38 -67.5694      39 -67.2533      40 -67.2238
      41 -67.8478      42 -67.7800      43 -68.1029      44 -68.1125      45 -68.1188
      46 -68.1085      47 -67.9175      48 -67.8008      49 -67.2212      50 -67.1972
      51 -67.8857      52 -67.8663      53 -67.7924      54 -67.5848      55 -68.1146
      56 -68.1045      57 -67.7944      58 -68.0977      59 -67.4817      60 -67.8622
      61 -67.7968      62 -67.9155      63 -67.2007      64 -67.2363      65 -92.6092
      66 -92.5564      67 -92.4795      68 -92.4890      69 -92.4694      70 -92.5720
      71 -92.4786      72 -92.5699      73 -92.5516      74 -92.6193      75 -92.4738
      76 -92.3854      77 -92.5836      78 -92.5628      79 -92.5758      80 -92.4837
      81 -92.5569      82 -92.6232      83 -92.4885      84 -92.4717      85 -92.4701
      86 -92.5788      87 -92.4583      88 -92.5872      89 -92.5991      90 -92.5605
      91 -92.3748      92 -92.4595      93 -92.5678      94 -92.4402      95 -92.5448
      96 -92.5491
```

The point-charge model gives +0.088 eV for the images. Beyond 7.62 Å the 36 far atoms' potentials differ from the model's by −0.024 V, with a scatter of 0.028 V. So E_corr = 0.088 − (−1)(−0.024) = +0.064 eV.

E_defect − E_perfect = −2574.2083 − (−2569.3831) = −4.825 eV.

With the second sampling of k the same atoms gave this.

```
   1 F= -.25741854E+04 E0= -.25741854E+04  d E =-.457810E-18  mag=     1.0000
```

There the difference is −2574.1854 − (−2569.3725) = −4.813 eV. The error bar is √(0.012² + 0.028² + 0.001²), which is rounded to 0.03 eV.

Against the pure elements, with E_F = 0, E_f = −4.825 + (0.064) − (−13.062) + (−5.949) + (−1)(1.117) = 1.24 ± 0.03 eV. It becomes 1.24 − (−0.22) + (−0.66) = 0.80 eV when fixed by the rival phases.

##### Its transition levels

Its lowest states cross where E_F = (1.24 − (0.47))/1 = 0.76 eV, from 0 to −1.

#### The Cl vacancy, on site Cl1

##### Charge +1

VASP printed this energy after each step of the relaxation, in eV, and then these last iterations.

```
   1 F= -.25628436E+04 E0= -.25628436E+04  d E =-.371244E-50  mag=    -0.0000
   1 F= -.25633380E+04 E0= -.25633380E+04  d E =-.256334E+04  mag=     0.0000
   2 F= -.25634060E+04 E0= -.25634060E+04  d E =-.256341E+04  mag=     0.0000
   3 F= -.25634188E+04 E0= -.25634188E+04  d E =-.256342E+04  mag=    -0.0000
   4 F= -.25634255E+04 E0= -.25634255E+04  d E =-.256343E+04  mag=    -0.0000
   5 F= -.25634250E+04 E0= -.25634250E+04  d E =-.256343E+04  mag=     0.0000
   6 F= -.25634305E+04 E0= -.25634305E+04  d E =-.256343E+04  mag=    -0.0000
   7 F= -.25634285E+04 E0= -.25634285E+04  d E =-.256343E+04  mag=    -0.0000
   8 F= -.25634310E+04 E0= -.25634310E+04  d E =-.256343E+04  mag=    -0.0000
   9 F= -.25634312E+04 E0= -.25634312E+04  d E =-.256343E+04  mag=    -0.0000
  10 F= -.25634322E+04 E0= -.25634322E+04  d E =-.256343E+04  mag=    -0.0000
  11 F= -.25634324E+04 E0= -.25634324E+04  d E =-.256343E+04  mag=    -0.0000
  12 F= -.25634328E+04 E0= -.25634328E+04  d E =-.256343E+04  mag=    -0.0000
  13 F= -.25634315E+04 E0= -.25634315E+04  d E =-.256343E+04  mag=    -0.0000
   1 F= -.25634333E+04 E0= -.25634333E+04  d E =-.199560E-31  mag=    -0.0000

       N       E                     dE             d eps       ncg     rms          rms(c)
...
DAV:   4    -0.256343336424E+04    0.40075E-01   -0.14894E-01  2088   0.867E-01    0.514E-01
DAV:   5    -0.256343693136E+04   -0.35671E-02   -0.82033E-02  2552   0.450E-01    0.485E-01
DAV:   6    -0.256343625923E+04    0.67214E-03   -0.52480E-03  2000   0.158E-01    0.368E-01
DAV:   7    -0.256343415220E+04    0.21070E-02   -0.28605E-03  2008   0.157E-01    0.184E-01
DAV:   8    -0.256343339827E+04    0.75393E-03   -0.36761E-03  2000   0.164E-01    0.124E-01
DAV:   9    -0.256343331254E+04    0.85730E-04   -0.15429E-03  1712   0.732E-02
   1 F= -.25634333E+04 E0= -.25634333E+04  d E =-.199560E-31  mag=    -0.0000

  free  energy   TOTEN  =     -2563.43331254 eV
  energy  without entropy=    -2563.43331254  energy(sigma->0) =    -2563.43331254
```

At this charge every ion could keep its nominal one. It started from the perfect crystal's positions, slightly shaken. In 15 steps F fell by 0.59 eV, E0 ended at −2563.4333 eV, and the largest force ended at 0.024 eV/Å. The cell's moment is 0.00 μB, against 0.00 without the defect. The relaxation and the second sampling of k took 58 min of wall time on 16 CPU cores.

Its atoms are Cl 1 to 7, Sc 8 to 11, Fe 12 to 15, Br 16 to 63 and Tl 64 to 95. These are the relaxed atoms nearest to the defect, and any others that moved far, with the moments that VASP found in their spheres.

| Atom | From the defect (Å) | Offset x, y, z (Å) | Moved (Å) | Moment (μB) |
|---|---|---|---|---|
| Sc10 | 2.82 | −0.70 2.10 1.74 | 0.36 | 0.00 |
| Br47 | 3.28 | 0.23 0.19 3.26 | 0.30 | 0.00 |
| Tl71 | 3.43 | −1.66 −2.35 1.87 | 0.12 | 0.00 |
| Br18 | 3.44 | −2.95 0.73 1.60 | 0.16 | 0.00 |
| Tl82 | 3.44 | −2.90 0.42 −1.80 | 0.17 | 0.00 |
| Tl76 | 3.46 | 3.16 −0.22 1.38 | 0.17 | 0.00 |
| Tl64 | 3.54 | 1.78 −2.43 −1.87 | 0.21 | 0.00 |
| Br35 | 3.56 | 0.02 1.12 −3.38 | 0.12 | 0.11 |
| Br41 | 3.60 | −1.39 3.29 −0.45 | 0.10 | 0.00 |
| Br20 | 3.64 | 1.79 2.85 1.38 | 0.07 | 0.00 |
| Br39 | 3.71 | 3.26 0.65 −1.65 | 0.13 | 0.00 |
| Br21 | 3.77 | 1.57 −3.13 1.41 | 0.06 | 0.00 |
| Br46 | 4.16 | −1.39 −2.19 −3.25 | 0.05 | 0.10 |
| Tl65 | 4.66 | 1.76 3.90 −1.85 | 0.10 | 0.00 |

VASP's levels round the last filled one were these, in eV.

```
 spin component 1
 k-point     1 :       0.2300    0.2700    0.2500
  band No.  band energies     occupation
    433       0.8813      1.00000
    434       0.9026      1.00000
    435       0.9515      1.00000
    436       0.9582      1.00000
    437       0.9883      1.00000
    438       0.9973      1.00000
    439       2.5876      0.00000
    440       2.6118      0.00000
    441       2.6274      0.00000
    442       2.6373      0.00000
    443       2.6408      0.00000
    444       2.6554      0.00000
 spin component 2
 k-point     1 :       0.2300    0.2700    0.2500
  band No.  band energies     occupation
    433       0.8730      1.00000
    434       0.9031      1.00000
    435       0.9566      1.00000
    436       0.9653      1.00000
    437       0.9789      1.00000
    438       1.0003      1.00000
    439       2.5994      0.00000
    440       2.6160      0.00000
    441       2.6365      0.00000
    442       2.6377      0.00000
    443       2.6522      0.00000
    444       2.6596      0.00000
```

The mean potential at the atoms differs from the perfect cell's so that +0.051 eV is added to each, and the perfect cell's highest filled level, 1.054 eV, is taken away. The shares are from VASP's projections on the atoms.

| Spin | Band | Level (eV) | Filling | Atoms spanned | Largest shares |
|---|---|---|---|---|---|
| up | 438 | −0.01 | 1.00 | 35.7 | Br24 8%, Br25 7%, Br49 4% |
| up | 439 | 1.59 | 0.00 | 2 | Fe15 71%, Fe13 8%, Br30 5% |
| down | 438 | 0.00 | 1.00 | 48.5 | Br38 5%, Br25 5%, Br24 5% |
| down | 439 | 1.60 | 0.00 | 2.6 | Fe12 57%, Fe14 22%, Br31 4% |

VASP's potentials at the atoms were these, in eV.

```
       1 -96.3980       2 -96.9163       3 -96.4098       4 -96.3391       5 -96.3875
       6 -96.3355       7 -96.4039       8 -53.9949       9 -54.0341      10 -54.1476
      11 -54.0432      12 -55.4686      13 -55.4639      14 -55.4648      15 -55.4793
      16 -67.9113      17 -67.7603      18 -68.2709      19 -68.1106      20 -68.2469
      21 -68.1466      22 -67.8842      23 -67.7616      24 -67.2631      25 -67.2711
      26 -67.9190      27 -67.8781      28 -67.8576      29 -67.9132      30 -68.1378
      31 -68.1364      32 -68.1281      33 -68.1266      34 -67.9174      35 -67.8808
      36 -67.8623      37 -67.9191      38 -67.2276      39 -67.2538      40 -67.8948
      41 -68.0094      42 -68.1560      43 -68.1580      44 -68.1386      45 -68.1619
      46 -67.9042      47 -68.0504      48 -67.2919      49 -67.2929      50 -67.9001
      51 -67.8845      52 -67.7812      53 -67.9038      54 -68.1328      55 -68.1342
      56 -68.1386      57 -68.1435      58 -67.9146      59 -67.8782      60 -67.7917
      61 -67.9006      62 -67.2977      63 -67.3269      64 -92.6525      65 -92.5984
      66 -92.4899      67 -92.4409      68 -92.5459      69 -92.6136      70 -92.5394
      71 -92.6493      72 -92.5946      73 -92.6426      74 -92.4310      75 -92.4369
      76 -92.6578      77 -92.5132      78 -92.6421      79 -92.5326      80 -92.5792
      81 -92.5694      82 -92.5768      83 -92.5826      84 -92.5502      85 -92.5560
      86 -92.5162      87 -92.5674      88 -92.5950      89 -92.5969      90 -92.4709
      91 -92.4622      92 -92.6093      93 -92.5358      94 -92.5977      95 -92.5321
```

The point-charge model gives +0.088 eV for the images. Beyond 7.62 Å the 36 far atoms' potentials differ from the model's by +0.050 V, with a scatter of 0.020 V. So E_corr = 0.088 − (+1)(0.050) = +0.038 eV.

E_defect − E_perfect = −2563.4333 − (−2569.3831) = 5.950 eV.

With the second sampling of k the same atoms gave this.

```
   1 F= -.25634241E+04 E0= -.25634241E+04  d E =-.237444E-46  mag=    -0.0000
```

There the difference is −2563.4241 − (−2569.3725) = 5.948 eV. The error bar is √(0.001² + 0.020² + 0.004²), which is rounded to 0.02 eV.

Against the pure elements, with E_F = 0, E_f = 5.950 + (0.038) + (−5.949) + (+1)(1.117) = 1.16 ± 0.02 eV. It becomes 1.16 + (−0.66) = 0.50 eV when fixed by the rival phases.

##### Charge 0

VASP printed this energy after each step of the relaxation, in eV, and then these last iterations.

```
   1 F= -.25614486E+04 E0= -.25614486E+04  d E =-.577246E-54  mag=    -1.0000
   1 F= -.25616241E+04 E0= -.25616241E+04  d E =-.256162E+04  mag=    -1.0000
   2 F= -.25616424E+04 E0= -.25616424E+04  d E =-.256164E+04  mag=    -1.0000
   3 F= -.25616510E+04 E0= -.25616510E+04  d E =-.256165E+04  mag=    -1.0000
   4 F= -.25616586E+04 E0= -.25616586E+04  d E =-.256166E+04  mag=    -1.0000
   5 F= -.25616609E+04 E0= -.25616609E+04  d E =-.256166E+04  mag=    -1.0000
   6 F= -.25616389E+04 E0= -.25616389E+04  d E =-.256164E+04  mag=    -1.0000
   7 F= -.25616619E+04 E0= -.25616619E+04  d E =-.256166E+04  mag=    -1.0000
   8 F= -.25616635E+04 E0= -.25616635E+04  d E =-.256166E+04  mag=    -1.0000
   9 F= -.25616634E+04 E0= -.25616634E+04  d E =-.256166E+04  mag=    -1.0000
  10 F= -.25616505E+04 E0= -.25616505E+04  d E =-.256165E+04  mag=    -1.0000
  11 F= -.25616643E+04 E0= -.25616643E+04  d E =-.256166E+04  mag=    -1.0000
  12 F= -.25616401E+04 E0= -.25616401E+04  d E =-.256164E+04  mag=    -1.0000
   1 F= -.25616653E+04 E0= -.25616653E+04  d E =-.589637E-56  mag=    -1.0000

       N       E                     dE             d eps       ncg     rms          rms(c)
DAV:   1    -0.256166530793E+04   -0.25617E+04   -0.63504E-04   960   0.677E-02    0.503E-02
DAV:   2    -0.256166532589E+04   -0.17964E-04   -0.20854E-04   952   0.511E-02    0.341E-02
DAV:   3    -0.256166533609E+04   -0.10201E-04   -0.10386E-04   952   0.300E-02
   1 F= -.25616653E+04 E0= -.25616653E+04  d E =-.589637E-56  mag=    -1.0000

  free  energy   TOTEN  =     -2561.66533609 eV
  energy  without entropy=    -2561.66533609  energy(sigma->0) =    -2561.66533609
```

It has 1 electron more than the nominal charges would give. It started from PET-MAD's structure, with the bonds round one or two ions bent to hold the extra charge, slightly shaken. In 14 steps F fell by 0.22 eV, E0 ended at −2561.6653 eV, and the largest force ended at 0.162 eV/Å. The cell's moment is −1.00 μB, against 0.00 without the defect. The relaxation and the second sampling of k took 266 min of wall time on 16 CPU cores.

Its atoms are Cl 1 to 7, Sc 8 to 11, Fe 12 to 15, Br 16 to 63 and Tl 64 to 95. These are the relaxed atoms nearest to the defect, and any others that moved far, with the moments that VASP found in their spheres.

| Atom | From the defect (Å) | Offset x, y, z (Å) | Moved (Å) | Moment (μB) |
|---|---|---|---|---|
| Sc10 | 2.84 | −0.68 2.10 1.78 | 0.38 | 0.00 |
| Br47 | 3.29 | 0.24 0.18 3.28 | 0.29 | 0.00 |
| Tl71 | 3.41 | −1.67 −2.34 1.83 | 0.10 | 0.00 |
| Br18 | 3.43 | −2.93 0.73 1.61 | 0.17 | 0.00 |
| Tl82 | 3.45 | −2.85 0.42 −1.89 | 0.18 | 0.00 |
| Tl76 | 3.47 | 3.18 −0.26 1.35 | 0.18 | 0.00 |
| Tl64 | 3.47 | 1.68 −2.35 −1.93 | 0.15 | 0.00 |
| Br35 | 3.57 | 0.03 1.19 −3.36 | 0.12 | 0.03 |
| Br41 | 3.61 | −1.39 3.31 −0.41 | 0.09 | 0.00 |
| Br20 | 3.64 | 1.80 2.84 1.39 | 0.06 | 0.00 |
| Br39 | 3.73 | 3.28 0.65 −1.65 | 0.12 | 0.00 |
| Br21 | 3.80 | 1.59 −3.15 1.42 | 0.04 | 0.00 |
| Br46 | 4.16 | −1.47 −2.26 −3.16 | 0.17 | 0.02 |
| Tl65 | 4.60 | 1.77 3.81 −1.88 | 0.07 | 0.00 |
| Fe12 | 5.19 | −0.62 −0.59 −5.12 | 0.04 | 3.68 |

VASP's levels round the last filled one were these, in eV.

```
 spin component 1
 k-point     1 :       0.2300    0.2700    0.2500
  band No.  band energies     occupation
    433       0.9125      1.00000
    434       0.9359      1.00000
    435       0.9811      1.00000
    436       0.9977      1.00000
    437       1.0115      1.00000
    438       1.0288      1.00000
    439       2.5845      0.00000
    440       2.5989      0.00000
    441       2.6178      0.00000
    442       2.6264      0.00000
    443       2.6361      0.00000
    444       2.6425      0.00000
 spin component 2
 k-point     1 :       0.2300    0.2700    0.2500
  band No.  band energies     occupation
    434       0.9043      1.00000
    435       0.9566      1.00000
    436       0.9826      1.00000
    437       0.9985      1.00000
    438       1.0224      1.00000
    439       1.4028      1.00000
    440       2.5886      0.00000
    441       2.6074      0.00000
    442       2.6315      0.00000
    443       2.7057      0.00000
    444       2.7650      0.00000
    445       4.0321      0.00000
```

The mean potential at the atoms differs from the perfect cell's so that +0.017 eV is added to each, and the perfect cell's highest filled level, 1.054 eV, is taken away. The shares are from VASP's projections on the atoms.

| Spin | Band | Level (eV) | Filling | Atoms spanned | Largest shares |
|---|---|---|---|---|---|
| up | 438 | −0.01 | 1.00 | 30.5 | Br63 9%, Br38 8%, Br46 5% |
| up | 439 | 1.55 | 0.00 | 3 | Fe15 49%, Fe13 30%, Br30 4% |
| down | 439 | 0.37 | 1.00 | 1.5 | Fe12 80%, Br46 4%, Br16 4% |
| down | 440 | 1.55 | 0.00 | 1.5 | Fe14 80%, Br33 6%, Br55 6% |

E_defect − E_perfect = −2561.6653 − (−2569.3831) = 7.718 eV.

With the second sampling of k the same atoms gave this.

```
   1 F= -.25615777E+04 E0= -.25615777E+04  d E =-.343761E-31  mag=    -1.0000
```

There the difference is −2561.5777 − (−2569.3725) = 7.795 eV. The error bar is √(0.077² + 0.006²), which is rounded to 0.08 eV.

Against the pure elements, with E_F = 0, E_f = 7.718 + (−5.949) = 1.77 ± 0.08 eV. It becomes 1.77 + (−0.66) = 1.11 eV when fixed by the rival phases.

##### Charge −1

VASP printed this energy after each step of the relaxation, in eV, and then these last iterations.

```
   1 F= -.25589188E+04 E0= -.25589188E+04  d E =-.245345E-55  mag=    -0.0000
   1 F= -.25596899E+04 E0= -.25596899E+04  d E =-.255969E+04  mag=    -0.0000
   2 F= -.25597757E+04 E0= -.25597757E+04  d E =-.255978E+04  mag=    -0.0000
   3 F= -.25598245E+04 E0= -.25598245E+04  d E =-.255982E+04  mag=    -0.0000
   4 F= -.25598176E+04 E0= -.25598176E+04  d E =-.255982E+04  mag=    -0.0000
   5 F= -.25598522E+04 E0= -.25598522E+04  d E =-.255985E+04  mag=    -0.0000
   6 F= -.25598571E+04 E0= -.25598571E+04  d E =-.255986E+04  mag=    -0.0000
   7 F= -.25598625E+04 E0= -.25598625E+04  d E =-.255986E+04  mag=     0.0000
   8 F= -.25598543E+04 E0= -.25598543E+04  d E =-.255985E+04  mag=     0.0000
   9 F= -.25598644E+04 E0= -.25598644E+04  d E =-.255986E+04  mag=     0.0000
  10 F= -.25598455E+04 E0= -.25598455E+04  d E =-.255985E+04  mag=    -0.0000
  11 F= -.25598671E+04 E0= -.25598671E+04  d E =-.255987E+04  mag=    -0.0000
  12 F= -.25598636E+04 E0= -.25598636E+04  d E =-.255986E+04  mag=     0.0000
  13 F= -.25598702E+04 E0= -.25598702E+04  d E =-.255987E+04  mag=     0.0000
  14 F= -.25598336E+04 E0= -.25598336E+04  d E =-.255983E+04  mag=    -0.0000
  15 F= -.25598700E+04 E0= -.25598700E+04  d E =-.255987E+04  mag=     0.0000
  16 F= -.25598677E+04 E0= -.25598677E+04  d E =-.255987E+04  mag=     0.0000
   1 F= -.25598691E+04 E0= -.25598691E+04  d E =-.737788E-18  mag=     0.0000

       N       E                     dE             d eps       ncg     rms          rms(c)
DAV:   1    -0.255986911667E+04   -0.25599E+04   -0.15085E-03   984   0.696E-02    0.676E-02
DAV:   2    -0.255986913842E+04   -0.21747E-04   -0.27832E-04   968   0.463E-02    0.687E-02
DAV:   3    -0.255986914570E+04   -0.72822E-05   -0.66793E-05   924   0.212E-02
   1 F= -.25598691E+04 E0= -.25598691E+04  d E =-.737788E-18  mag=     0.0000

  free  energy   TOTEN  =     -2559.86914570 eV
  energy  without entropy=    -2559.86914570  energy(sigma->0) =    -2559.86914570
```

It has 2 electrons more than the nominal charges would give. It started from the perfect crystal's positions, with the bonds round one or two ions bent to hold the extra charge, slightly shaken. In 18 steps F fell by 0.95 eV, E0 ended at −2559.8691 eV, and the largest force ended at 0.248 eV/Å. The cell's moment is 0.00 μB, against 0.00 without the defect. The relaxation and the second sampling of k took 171 min of wall time on 16 CPU cores.

Its atoms are Cl 1 to 7, Sc 8 to 11, Fe 12 to 15, Br 16 to 63 and Tl 64 to 95. These are the relaxed atoms nearest to the defect, and any others that moved far, with the moments that VASP found in their spheres.

| Atom | From the defect (Å) | Offset x, y, z (Å) | Moved (Å) | Moment (μB) |
|---|---|---|---|---|
| Sc10 | 2.84 | −0.70 2.12 1.75 | 0.38 | 0.00 |
| Br47 | 3.26 | 0.22 0.20 3.25 | 0.31 | 0.00 |
| Tl71 | 3.42 | −1.66 −2.35 1.85 | 0.11 | 0.00 |
| Br18 | 3.43 | −2.94 0.74 1.59 | 0.17 | 0.00 |
| Tl82 | 3.46 | −2.86 0.45 −1.90 | 0.18 | 0.00 |
| Tl76 | 3.48 | 3.17 −0.25 1.41 | 0.20 | 0.00 |
| Tl64 | 3.49 | 1.70 −2.36 −1.94 | 0.16 | 0.00 |
| Br35 | 3.52 | 0.01 1.19 −3.31 | 0.18 | 0.03 |
| Br20 | 3.63 | 1.79 2.84 1.38 | 0.07 | 0.00 |
| Br41 | 3.66 | −1.42 3.35 −0.41 | 0.05 | 0.00 |
| Br39 | 3.67 | 3.25 0.62 −1.58 | 0.20 | 0.00 |
| Br21 | 3.79 | 1.57 −3.15 1.41 | 0.04 | 0.00 |
| Br46 | 4.12 | −1.43 −2.22 −3.17 | 0.13 | 0.03 |
| Tl65 | 4.65 | 1.79 3.84 −1.91 | 0.10 | 0.00 |
| Fe12 | 5.17 | −0.62 −0.59 −5.10 | 0.06 | 3.69 |

VASP's levels round the last filled one were these, in eV.

```
 spin component 1
 k-point     1 :       0.2300    0.2700    0.2500
  band No.  band energies     occupation
    434       0.9450      1.00000
    435       0.9804      1.00000
    436       1.0089      1.00000
    437       1.0380      1.00000
    438       1.0564      1.00000
    439       1.4499      1.00000
    440       2.5769      0.00000
    441       2.6037      0.00000
    442       2.6227      0.00000
    443       2.6856      0.00000
    444       2.7618      0.00000
    445       3.9882      0.00000
 spin component 2
 k-point     1 :       0.2300    0.2700    0.2500
  band No.  band energies     occupation
    434       0.9331      1.00000
    435       0.9830      1.00000
    436       1.0099      1.00000
    437       1.0476      1.00000
    438       1.0586      1.00000
    439       1.4674      1.00000
    440       2.5956      0.00000
    441       2.6082      0.00000
    442       2.6439      0.00000
    443       2.7134      0.00000
    444       2.7650      0.00000
    445       3.9888      0.00000
```

The mean potential at the atoms differs from the perfect cell's so that −0.017 eV is added to each, and the perfect cell's highest filled level, 1.054 eV, is taken away. The shares are from VASP's projections on the atoms.

| Spin | Band | Level (eV) | Filling | Atoms spanned | Largest shares |
|---|---|---|---|---|---|
| up | 439 | 0.38 | 1.00 | 1.8 | Fe15 74%, Br58 6%, Br26 5% |
| up | 440 | 1.51 | 0.00 | 1.5 | Fe13 81%, Br32 5%, Br54 5% |
| down | 439 | 0.40 | 1.00 | 1.9 | Fe12 72%, Br35 4%, Br51 4% |
| down | 440 | 1.52 | 0.00 | 1.5 | Fe14 80%, Br33 5%, Br55 5% |

VASP's potentials at the atoms were these, in eV.

```
       1 -96.4594       2 -96.9814       3 -96.4809       4 -96.3852       5 -96.4644
       6 -96.4288       7 -96.4589       8 -54.0559       9 -54.0916      10 -54.2158
      11 -54.0931      12 -52.6688      13 -55.4950      14 -55.4799      15 -52.6758
      16 -67.6080      17 -67.8594      18 -68.3520      19 -68.1823      20 -68.3314
      21 -68.2020      22 -67.8959      23 -67.8008      24 -67.2538      25 -67.3171
      26 -67.5240      27 -67.8984      28 -67.8741      29 -67.9678      30 -67.8257
      31 -67.7842      32 -68.1152      33 -68.1400      34 -67.9352      35 -67.5414
      36 -67.9638      37 -67.6231      38 -67.2454      39 -67.2812      40 -67.8962
      41 -68.0921      42 -68.2265      43 -68.2296      44 -68.2143      45 -68.2317
      46 -67.6033      47 -68.1448      48 -67.3462      49 -67.2903      50 -67.9143
      51 -67.5285      52 -67.8283      53 -67.6257      54 -68.1227      55 -68.1603
      56 -67.8267      57 -67.8121      58 -67.4932      59 -67.8966      60 -67.8764
      61 -67.9587      62 -67.3267      63 -67.3200      64 -92.6802      65 -92.5898
      66 -92.5782      67 -92.4408      68 -92.5170      69 -92.7115      70 -92.4418
      71 -92.7520      72 -92.5844      73 -92.7136      74 -92.5397      75 -92.4212
      76 -92.7461      77 -92.4871      78 -92.7373      79 -92.4406      80 -92.5869
      81 -92.6524      82 -92.5550      83 -92.6604      84 -92.4579      85 -92.6572
      86 -92.4882      87 -92.6670      88 -92.6310      89 -92.5875      90 -92.4438
      91 -92.5612      92 -92.7062      93 -92.4422      94 -92.6977      95 -92.5188
```

Fe15, 8.5 Å away, lies 2.8 V from the far atoms' median, and its moment has gone from −4.04 to −3.68 μB, so it holds a carrier. So the alignment leaves out Br26, Fe15, Br56 and Br58.

The point-charge model gives +0.088 eV for the images. Beyond 7.62 Å the 32 remaining far atoms' potentials differ from the model's by +0.012 V, with a scatter of 0.050 V. So E_corr = 0.088 − (−1)(0.012) = +0.100 eV.

E_defect − E_perfect = −2559.8691 − (−2569.3831) = 9.514 eV.

With the second sampling of k the same atoms gave this.

```
   1 F= -.25597380E+04 E0= -.25597380E+04  d E =-.812979E-25  mag=     0.0000
```

There the difference is −2559.7380 − (−2569.3725) = 9.635 eV. The error bar is √(0.121² + 0.050² + 0.007²), which is rounded to 0.13 eV.

Against the pure elements, with E_F = 0, E_f = 9.514 + (0.100) + (−5.949) + (−1)(1.117) = 2.55 ± 0.13 eV. It becomes 2.55 + (−0.66) = 1.89 eV when fixed by the rival phases.

##### Its transition levels

Its lowest states cross where E_F = (1.77 − (1.16))/1 = 0.61 eV, from +1 to 0 and E_F = (2.55 − (1.77))/1 = 0.78 eV, from 0 to −1.

#### The Cl interstitial, from void 5

##### Charge +1, started with one Tl oxidised by two

VASP printed this energy after each step of the relaxation, in eV, and then these last iterations.

```
   1 F= -.25733383E+04 E0= -.25733383E+04  d E =-.244020E-19  mag=    -0.0000
   1 F= -.25733467E+04 E0= -.25733449E+04  d E =-.257335E+04  mag=   -15.3316
   1 F= -.25753124E+04 E0= -.25753124E+04  d E =-.911205E-11  mag=   -17.9760
   1 F= -.25763663E+04 E0= -.25763663E+04  d E =-.205208E-26  mag=     0.0000
   1 F= -.25765187E+04 E0= -.25765187E+04  d E =-.243077E-19  mag=     0.0000
   1 F= -.25765929E+04 E0= -.25765929E+04  d E =-.108354E-50  mag=     0.0000
   1 F= -.25766371E+04 E0= -.25766371E+04  d E =-.113348E-41  mag=     0.0000
   1 F= -.25766594E+04 E0= -.25766594E+04  d E =-.201264E-53  mag=     0.0000
   1 F= -.25766694E+04 E0= -.25766694E+04  d E =-.161299E-56  mag=     0.0000
   1 F= -.25766869E+04 E0= -.25766869E+04  d E =-.281242E-59  mag=     0.0000
   1 F= -.25767082E+04 E0= -.25767082E+04  d E =-.369107E-52  mag=    -0.0000
   1 F= -.25767264E+04 E0= -.25767264E+04  d E =-.248781E-51  mag=    -0.0000
   1 F= -.25767423E+04 E0= -.25767423E+04  d E =-.226700E-56  mag=    -0.0031
   1 F= -.25767591E+04 E0= -.25767591E+04  d E =-.140682E-52  mag=     0.0000
   1 F= -.25767624E+04 E0= -.25767624E+04  d E =-.140218E-55  mag=    -0.0000

       N       E                     dE             d eps       ncg     rms          rms(c)
...
DAV:   9    -0.257676581087E+04   -0.11136E-02   -0.31549E-02  2272   0.268E-01    0.401E-01
DAV:  10    -0.257676491281E+04    0.89806E-03   -0.33022E-03  2032   0.103E-01    0.326E-01
DAV:  11    -0.257676340133E+04    0.15115E-02   -0.27882E-03  2152   0.108E-01    0.195E-01
DAV:  12    -0.257676205593E+04    0.13454E-02   -0.63508E-03  2120   0.219E-01    0.104E-01
DAV:  13    -0.257676254011E+04   -0.48419E-03   -0.82949E-03  1864   0.146E-01    0.209E-01
DAV:  14    -0.257676244064E+04    0.99479E-04   -0.11166E-03  1520   0.688E-02
   1 F= -.25767624E+04 E0= -.25767624E+04  d E =-.140218E-55  mag=    -0.0000

  free  energy   TOTEN  =     -2576.76244064 eV
  energy  without entropy=    -2576.76244064  energy(sigma->0) =    -2576.76244064
```

It has 2 holes more than the nominal charges would give. It started from the atoms of charge 0, with that cation's neighbours drawn in. In 15 steps F fell by 3.42 eV, E0 ended at −2576.7624 eV, and the largest force ended at 0.065 eV/Å. The cell's moment is 0.00 μB, against 0.00 without the defect. The relaxation and the second sampling of k took 209 min of wall time on 16 CPU cores.

Its atoms are Cl 1 to 9, Sc 10 to 13, Fe 14 to 17, Br 18 to 65 and Tl 66 to 97. These are the relaxed atoms nearest to the defect, and any others that moved far, with the moments that VASP found in their spheres.

| Atom | From the defect (Å) | Offset x, y, z (Å) | Moved (Å) | Moment (μB) |
|---|---|---|---|---|
| Cl9 (the defect's) | 0.00 | 0.00 0.00 0.00 |  | 0.00 |
| Tl94 | 2.42 | −0.77 −0.34 −2.27 | 0.63 | 0.00 |
| Cl4 | 3.32 | 1.68 −2.87 −0.14 | 0.29 | 0.00 |
| Br31 | 3.34 | 0.06 −0.48 3.31 | 0.24 | −0.10 |
| Br25 | 3.42 | −3.41 0.00 0.27 | 0.42 | 0.00 |
| Br20 | 3.48 | 3.03 0.42 −1.67 | 0.07 | 0.00 |
| Tl75 | 3.48 | 3.05 −0.42 1.63 | 0.12 | 0.00 |
| Tl69 | 3.51 | −1.65 2.66 1.60 | 0.15 | 0.00 |
| Tl76 | 3.54 | −1.27 −2.92 1.53 | 0.31 | 0.00 |
| Br46 | 3.55 | −1.54 2.56 −1.93 | 0.16 | 0.00 |
| Br40 | 3.67 | 1.52 2.78 1.85 | 0.33 | 0.00 |
| Br47 | 3.89 | −1.48 −3.06 −1.89 | 0.46 | 0.00 |
| Tl80 | 4.04 | 1.75 3.42 −1.27 | 0.24 | 0.00 |
| Cl5 | 4.61 | −3.25 −0.24 −3.25 | 0.09 | 0.00 |
| Br65 | 4.61 | 0.12 0.29 −4.60 | 0.49 | 0.00 |
| Tl82 | 6.20 | −1.58 −2.94 −5.23 | 0.41 | 0.00 |
| Tl83 | 6.64 | −1.64 3.78 −5.21 | 0.30 | 0.00 |
| Tl97 | 7.88 | −0.26 −6.16 4.91 | 0.36 | 0.01 |

VASP's levels round the last filled one were these, in eV.

```
 spin component 1
 k-point     1 :       0.2300    0.2700    0.2500
  band No.  band energies     occupation
    440       0.9661      1.00000
    441       0.9999      1.00000
    442       1.0596      1.00000
    443       1.0724      1.00000
    444       1.1081      1.00000
    445       1.1307      1.00000
    446       2.2387      0.00000
    447       2.6989      0.00000
    448       2.7192      0.00000
    449       2.7340      0.00000
    450       2.7432      0.00000
    451       2.7556      0.00000
 spin component 2
 k-point     1 :       0.2300    0.2700    0.2500
  band No.  band energies     occupation
    440       0.9779      1.00000
    441       0.9988      1.00000
    442       1.0535      1.00000
    443       1.0875      1.00000
    444       1.1058      1.00000
    445       1.1238      1.00000
    446       2.2696      0.00000
    447       2.7216      0.00000
    448       2.7435      0.00000
    449       2.7555      0.00000
    450       2.7574      0.00000
    451       2.7639      0.00000
```

The mean potential at the atoms differs from the perfect cell's so that −0.033 eV is added to each, and the perfect cell's highest filled level, 1.054 eV, is taken away. The shares are from VASP's projections on the atoms.

| Spin | Band | Level (eV) | Filling | Atoms spanned | Largest shares |
|---|---|---|---|---|---|
| up | 445 | 0.04 | 1.00 | 24.6 | Br51 14%, Br64 7%, Tl92 7% |
| up | 446 | 1.15 | 0.00 | 4.9 | Tl94 36%, Br65 17%, Cl9 17% |
| down | 445 | 0.04 | 1.00 | 36.9 | Br64 9%, Br51 7%, Br41 5% |
| down | 446 | 1.18 | 0.00 | 4.6 | Tl94 37%, Cl9 19%, Br65 18% |

VASP's potentials at the atoms were these, in eV.

```
       1 -96.3051       2 -96.2804       3 -96.2500       4 -96.1234       5 -96.9816
       6 -96.2291       7 -96.3713       8 -96.3206       9 -96.9303      10 -53.9763
      11 -53.8290      12 -53.8460      13 -53.8732      14 -55.3411      15 -55.3664
      16 -55.3562      17 -55.3544      18 -67.7627      19 -67.7150      20 -67.8605
      21 -67.9722      22 -68.0257      23 -68.0142      24 -67.8150      25 -67.7123
      26 -67.2320      27 -67.1036      28 -67.8214      29 -67.7669      30 -67.6202
      31 -67.8567      32 -68.0177      33 -67.9809      34 -68.0193      35 -68.0196
      36 -67.8123      37 -67.8039      38 -67.6310      39 -67.7883      40 -67.1382
      41 -67.1751      42 -67.8446      43 -67.6657      44 -68.0795      45 -68.0405
      46 -68.2545      47 -68.6972      48 -67.7957      49 -67.6562      50 -67.2391
      51 -67.0944      52 -67.8598      53 -67.7635      54 -67.5976      55 -67.8043
      56 -68.0682      57 -68.0281      58 -68.0124      59 -67.9881      60 -67.8382
      61 -67.7357      62 -67.6736      63 -67.8195      64 -67.1201      65 -68.5702
      66 -92.4580      67 -92.4829      68 -92.3849      69 -92.3727      70 -92.4281
      71 -92.5840      72 -92.4458      73 -92.3638      74 -92.4300      75 -92.4998
      76 -92.3580      77 -92.2881      78 -92.4454      79 -92.4327      80 -92.4786
      81 -92.4247      82 -92.5688      83 -92.5300      84 -92.4422      85 -92.3089
      86 -92.4065      87 -92.4848      88 -92.5012      89 -92.4933      90 -92.4784
      91 -92.4592      92 -92.2689      93 -92.3140      94 -94.1232      95 -92.3920
      96 -92.4361      97 -92.6139
```

The point-charge model gives +0.088 eV for the images. Beyond 7.62 Å the 39 far atoms' potentials differ from the model's by −0.049 V, with a scatter of 0.051 V. So E_corr = 0.088 − (+1)(−0.049) = +0.136 eV.

E_defect − E_perfect = −2576.7624 − (−2569.3831) = −7.379 eV.

With the second sampling of k the same atoms gave this.

```
   1 F= -.25767632E+04 E0= -.25767632E+04  d E =-.182962E-11  mag=     0.0000
```

There the difference is −2576.7632 − (−2569.3725) = −7.391 eV. The error bar is √(0.011² + 0.051² + 0.003²), which is rounded to 0.05 eV.

Against the pure elements, with E_F = 0, E_f = −7.379 + (0.136) − (−5.949) + (+1)(1.117) = −0.18 ± 0.05 eV. It becomes −0.18 − (−0.66) = 0.48 eV when fixed by the rival phases.

##### Charge +1, another start

VASP printed this energy after each step of the relaxation, in eV, and then these last iterations.

```
   1 F= -.25746957E+04 E0= -.25746900E+04  d E =-.115071E-01  mag=     0.9160
   1 F= -.25755897E+04 E0= -.25755866E+04  d E =-.257559E+04  mag=     1.9596
   2 F= -.25759292E+04 E0= -.25759270E+04  d E =-.257593E+04  mag=     1.9602
   3 F= -.25760247E+04 E0= -.25760232E+04  d E =-.257602E+04  mag=     1.9526
   4 F= -.25761087E+04 E0= -.25761081E+04  d E =-.257611E+04  mag=     1.9681
   5 F= -.25761496E+04 E0= -.25761478E+04  d E =-.257615E+04  mag=     1.8823
   6 F= -.25761793E+04 E0= -.25761777E+04  d E =-.257618E+04  mag=     1.9008
   7 F= -.25761958E+04 E0= -.25761944E+04  d E =-.257620E+04  mag=     1.9273
   8 F= -.25762030E+04 E0= -.25762014E+04  d E =-.257620E+04  mag=     1.8987
   9 F= -.25761793E+04 E0= -.25761763E+04  d E =-.257618E+04  mag=     1.7491
  10 F= -.25762084E+04 E0= -.25762071E+04  d E =-.257621E+04  mag=     1.8626
  11 F= -.25762094E+04 E0= -.25762083E+04  d E =-.257621E+04  mag=     1.9080
  12 F= -.25762102E+04 E0= -.25762087E+04  d E =-.257621E+04  mag=     1.9411
  13 F= -.25762102E+04 E0= -.25762094E+04  d E =-.257621E+04  mag=     1.9370
  14 F= -.25762104E+04 E0= -.25762100E+04  d E =-.257621E+04  mag=     1.9711
  15 F= -.25762096E+04 E0= -.25762090E+04  d E =-.257621E+04  mag=     1.9882
  16 F= -.25762124E+04 E0= -.25762121E+04  d E =-.257621E+04  mag=     1.9837
  17 F= -.25762128E+04 E0= -.25762126E+04  d E =-.257621E+04  mag=     1.9774
   1 F= -.25762126E+04 E0= -.25762122E+04  d E =-.807937E-03  mag=     1.9685

       N       E                     dE             d eps       ncg     rms          rms(c)
...
DAV:   4    -0.257619989493E+04    0.82984E-01   -0.71753E-01  2016   0.146E+00    0.107E+00
DAV:   5    -0.257621679283E+04   -0.16898E-01   -0.16951E-01  2504   0.658E-01    0.111E+00
DAV:   6    -0.257621752217E+04   -0.72934E-03   -0.12940E-02  2520   0.231E-01    0.742E-01
DAV:   7    -0.257621256686E+04    0.49553E-02   -0.13917E-02  1992   0.264E-01    0.422E-01
DAV:   8    -0.257621258460E+04   -0.17739E-04   -0.94539E-03  1944   0.168E-01    0.122E-01
DAV:   9    -0.257621258964E+04   -0.50455E-05   -0.11692E-03  1536   0.750E-02
   1 F= -.25762126E+04 E0= -.25762122E+04  d E =-.807937E-03  mag=     1.9685

  free  energy   TOTEN  =     -2576.21258964 eV
  energy  without entropy=    -2576.21178170  energy(sigma->0) =    -2576.21218567
```

It has 2 holes more than the nominal charges would give. It started from PET-MAD's structure, with the bonds round one or two ions bent to hold the extra charge, slightly shaken. In 19 steps F fell by 1.52 eV, E0 ended at −2576.2122 eV, and the largest force ended at 0.050 eV/Å. The cell's moment is 1.98 μB, against 0.00 without the defect. The relaxation and the second sampling of k took 115 min of wall time on 16 CPU cores.

Its atoms are Cl 1 to 9, Sc 10 to 13, Fe 14 to 17, Br 18 to 65 and Tl 66 to 97. These are the relaxed atoms nearest to the defect, and any others that moved far, with the moments that VASP found in their spheres.

| Atom | From the defect (Å) | Offset x, y, z (Å) | Moved (Å) | Moment (μB) |
|---|---|---|---|---|
| Cl9 (the defect's) | 0.00 | 0.00 0.00 0.00 |  | 0.20 |
| Tl94 | 2.67 | −0.48 −0.96 −2.45 | 0.21 | 0.22 |
| Tl69 | 3.20 | −1.97 2.16 1.31 | 0.13 | 0.02 |
| Br31 | 3.28 | −0.17 −0.95 3.14 | 0.30 | −0.08 |
| Tl75 | 3.30 | 2.79 −1.08 1.39 | 0.09 | 0.00 |
| Tl80 | 3.43 | 1.39 2.82 −1.37 | 0.40 | 0.00 |
| Br20 | 3.43 | 2.79 −0.11 −1.99 | 0.19 | 0.00 |
| Cl4 | 3.49 | 1.23 −3.23 −0.46 | 0.11 | 0.01 |
| Br46 | 3.51 | −1.79 2.05 −2.22 | 0.18 | 0.01 |
| Br25 | 3.59 | −3.54 −0.61 0.02 | 0.27 | 0.01 |
| Br40 | 3.66 | 1.23 2.90 1.87 | 0.94 | 0.18 |
| Tl76 | 3.89 | −1.50 −3.35 1.28 | 0.40 | 0.01 |
| Br47 | 4.73 | −1.88 −3.80 −2.08 | 0.20 | 0.05 |
| Sc10 | 4.77 | −4.22 0.99 −2.00 | 0.11 | 0.00 |
| Tl79 | 5.27 | 1.59 1.38 4.83 | 0.36 | 0.01 |
| Tl74 | 6.30 | 2.94 5.36 1.53 | 0.35 | 0.14 |

VASP's levels round the last filled one were these, in eV.

```
 spin component 1
 k-point     1 :       0.2300    0.2700    0.2500
  band No.  band energies     occupation
    441       0.9396      1.00000
    442       0.9941      1.00000
    443       1.0153      1.00000
    444       1.0415      1.00000
    445       1.0867      1.00000
    446       1.1839      0.98917
    447       2.6635      0.00000
    448       2.6880      0.00000
    449       2.7054      0.00000
    450       2.7195      0.00000
    451       2.7372      0.00000
    452       2.7430      0.00000
 spin component 2
 k-point     1 :       0.2300    0.2700    0.2500
  band No.  band energies     occupation
    439       0.9380      1.00000
    440       0.9642      1.00000
    441       0.9821      1.00000
    442       1.0269      1.00000
    443       1.0446      1.00000
    444       1.0861      1.00000
    445       1.2488      0.01083
    446       1.6656      0.00000
    447       2.6982      0.00000
    448       2.7139      0.00000
    449       2.7218      0.00000
    450       2.7257      0.00000
```

The mean potential at the atoms differs from the perfect cell's so that −0.033 eV is added to each, and the perfect cell's highest filled level, 1.054 eV, is taken away. The shares are from VASP's projections on the atoms.

| Spin | Band | Level (eV) | Filling | Atoms spanned | Largest shares |
|---|---|---|---|---|---|
| up | 446 | 0.10 | 0.99 | 10.9 | Tl94 22%, Br65 14%, Cl9 13% |
| up | 447 | 1.58 | 0.00 | 2 | Fe17 69%, Fe15 9%, Br32 5% |
| down | 444 | 0.00 | 1.00 | 20.4 | Br41 15%, Br64 9%, Tl68 8% |
| down | 445 | 0.16 | 0.01 | 9.1 | Tl74 20%, Br40 19%, Br27 16% |
| down | 446 | 0.58 | 0.00 | 5.2 | Tl94 30%, Cl9 23%, Br65 21% |

VASP's potentials at the atoms were these, in eV.

```
       1 -96.2229       2 -96.2760       3 -96.1918       4 -96.2438       5 -96.2664
       6 -96.2033       7 -96.2624       8 -96.2609       9 -96.1741      10 -53.8783
      11 -53.8686      12 -53.8471      13 -53.8707      14 -55.3763      15 -55.3628
      16 -55.3880      17 -55.4028      18 -67.7965      19 -67.6682      20 -67.9260
      21 -68.0889      22 -68.0130      23 -67.9967      24 -67.8987      25 -67.6480
      26 -67.2126      27 -67.6274      28 -67.9241      29 -67.7781      30 -67.6663
      31 -67.9460      32 -68.0505      33 -68.0241      34 -68.0520      35 -68.0912
      36 -67.8358      37 -67.8095      38 -67.6281      39 -67.8422      40 -67.7517
      41 -67.1699      42 -67.9599      43 -67.6545      44 -68.0315      45 -68.0111
      46 -67.9860      47 -68.1759      48 -67.8170      49 -67.6672      50 -67.1992
      51 -67.1676      52 -67.8466      53 -67.8099      54 -67.6828      55 -67.8624
      56 -68.0602      57 -68.0584      58 -68.0493      59 -68.0265      60 -67.8492
      61 -67.8144      62 -67.6482      63 -67.8805      64 -67.1803      65 -67.8172
      66 -92.4741      67 -92.5180      68 -92.3074      69 -92.4417      70 -92.5995
      71 -92.5269      72 -92.4696      73 -92.4154      74 -92.9560      75 -92.5216
      76 -92.5031      77 -92.3465      78 -92.4462      79 -92.5612      80 -92.4875
      81 -92.4397      82 -92.5325      83 -92.4838      84 -92.3667      85 -92.3501
      86 -92.4525      87 -92.4452      88 -92.4960      89 -92.5322      90 -92.4779
      91 -92.5086      92 -92.3112      93 -92.3649      94 -92.9501      95 -92.4595
      96 -92.4470      97 -92.6260
```

The point-charge model gives +0.088 eV for the images. Beyond 7.62 Å the 40 far atoms' potentials differ from the model's by −0.018 V, with a scatter of 0.053 V. So E_corr = 0.088 − (+1)(−0.018) = +0.106 eV.

E_defect − E_perfect = −2576.2122 − (−2569.3831) = −6.829 eV.

With the second sampling of k the same atoms gave this.

```
   1 F= -.25761906E+04 E0= -.25761906E+04  d E =-.216011E-06  mag=     2.0000
```

There the difference is −2576.1906 − (−2569.3725) = −6.818 eV. The error bar is √(0.011² + 0.053² + 0.004²), which is rounded to 0.06 eV.

Against the pure elements, with E_F = 0, E_f = −6.829 + (0.106) − (−5.949) + (+1)(1.117) = 0.34 ± 0.06 eV. It becomes 0.34 − (−0.66) = 1.00 eV when fixed by the rival phases. The first start shown for this charge has a formation energy lower by 0.520 eV, and that one counts.

##### Charge 0

VASP printed this energy after each step of the relaxation, in eV, and then these last iterations.

```
   1 F= -.25743936E+04 E0= -.25743930E+04  d E =-.108540E-02  mag=     0.9992
   1 F= -.25747475E+04 E0= -.25747475E+04  d E =-.257475E+04  mag=     0.9926
   2 F= -.25748543E+04 E0= -.25748543E+04  d E =-.257485E+04  mag=     1.0013
   3 F= -.25749382E+04 E0= -.25749382E+04  d E =-.257494E+04  mag=     0.9985
   4 F= -.25749258E+04 E0= -.25749258E+04  d E =-.257493E+04  mag=     1.0051
   5 F= -.25750160E+04 E0= -.25750160E+04  d E =-.257502E+04  mag=     1.0008
   6 F= -.25750379E+04 E0= -.25750379E+04  d E =-.257504E+04  mag=     1.0005
   7 F= -.25749318E+04 E0= -.25749318E+04  d E =-.257493E+04  mag=     0.9996
   8 F= -.25750662E+04 E0= -.25750662E+04  d E =-.257507E+04  mag=     1.0002
   9 F= -.25750760E+04 E0= -.25750760E+04  d E =-.257508E+04  mag=     0.9995
  10 F= -.25750771E+04 E0= -.25750771E+04  d E =-.257508E+04  mag=     0.9999
  11 F= -.25750564E+04 E0= -.25750564E+04  d E =-.257506E+04  mag=     1.0000
  12 F= -.25750810E+04 E0= -.25750810E+04  d E =-.257508E+04  mag=     1.0005
  13 F= -.25750840E+04 E0= -.25750840E+04  d E =-.257508E+04  mag=     0.9999
  14 F= -.25750851E+04 E0= -.25750851E+04  d E =-.257509E+04  mag=     1.0004
  15 F= -.25750852E+04 E0= -.25750852E+04  d E =-.257509E+04  mag=     1.0000
  16 F= -.25750882E+04 E0= -.25750882E+04  d E =-.257509E+04  mag=     1.0003
  17 F= -.25750873E+04 E0= -.25750873E+04  d E =-.257509E+04  mag=     1.0000
  18 F= -.25750891E+04 E0= -.25750891E+04  d E =-.257509E+04  mag=     1.0004
  19 F= -.25750882E+04 E0= -.25750882E+04  d E =-.257509E+04  mag=     0.9998
  20 F= -.25750912E+04 E0= -.25750912E+04  d E =-.257509E+04  mag=     1.0001
  21 F= -.25750917E+04 E0= -.25750917E+04  d E =-.257509E+04  mag=     1.0005
   1 F= -.25750930E+04 E0= -.25750930E+04  d E =-.115040E-16  mag=     1.0000
   1 F= -.25750832E+04 E0= -.25750832E+04  d E =-.259981E-30  mag=     1.0000

       N       E                     dE             d eps       ncg     rms          rms(c)
...
DAV:  11    -0.257508379341E+04    0.29158E-02   -0.11806E-02  2552   0.220E-01    0.265E-01
DAV:  12    -0.257508287023E+04    0.92318E-03   -0.11174E-02  2192   0.265E-01    0.193E-01
DAV:  13    -0.257508380583E+04   -0.93560E-03   -0.95781E-03  1960   0.143E-01    0.202E-01
DAV:  14    -0.257508353178E+04    0.27405E-03   -0.53954E-04  1104   0.738E-02    0.170E-01
DAV:  15    -0.257508316973E+04    0.36205E-03   -0.25010E-03  1968   0.125E-01    0.921E-02
DAV:  16    -0.257508324085E+04   -0.71119E-04   -0.12346E-03  1520   0.582E-02
   1 F= -.25750832E+04 E0= -.25750832E+04  d E =-.259981E-30  mag=     1.0000

  free  energy   TOTEN  =     -2575.08324085 eV
  energy  without entropy=    -2575.08324085  energy(sigma->0) =    -2575.08324085
```

It has 1 hole more than the nominal charges would give. It started from PET-MAD's structure, with the bonds round one or two ions bent to hold the extra charge, slightly shaken. In 24 steps F fell by 0.69 eV, E0 ended at −2575.0832 eV, and the largest force ended at 0.074 eV/Å. The cell's moment is 1.00 μB, against 0.00 without the defect. The relaxation and the second sampling of k took 116 min of wall time on 16 CPU cores.

Its atoms are Cl 1 to 9, Sc 10 to 13, Fe 14 to 17, Br 18 to 65 and Tl 66 to 97. These are the relaxed atoms nearest to the defect, and any others that moved far, with the moments that VASP found in their spheres.

| Atom | From the defect (Å) | Offset x, y, z (Å) | Moved (Å) | Moment (μB) |
|---|---|---|---|---|
| Cl9 (the defect's) | 0.00 | 0.00 0.00 0.00 |  | 0.20 |
| Tl94 | 2.66 | −0.46 −0.94 −2.45 | 0.25 | 0.21 |
| Tl75 | 3.20 | 2.74 −0.83 1.44 | 0.20 | 0.00 |
| Tl69 | 3.25 | −1.95 2.21 1.37 | 0.15 | 0.00 |
| Br31 | 3.33 | −0.14 −0.89 3.20 | 0.30 | −0.10 |
| Tl80 | 3.41 | 1.40 2.88 −1.18 | 0.52 | 0.00 |
| Br20 | 3.43 | 2.83 −0.04 −1.94 | 0.19 | 0.00 |
| Cl4 | 3.47 | 1.31 −3.19 −0.41 | 0.14 | 0.00 |
| Br40 | 3.47 | 1.19 2.60 1.97 | 0.71 | 0.04 |
| Br46 | 3.51 | −1.75 2.11 −2.20 | 0.20 | 0.01 |
| Br25 | 3.55 | −3.51 −0.51 0.05 | 0.28 | 0.00 |
| Tl76 | 3.82 | −1.49 −3.27 1.31 | 0.41 | 0.00 |
| Br47 | 4.68 | −1.85 −3.79 −2.04 | 0.14 | 0.05 |
| Sc10 | 4.76 | −4.20 1.08 −1.97 | 0.13 | 0.00 |
| Tl79 | 5.38 | 1.61 1.47 4.92 | 0.40 | 0.00 |

VASP's levels round the last filled one were these, in eV.

```
 spin component 1
 k-point     1 :       0.2300    0.2700    0.2500
  band No.  band energies     occupation
    441       0.9694      1.00000
    442       1.0183      1.00000
    443       1.0347      1.00000
    444       1.0458      1.00000
    445       1.0979      1.00000
    446       1.2083      1.00000
    447       2.6788      0.00000
    448       2.7009      0.00000
    449       2.7220      0.00000
    450       2.7308      0.00000
    451       2.7435      0.00000
    452       2.7569      0.00000
 spin component 2
 k-point     1 :       0.2300    0.2700    0.2500
  band No.  band energies     occupation
    440       0.9616      1.00000
    441       0.9878      1.00000
    442       1.0241      1.00000
    443       1.0423      1.00000
    444       1.0817      1.00000
    445       1.1053      1.00000
    446       1.6498      0.00000
    447       2.6939      0.00000
    448       2.7090      0.00000
    449       2.7135      0.00000
    450       2.7288      0.00000
    451       2.7307      0.00000
```

The mean potential at the atoms differs from the perfect cell's so that −0.047 eV is added to each, and the perfect cell's highest filled level, 1.054 eV, is taken away. The shares are from VASP's projections on the atoms.

| Spin | Band | Level (eV) | Filling | Atoms spanned | Largest shares |
|---|---|---|---|---|---|
| up | 446 | 0.11 | 1.00 | 12.7 | Tl94 19%, Cl9 12%, Br65 12% |
| up | 447 | 1.58 | 0.00 | 2.1 | Fe17 68%, Fe15 10%, Br32 5% |
| down | 445 | 0.00 | 1.00 | 36.7 | Br41 9%, Br64 6%, Br40 5% |
| down | 446 | 0.55 | 0.00 | 5.3 | Tl94 29%, Cl9 23%, Br65 21% |

E_defect − E_perfect = −2575.0832 − (−2569.3831) = −5.700 eV.

With the second sampling of k the same atoms gave this.

```
   1 F= -.25750710E+04 E0= -.25750710E+04  d E =-.635483E-18  mag=     1.0000
```

There the difference is −2575.0710 − (−2569.3725) = −5.698 eV. The error bar is √(0.002² + 0.016²), which is rounded to 0.02 eV.

Against the pure elements, with E_F = 0, E_f = −5.700 − (−5.949) = 0.25 ± 0.02 eV. It becomes 0.25 − (−0.66) = 0.91 eV when fixed by the rival phases.

##### Charge −1

VASP printed this energy after each step of the relaxation, in eV, and then these last iterations.

```
   1 F= -.25734909E+04 E0= -.25734909E+04  d E =-.186181E-12  mag=    -0.0000
   1 F= -.25736379E+04 E0= -.25736379E+04  d E =-.257364E+04  mag=    -0.0000
   2 F= -.25736791E+04 E0= -.25736791E+04  d E =-.257368E+04  mag=    -0.0000
   3 F= -.25736913E+04 E0= -.25736913E+04  d E =-.257369E+04  mag=     0.0000
   4 F= -.25736916E+04 E0= -.25736916E+04  d E =-.257369E+04  mag=    -0.0000
   5 F= -.25737123E+04 E0= -.25737123E+04  d E =-.257371E+04  mag=     0.0000
   6 F= -.25737107E+04 E0= -.25737107E+04  d E =-.257371E+04  mag=     0.0000
   7 F= -.25737140E+04 E0= -.25737140E+04  d E =-.257371E+04  mag=     0.0000
   8 F= -.25737203E+04 E0= -.25737203E+04  d E =-.257372E+04  mag=     0.0000
   9 F= -.25737241E+04 E0= -.25737241E+04  d E =-.257372E+04  mag=     0.0000
  10 F= -.25737155E+04 E0= -.25737155E+04  d E =-.257372E+04  mag=     0.0000
  11 F= -.25737294E+04 E0= -.25737294E+04  d E =-.257373E+04  mag=     0.0000
  12 F= -.25737240E+04 E0= -.25737240E+04  d E =-.257372E+04  mag=     0.0000
  13 F= -.25737288E+04 E0= -.25737288E+04  d E =-.257373E+04  mag=     0.0000
  14 F= -.25737041E+04 E0= -.25737041E+04  d E =-.257370E+04  mag=    -0.0000
  15 F= -.25737313E+04 E0= -.25737313E+04  d E =-.257373E+04  mag=     0.0000
   1 F= -.25737319E+04 E0= -.25737319E+04  d E =-.118693E-15  mag=     0.0000

       N       E                     dE             d eps       ncg     rms          rms(c)
...
DAV:   4    -0.257372934586E+04    0.23004E-01   -0.17428E-01  1984   0.766E-01    0.421E-01
DAV:   5    -0.257373363804E+04   -0.42922E-02   -0.50889E-02  2520   0.355E-01    0.522E-01
DAV:   6    -0.257373336665E+04    0.27139E-03   -0.36533E-03  1928   0.132E-01    0.309E-01
DAV:   7    -0.257373209736E+04    0.12693E-02   -0.50155E-03  1776   0.162E-01    0.222E-01
DAV:   8    -0.257373195419E+04    0.14317E-03   -0.28973E-03  1904   0.117E-01    0.665E-02
DAV:   9    -0.257373191844E+04    0.35751E-04   -0.50808E-04  1080   0.491E-02
   1 F= -.25737319E+04 E0= -.25737319E+04  d E =-.118693E-15  mag=     0.0000

  free  energy   TOTEN  =     -2573.73191844 eV
  energy  without entropy=    -2573.73191844  energy(sigma->0) =    -2573.73191844
```

At this charge every ion could keep its nominal one. It started from PET-MAD's structure, slightly shaken. In 17 steps F fell by 0.24 eV, E0 ended at −2573.7319 eV, and the largest force ended at 0.018 eV/Å. The cell's moment is 0.00 μB, against 0.00 without the defect. The relaxation and the second sampling of k took 103 min of wall time on 16 CPU cores.

Its atoms are Cl 1 to 9, Sc 10 to 13, Fe 14 to 17, Br 18 to 65 and Tl 66 to 97. These are the relaxed atoms nearest to the defect, and any others that moved far, with the moments that VASP found in their spheres.

| Atom | From the defect (Å) | Offset x, y, z (Å) | Moved (Å) | Moment (μB) |
|---|---|---|---|---|
| Cl9 (the defect's) | 0.00 | 0.00 0.00 0.00 |  | −0.01 |
| Tl94 | 2.93 | −0.69 −1.32 −2.52 | 0.10 | 0.00 |
| Tl80 | 2.98 | 1.13 2.50 −1.16 | 0.76 | 0.00 |
| Tl75 | 3.03 | 2.44 −1.32 1.23 | 0.20 | 0.00 |
| Tl69 | 3.05 | −2.15 1.81 1.18 | 0.18 | 0.00 |
| Br31 | 3.29 | −0.42 −1.27 3.01 | 0.32 | −0.11 |
| Br20 | 3.41 | 2.58 −0.40 −2.19 | 0.21 | 0.00 |
| Br40 | 3.55 | 0.70 2.77 2.10 | 1.36 | 0.01 |
| Br46 | 3.58 | −1.96 1.77 −2.42 | 0.17 | 0.00 |
| Br25 | 3.73 | −3.62 −0.90 −0.21 | 0.16 | 0.00 |
| Cl4 | 3.73 | 0.98 −3.54 −0.66 | 0.09 | 0.00 |
| Tl76 | 4.28 | −1.73 −3.75 1.13 | 0.30 | 0.00 |
| Sc10 | 4.95 | −4.38 0.71 −2.19 | 0.08 | 0.00 |
| Cl3 | 4.96 | 4.31 2.40 −0.53 | 0.11 | 0.00 |
| Tl79 | 5.04 | 1.35 1.15 4.72 | 0.43 | 0.00 |
| Tl74 | 5.90 | 2.80 5.02 1.31 | 0.32 | 0.00 |
| Tl81 | 6.74 | −0.61 4.97 4.51 | 0.38 | 0.00 |

VASP's levels round the last filled one were these, in eV.

```
 spin component 1
 k-point     1 :       0.2300    0.2700    0.2500
  band No.  band energies     occupation
    441       1.0208      1.00000
    442       1.0419      1.00000
    443       1.0606      1.00000
    444       1.0902      1.00000
    445       1.1294      1.00000
    446       1.2150      1.00000
    447       2.6594      0.00000
    448       2.6978      0.00000
    449       2.7072      0.00000
    450       2.7149      0.00000
    451       2.7472      0.00000
    452       2.7837      0.00000
 spin component 2
 k-point     1 :       0.2300    0.2700    0.2500
  band No.  band energies     occupation
    441       1.0237      1.00000
    442       1.0433      1.00000
    443       1.0620      1.00000
    444       1.0859      1.00000
    445       1.1433      1.00000
    446       1.2133      1.00000
    447       2.6890      0.00000
    448       2.7004      0.00000
    449       2.7032      0.00000
    450       2.7226      0.00000
    451       2.7288      0.00000
    452       2.7463      0.00000
```

The mean potential at the atoms differs from the perfect cell's so that −0.057 eV is added to each, and the perfect cell's highest filled level, 1.054 eV, is taken away. The shares are from VASP's projections on the atoms.

| Spin | Band | Level (eV) | Filling | Atoms spanned | Largest shares |
|---|---|---|---|---|---|
| up | 446 | 0.10 | 1.00 | 14.1 | Br40 15%, Br65 12%, Cl9 11% |
| up | 447 | 1.55 | 0.00 | 1.6 | Fe17 78%, Br32 5%, Br58 5% |
| down | 446 | 0.10 | 1.00 | 14.3 | Cl9 14%, Br65 13%, Tl94 12% |
| down | 447 | 1.58 | 0.00 | 1.9 | Fe14 71%, Fe16 16%, Br33 3% |

VASP's potentials at the atoms were these, in eV.

```
       1 -96.2756       2 -96.3036       3 -96.2561       4 -96.3285       5 -96.2432
       6 -96.2183       7 -96.2701       8 -96.2730       9 -95.4711      10 -53.8847
      11 -53.9156      12 -53.8855      13 -53.8843      14 -55.3893      15 -55.3232
      16 -55.3713      17 -55.4009      18 -67.8295      19 -67.6929      20 -67.9367
      21 -67.9553      22 -68.0459      23 -68.0254      24 -67.8739      25 -67.6955
      26 -67.2361      27 -67.2216      28 -67.8727      29 -67.7841      30 -67.6999
      31 -67.8907      32 -68.0675      33 -68.0758      34 -68.0275      35 -68.0537
      36 -67.8207      37 -67.8143      38 -67.6658      39 -67.8524      40 -67.1110
      41 -67.1663      42 -67.8696      43 -67.6886      44 -68.0283      45 -68.0359
      46 -67.9898      47 -68.0082      48 -67.8429      49 -67.6927      50 -67.1486
      51 -67.1905      52 -67.8257      53 -67.8211      54 -67.6898      55 -67.8631
      56 -68.0567      57 -68.0773      58 -68.0831      59 -68.0865      60 -67.8588
      61 -67.7846      62 -67.6737      63 -67.8690      64 -67.1937      65 -67.1084
      66 -92.5423      67 -92.5676      68 -92.3317      69 -92.2051      70 -92.5635
      71 -92.4895      72 -92.5556      73 -92.5134      74 -92.4857      75 -92.5334
      76 -92.4700      77 -92.3941      78 -92.4949      79 -92.5052      80 -92.4134
      81 -92.4801      82 -92.5161      83 -92.5540      84 -92.3390      85 -92.4357
      86 -92.5345      87 -92.5065      88 -92.5036      89 -92.5081      90 -92.5526
      91 -92.5615      92 -92.4045      93 -92.3763      94 -92.2015      95 -92.5101
      96 -92.4845      97 -92.4426
```

The point-charge model gives +0.088 eV for the images. Beyond 7.62 Å the 38 far atoms' potentials differ from the model's by −0.068 V, with a scatter of 0.030 V. So E_corr = 0.088 − (−1)(−0.068) = +0.019 eV.

E_defect − E_perfect = −2573.7319 − (−2569.3831) = −4.349 eV.

With the second sampling of k the same atoms gave this.

```
   1 F= -.25737264E+04 E0= -.25737264E+04  d E =-.166916E-32  mag=     0.0000
```

There the difference is −2573.7264 − (−2569.3725) = −4.354 eV. The error bar is √(0.005² + 0.030² + 0.003²), which is rounded to 0.03 eV.

Against the pure elements, with E_F = 0, E_f = −4.349 + (0.019) − (−5.949) + (−1)(1.117) = 0.50 ± 0.03 eV. It becomes 0.50 − (−0.66) = 1.16 eV when fixed by the rival phases.

##### Its transition levels

Its lowest states cross where E_F = (0.50 − (−0.18))/2 = 0.34 eV, from +1 to −1.

#### The Cl-on-Br antisite, on site Br4

##### Charge +2, started with one Tl oxidised by two

VASP printed this energy after each step of the relaxation, in eV, and then these last iterations.

```
   1 F= -.25637818E+04 E0= -.25637786E+04  d E =-.621604E-02  mag=     1.9961
   1 F= -.25644982E+04 E0= -.25644912E+04  d E =-.141322E-01  mag=     0.8140
   1 F= -.25646751E+04 E0= -.25646698E+04  d E =-.104916E-01  mag=    -1.6635
   1 F= -.25647251E+04 E0= -.25647199E+04  d E =-.102875E-01  mag=    -1.5821
   1 F= -.25647441E+04 E0= -.25647392E+04  d E =-.989001E-02  mag=    -1.5343
   1 F= -.25647514E+04 E0= -.25647461E+04  d E =-.106697E-01  mag=    -1.4080
   1 F= -.25645700E+04 E0= -.25645652E+04  d E =-.974578E-02  mag=    -0.4039
   1 F= -.25631155E+04 E0= -.25631114E+04  d E =-.827994E-02  mag=     3.7819
   1 F= -.25646400E+04 E0= -.25646382E+04  d E =-.374421E-02  mag=    -0.0520
   1 F= -.25647545E+04 E0= -.25647496E+04  d E =-.994806E-02  mag=    -0.3002
   1 F= -.25647638E+04 E0= -.25647592E+04  d E =-.937834E-02  mag=    -0.2383
   1 F= -.25647671E+04 E0= -.25647639E+04  d E =-.638143E-02  mag=    -0.1075
   1 F= -.25647605E+04 E0= -.25647601E+04  d E =-.637086E-03  mag=    -0.0045
   1 F= -.25647704E+04 E0= -.25647691E+04  d E =-.274202E-02  mag=    -0.0326

       N       E                     dE             d eps       ncg     rms          rms(c)
...
DAV:   8    -0.256477260780E+04    0.13499E-01   -0.16128E-01  2128   0.674E-01    0.666E-01
DAV:   9    -0.256477317361E+04   -0.56582E-03   -0.25571E-02  2352   0.294E-01    0.534E-01
DAV:  10    -0.256477196769E+04    0.12059E-02   -0.33894E-03  2016   0.103E-01    0.429E-01
DAV:  11    -0.256477009678E+04    0.18709E-02   -0.79922E-03  2320   0.170E-01    0.207E-01
DAV:  12    -0.256477049130E+04   -0.39451E-03   -0.64272E-03  1592   0.126E-01    0.156E-01
DAV:  13    -0.256477043473E+04    0.56563E-04   -0.68785E-04  1256   0.744E-02
   1 F= -.25647704E+04 E0= -.25647691E+04  d E =-.274202E-02  mag=    -0.0326

  free  energy   TOTEN  =     -2564.77043473 eV
  energy  without entropy=    -2564.76769271  energy(sigma->0) =    -2564.76906372
```

It started from the atoms of charge 0, with that cation's neighbours drawn in. In 14 steps F fell by 0.99 eV, E0 ended at −2564.7691 eV, and the largest force ended at 0.030 eV/Å. The cell's moment is −0.03 μB, against 0.00 without the defect. The relaxation and the second sampling of k took 314 min of wall time on 16 CPU cores.

Its atoms are Cl 1 to 9, Sc 10 to 13, Fe 14 to 17, Br 18 to 64 and Tl 65 to 96. These are the relaxed atoms nearest to the defect, and any others that moved far, with the moments that VASP found in their spheres.

| Atom | From the defect (Å) | Offset x, y, z (Å) | Moved (Å) | Moment (μB) |
|---|---|---|---|---|
| Cl5 (the defect's) | 0.00 | 0.00 0.00 0.00 | 0.13 | 0.00 |
| Sc13 | 2.51 | −2.30 0.99 −0.16 | 0.05 | 0.00 |
| Tl88 | 3.23 | 1.24 2.98 0.02 | 0.09 | 0.00 |
| Tl79 | 3.26 | −1.30 −2.98 0.17 | 0.08 | 0.00 |
| Tl73 | 3.29 | 0.00 −0.91 3.16 | 0.11 | 0.00 |
| Tl70 | 3.42 | 3.25 −0.97 −0.40 | 0.06 | 0.00 |
| Tl92 | 3.47 | −0.21 −0.36 −3.45 | 0.05 | 0.00 |
| Cl7 | 3.50 | −2.94 −0.83 −1.70 | 0.05 | 0.00 |
| Cl9 | 3.60 | −1.73 2.85 1.36 | 0.04 | 0.00 |
| Br29 | 3.66 | −1.48 2.53 −2.19 | 0.04 | 0.00 |
| Br37 | 3.72 | −3.18 −0.52 1.86 | 0.03 | 0.00 |
| Cl3 | 3.90 | 1.69 −3.21 1.42 | 0.04 | 0.00 |
| Br26 | 4.07 | 1.60 2.11 3.09 | 0.04 | 0.00 |
| Br42 | 4.28 | 1.43 −3.42 −2.14 | 0.06 | 0.00 |

VASP's levels round the last filled one were these, in eV.

```
 spin component 1
 k-point     1 :       0.2300    0.2700    0.2500
  band No.  band energies     occupation
    436       0.8431      1.00000
    437       0.8521      1.00000
    438       0.8919      1.00000
    439       0.9391      1.00000
    440       0.9480      0.99998
    441       0.9813      0.96104
    442       1.0344      0.02311
    443       2.5692      0.00000
    444       2.5883      0.00000
    445       2.5971      0.00000
    446       2.6073      0.00000
    447       2.6250      0.00000
 spin component 2
 k-point     1 :       0.2300    0.2700    0.2500
  band No.  band energies     occupation
    436       0.8491      1.00000
    437       0.8646      1.00000
    438       0.8834      1.00000
    439       0.9362      1.00000
    440       0.9499      0.99997
    441       0.9672      0.99714
    442       1.0357      0.01876
    443       2.5772      0.00000
    444       2.5926      0.00000
    445       2.6163      0.00000
    446       2.6242      0.00000
    447       2.6366      0.00000
```

The mean potential at the atoms differs from the perfect cell's so that +0.041 eV is added to each, and the perfect cell's highest filled level, 1.054 eV, is taken away. The shares are from VASP's projections on the atoms.

| Spin | Band | Level (eV) | Filling | Atoms spanned | Largest shares |
|---|---|---|---|---|---|
| up | 441 | −0.03 | 0.96 | 47.6 | Br25 4%, Br26 4%, Br50 4% |
| up | 442 | 0.02 | 0.02 | 54.7 | Br64 4%, Br40 4%, Br63 3% |
| down | 441 | −0.05 | 1.00 | 38.2 | Br40 7%, Br63 7%, Br39 5% |
| down | 442 | 0.02 | 0.02 | 55 | Br25 3%, Br64 3%, Br49 3% |

The orbital that holds the hole, or part of it, spans 54.7 atoms and lies near the valence band's edge, so the hole has gone to the band. From this start the defect doesn't localise that carrier, so this isn't counted as a charge state of its own. The carrier is taken as free, which leaves out any weaker binding.

##### Charge +1

VASP printed this energy after each step of the relaxation, in eV, and then these last iterations.

```
   1 F= -.25627782E+04 E0= -.25627743E+04  d E =-.776847E-02  mag=     0.8446
   1 F= -.25636103E+04 E0= -.25636069E+04  d E =-.256361E+04  mag=     0.9306
   2 F= -.25637182E+04 E0= -.25637148E+04  d E =-.256372E+04  mag=     0.9346
   3 F= -.25637465E+04 E0= -.25637435E+04  d E =-.256375E+04  mag=     0.9476
   4 F= -.25637492E+04 E0= -.25637462E+04  d E =-.256375E+04  mag=     0.9376
   5 F= -.25637505E+04 E0= -.25637476E+04  d E =-.256375E+04  mag=     0.9475
   6 F= -.25637432E+04 E0= -.25637408E+04  d E =-.256374E+04  mag=     0.9363
   7 F= -.25637504E+04 E0= -.25637477E+04  d E =-.256375E+04  mag=     0.9301
   8 F= -.25637474E+04 E0= -.25637445E+04  d E =-.256375E+04  mag=     0.9418
   9 F= -.25637510E+04 E0= -.25637483E+04  d E =-.256375E+04  mag=     0.9419
  10 F= -.25637475E+04 E0= -.25637450E+04  d E =-.256375E+04  mag=     0.9209
  11 F= -.25637521E+04 E0= -.25637495E+04  d E =-.256375E+04  mag=     0.9275
   1 F= -.25637521E+04 E0= -.25637494E+04  d E =-.538924E-02  mag=     0.9274

       N       E                     dE             d eps       ncg     rms          rms(c)
...
DAV:   3    -0.256378242320E+04    0.93527E-01   -0.13830E-01  2216   0.891E-01    0.138E+00
DAV:   4    -0.256374879544E+04    0.33628E-01   -0.25479E-01  2120   0.106E+00    0.601E-01
DAV:   5    -0.256375479642E+04   -0.60010E-02   -0.73967E-02  2336   0.450E-01    0.593E-01
DAV:   6    -0.256375341318E+04    0.13832E-02   -0.91273E-03  2280   0.211E-01    0.302E-01
DAV:   7    -0.256375222240E+04    0.11908E-02   -0.45848E-03  2056   0.156E-01    0.176E-01
DAV:   8    -0.256375212717E+04    0.95232E-04   -0.17087E-03  1560   0.877E-02
   1 F= -.25637521E+04 E0= -.25637494E+04  d E =-.538924E-02  mag=     0.9274

  free  energy   TOTEN  =     -2563.75212717 eV
  energy  without entropy=    -2563.74673793  energy(sigma->0) =    -2563.74943255
```

It started from the perfect crystal's positions, with the bonds round one or two ions bent to hold the extra charge, slightly shaken. In 13 steps F fell by 0.97 eV, E0 ended at −2563.7494 eV, and the largest force ended at 0.018 eV/Å. The cell's moment is 0.93 μB, against 0.00 without the defect. The relaxation and the second sampling of k took 123 min of wall time on 16 CPU cores.

Its atoms are Cl 1 to 9, Sc 10 to 13, Fe 14 to 17, Br 18 to 64 and Tl 65 to 96. These are the relaxed atoms nearest to the defect, and any others that moved far, with the moments that VASP found in their spheres.

| Atom | From the defect (Å) | Offset x, y, z (Å) | Moved (Å) | Moment (μB) |
|---|---|---|---|---|
| Cl5 (the defect's) | 0.00 | 0.00 0.00 0.00 | 0.12 | 0.00 |
| Sc13 | 2.50 | −2.29 1.00 −0.14 | 0.06 | 0.00 |
| Tl88 | 3.23 | 1.26 2.98 0.05 | 0.08 | 0.00 |
| Tl79 | 3.26 | −1.31 −2.98 0.16 | 0.05 | 0.01 |
| Tl73 | 3.33 | 0.01 −0.93 3.20 | 0.08 | 0.00 |
| Tl70 | 3.40 | 3.24 −0.95 −0.39 | 0.08 | 0.01 |
| Tl92 | 3.44 | −0.21 −0.33 −3.42 | 0.04 | 0.00 |
| Cl7 | 3.50 | −2.96 −0.80 −1.69 | 0.02 | 0.00 |
| Cl9 | 3.60 | −1.71 2.84 1.40 | 0.01 | 0.00 |
| Br29 | 3.66 | −1.48 2.56 −2.16 | 0.03 | 0.00 |
| Br37 | 3.72 | −3.17 −0.52 1.88 | 0.02 | 0.00 |
| Cl3 | 3.88 | 1.67 −3.20 1.43 | 0.03 | 0.01 |
| Br26 | 4.10 | 1.62 2.11 3.12 | 0.04 | 0.02 |
| Br42 | 4.30 | 1.44 −3.44 −2.13 | 0.03 | 0.00 |

VASP's levels round the last filled one were these, in eV.

```
 spin component 1
 k-point     1 :       0.2300    0.2700    0.2500
  band No.  band energies     occupation
    437       0.8651      1.00000
    438       0.8958      1.00000
    439       0.9494      1.00000
    440       0.9610      1.00000
    441       0.9844      0.99912
    442       1.0030      0.96545
    443       2.5882      0.00000
    444       2.6026      0.00000
    445       2.6330      0.00000
    446       2.6367      0.00000
    447       2.6492      0.00000
    448       2.6508      0.00000
 spin component 2
 k-point     1 :       0.2300    0.2700    0.2500
  band No.  band energies     occupation
    436       0.8812      1.00000
    437       0.8899      1.00000
    438       0.9241      1.00000
    439       0.9621      1.00000
    440       0.9761      0.99990
    441       1.0072      0.93563
    442       1.0468      0.09991
    443       2.6006      0.00000
    444       2.6155      0.00000
    445       2.6437      0.00000
    446       2.6489      0.00000
    447       2.6594      0.00000
```

The mean potential at the atoms differs from the perfect cell's so that +0.023 eV is added to each, and the perfect cell's highest filled level, 1.054 eV, is taken away. The shares are from VASP's projections on the atoms.

| Spin | Band | Level (eV) | Filling | Atoms spanned | Largest shares |
|---|---|---|---|---|---|
| up | 442 | −0.03 | 0.97 | 53.7 | Br39 4%, Br64 4%, Br63 4% |
| up | 443 | 1.56 | 0.00 | 3.2 | Fe17 39%, Fe15 39%, Br31 3% |
| down | 441 | −0.02 | 0.94 | 33.9 | Br63 7%, Br40 7%, Br39 7% |
| down | 442 | 0.02 | 0.10 | 53.3 | Br25 4%, Br64 4%, Br40 4% |

The orbital that holds the hole, or part of it, spans 53.3 atoms and lies near the valence band's edge, so the hole has gone to the band. From this start the defect doesn't localise that carrier, so this isn't counted as a charge state of its own. The carrier is taken as free, which leaves out any weaker binding.

##### Charge 0

VASP printed this energy after each step of the relaxation, in eV, and then these last iterations.

```
   1 F= -.25626843E+04 E0= -.25626843E+04  d E =-.630765E-12  mag=    -0.0000
   1 F= -.25627031E+04 E0= -.25627031E+04  d E =-.256270E+04  mag=    -0.0000
   2 F= -.25627061E+04 E0= -.25627061E+04  d E =-.256271E+04  mag=     0.0000
   3 F= -.25626967E+04 E0= -.25626967E+04  d E =-.256270E+04  mag=     0.0000
   4 F= -.25627061E+04 E0= -.25627061E+04  d E =-.256271E+04  mag=     0.0000
   5 F= -.25627085E+04 E0= -.25627085E+04  d E =-.256271E+04  mag=    -0.0000
   6 F= -.25627080E+04 E0= -.25627080E+04  d E =-.256271E+04  mag=    -0.0000
   7 F= -.25627079E+04 E0= -.25627079E+04  d E =-.256271E+04  mag=    -0.0000
   8 F= -.25627084E+04 E0= -.25627084E+04  d E =-.256271E+04  mag=    -0.0000
   9 F= -.25627091E+04 E0= -.25627091E+04  d E =-.256271E+04  mag=    -0.0000
  10 F= -.25627093E+04 E0= -.25627093E+04  d E =-.256271E+04  mag=     0.0000
  11 F= -.25627099E+04 E0= -.25627099E+04  d E =-.256271E+04  mag=     0.0000
   1 F= -.25627100E+04 E0= -.25627100E+04  d E =-.321338E-60  mag=     0.0000

       N       E                     dE             d eps       ncg     rms          rms(c)
...
DAV:   5    -0.256271319427E+04   -0.63367E-02   -0.83145E-02  2552   0.430E-01    0.564E-01
DAV:   6    -0.256271274901E+04    0.44525E-03   -0.50931E-03  2008   0.154E-01    0.412E-01
DAV:   7    -0.256271073121E+04    0.20178E-02   -0.42035E-03  2000   0.176E-01    0.276E-01
DAV:   8    -0.256271004633E+04    0.68488E-03   -0.62526E-03  1744   0.191E-01    0.126E-01
DAV:   9    -0.256270999478E+04    0.51556E-04   -0.19865E-03  1720   0.815E-02    0.129E-01
DAV:  10    -0.256270997966E+04    0.15120E-04   -0.21981E-04  1000   0.407E-02
   1 F= -.25627100E+04 E0= -.25627100E+04  d E =-.321338E-60  mag=     0.0000

  free  energy   TOTEN  =     -2562.70997966 eV
  energy  without entropy=    -2562.70997966  energy(sigma->0) =    -2562.70997966
```

At this charge every ion could keep its nominal one. It started from PET-MAD's structure, slightly shaken. In 13 steps F fell by 0.03 eV, E0 ended at −2562.7100 eV, and the largest force ended at 0.035 eV/Å. The cell's moment is 0.00 μB, against 0.00 without the defect. The relaxation and the second sampling of k took 71 min of wall time on 16 CPU cores.

Its atoms are Cl 1 to 9, Sc 10 to 13, Fe 14 to 17, Br 18 to 64 and Tl 65 to 96. These are the relaxed atoms nearest to the defect, and any others that moved far, with the moments that VASP found in their spheres.

| Atom | From the defect (Å) | Offset x, y, z (Å) | Moved (Å) | Moment (μB) |
|---|---|---|---|---|
| Cl5 (the defect's) | 0.00 | 0.00 0.00 0.00 | 0.13 | 0.00 |
| Sc13 | 2.50 | −2.29 1.01 −0.14 | 0.05 | 0.00 |
| Tl88 | 3.24 | 1.27 2.97 0.06 | 0.07 | 0.00 |
| Tl79 | 3.27 | −1.32 −2.99 0.15 | 0.04 | 0.00 |
| Tl73 | 3.35 | 0.01 −0.94 3.21 | 0.06 | 0.00 |
| Tl70 | 3.39 | 3.23 −0.93 −0.38 | 0.10 | 0.00 |
| Tl92 | 3.46 | −0.21 −0.31 −3.44 | 0.01 | 0.00 |
| Cl7 | 3.50 | −2.95 −0.79 −1.70 | 0.01 | 0.00 |
| Cl9 | 3.59 | −1.69 2.83 1.41 | 0.02 | 0.00 |
| Br29 | 3.66 | −1.48 2.57 −2.16 | 0.02 | 0.00 |
| Br37 | 3.72 | −3.17 −0.53 1.87 | 0.02 | 0.00 |
| Cl3 | 3.88 | 1.66 −3.20 1.43 | 0.03 | 0.00 |
| Br26 | 4.10 | 1.63 2.12 3.12 | 0.04 | 0.00 |
| Br42 | 4.30 | 1.44 −3.44 −2.14 | 0.02 | 0.00 |

VASP's levels round the last filled one were these, in eV.

```
 spin component 1
 k-point     1 :       0.2300    0.2700    0.2500
  band No.  band energies     occupation
    437       0.9046      1.00000
    438       0.9331      1.00000
    439       0.9791      1.00000
    440       0.9950      1.00000
    441       1.0174      1.00000
    442       1.0277      1.00000
    443       2.6120      0.00000
    444       2.6262      0.00000
    445       2.6512      0.00000
    446       2.6571      0.00000
    447       2.6661      0.00000
    448       2.6706      0.00000
 spin component 2
 k-point     1 :       0.2300    0.2700    0.2500
  band No.  band energies     occupation
    437       0.8984      1.00000
    438       0.9395      1.00000
    439       0.9769      1.00000
    440       0.9890      1.00000
    441       1.0187      1.00000
    442       1.0343      1.00000
    443       2.6152      0.00000
    444       2.6302      0.00000
    445       2.6503      0.00000
    446       2.6540      0.00000
    447       2.6651      0.00000
    448       2.6692      0.00000
```

The mean potential at the atoms differs from the perfect cell's so that +0.006 eV is added to each, and the perfect cell's highest filled level, 1.054 eV, is taken away. The shares are from VASP's projections on the atoms.

| Spin | Band | Level (eV) | Filling | Atoms spanned | Largest shares |
|---|---|---|---|---|---|
| up | 442 | −0.02 | 1.00 | 50 | Br40 5%, Br64 5%, Br39 4% |
| up | 443 | 1.56 | 0.00 | 3 | Fe15 50%, Fe17 29%, Br33 4% |
| down | 442 | −0.01 | 1.00 | 51.9 | Br40 4%, Br25 4%, Br64 4% |
| down | 443 | 1.57 | 0.00 | 2.9 | Fe16 51%, Fe14 29%, Br34 4% |

E_defect − E_perfect = −2562.7100 − (−2569.3831) = 6.673 eV.

With the second sampling of k the same atoms gave this.

```
   1 F= -.25626983E+04 E0= -.25626983E+04  d E =-.679554E-15  mag=     0.0000
```

There the difference is −2562.6983 − (−2569.3725) = 6.674 eV. The error bar is √(0.001² + 0.001²), which is rounded to 0.01 eV.

Against the pure elements, with E_F = 0, E_f = 6.673 + (−13.062) − (−5.949) = −0.44 ± 0.01 eV. It becomes −0.44 + (−0.22) − (−0.66) = 0.00 eV when fixed by the rival phases.

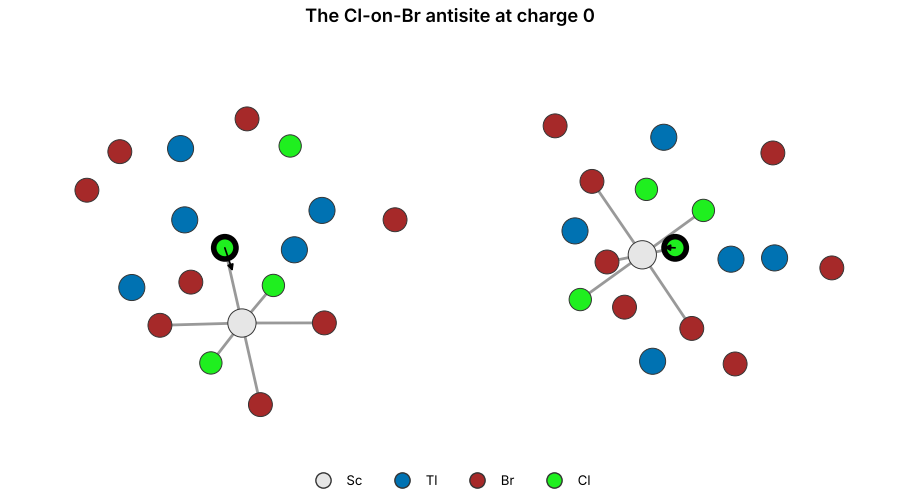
The relaxed atoms within 5.4 Å of the Cl-on-Br antisite at charge 0, in two views. The defect's own atom has a thick black ring. An arrow starts at an atom's new place and shows the move that brought it there, 6 times enlarged, where that is over 0.1 Å.

##### Charge −1

VASP printed this energy after each step of the relaxation, in eV, and then these last iterations.

```
   1 F= -.25606210E+04 E0= -.25606210E+04  d E =-.314104E-29  mag=     0.9984
   1 F= -.25608641E+04 E0= -.25608641E+04  d E =-.256086E+04  mag=     1.0001
   2 F= -.25608979E+04 E0= -.25608979E+04  d E =-.256090E+04  mag=     0.9997
   3 F= -.25609060E+04 E0= -.25609060E+04  d E =-.256091E+04  mag=     0.9998
   4 F= -.25609073E+04 E0= -.25609073E+04  d E =-.256091E+04  mag=     1.0002
   5 F= -.25609038E+04 E0= -.25609038E+04  d E =-.256090E+04  mag=     0.9997
   6 F= -.25609092E+04 E0= -.25609092E+04  d E =-.256091E+04  mag=     1.0000
   7 F= -.25609077E+04 E0= -.25609077E+04  d E =-.256091E+04  mag=     1.0001
   8 F= -.25609108E+04 E0= -.25609108E+04  d E =-.256091E+04  mag=     1.0001
   1 F= -.25609120E+04 E0= -.25609120E+04  d E =-.179142E-58  mag=     1.0000

       N       E                     dE             d eps       ncg     rms          rms(c)
...
DAV:   8    -0.256091222176E+04    0.36281E-02   -0.17432E-02  2104   0.377E-01    0.205E-01
DAV:   9    -0.256091240382E+04   -0.18206E-03   -0.74938E-03  2112   0.145E-01    0.202E-01
DAV:  10    -0.256091220773E+04    0.19610E-03   -0.79559E-04  1448   0.562E-02    0.166E-01
DAV:  11    -0.256091190421E+04    0.30352E-03   -0.57594E-04  1280   0.568E-02    0.124E-01
DAV:  12    -0.256091179142E+04    0.11279E-03   -0.44020E-03  2088   0.131E-01    0.787E-02
DAV:  13    -0.256091195972E+04   -0.16830E-03   -0.18753E-03  1480   0.611E-02
   1 F= -.25609120E+04 E0= -.25609120E+04  d E =-.179142E-58  mag=     1.0000

  free  energy   TOTEN  =     -2560.91195972 eV
  energy  without entropy=    -2560.91195972  energy(sigma->0) =    -2560.91195972
```

It has 1 electron more than the nominal charges would give. It started from the perfect crystal's positions, with the bonds round one or two ions bent to hold the extra charge, slightly shaken. In 10 steps F fell by 0.29 eV, E0 ended at −2560.9120 eV, and the largest force ended at 0.024 eV/Å. The cell's moment is 1.00 μB, against 0.00 without the defect. The relaxation and the second sampling of k took 111 min of wall time on 16 CPU cores.

Its atoms are Cl 1 to 9, Sc 10 to 13, Fe 14 to 17, Br 18 to 64 and Tl 65 to 96. These are the relaxed atoms nearest to the defect, and any others that moved far, with the moments that VASP found in their spheres.

| Atom | From the defect (Å) | Offset x, y, z (Å) | Moved (Å) | Moment (μB) |
|---|---|---|---|---|
| Cl5 (the defect's) | 0.00 | 0.00 0.00 0.00 | 0.12 | 0.00 |
| Sc13 | 2.50 | −2.28 1.01 −0.14 | 0.08 | 0.00 |
| Tl88 | 3.24 | 1.28 2.98 0.07 | 0.05 | 0.00 |
| Tl79 | 3.27 | −1.31 −2.99 0.11 | 0.05 | 0.00 |
| Tl73 | 3.35 | 0.00 −0.94 3.22 | 0.05 | 0.00 |
| Tl70 | 3.37 | 3.22 −0.93 −0.42 | 0.10 | 0.00 |
| Cl7 | 3.49 | −2.96 −0.77 −1.70 | 0.03 | 0.00 |
| Tl92 | 3.57 | −0.27 −0.28 −3.55 | 0.11 | 0.00 |
| Cl9 | 3.60 | −1.70 2.84 1.42 | 0.04 | 0.00 |
| Br29 | 3.67 | −1.47 2.59 −2.14 | 0.06 | 0.00 |
| Br37 | 3.71 | −3.17 −0.52 1.87 | 0.03 | 0.00 |
| Cl3 | 3.87 | 1.67 −3.20 1.41 | 0.03 | 0.00 |
| Br26 | 4.11 | 1.63 2.13 3.12 | 0.02 | 0.00 |
| Br42 | 4.31 | 1.45 −3.45 −2.14 | 0.02 | 0.00 |
| Fe15 | 7.40 | −2.35 −1.37 −6.88 | 0.01 | −3.68 |

VASP's levels round the last filled one were these, in eV.

```
 spin component 1
 k-point     1 :       0.2300    0.2700    0.2500
  band No.  band energies     occupation
    438       0.9274      1.00000
    439       0.9857      1.00000
    440       1.0002      1.00000
    441       1.0323      1.00000
    442       1.0544      1.00000
    443       1.4583      1.00000
    444       2.5959      0.00000
    445       2.6248      0.00000
    446       2.6420      0.00000
    447       2.7109      0.00000
    448       2.7842      0.00000
    449       4.1825      0.00000
 spin component 2
 k-point     1 :       0.2300    0.2700    0.2500
  band No.  band energies     occupation
    437       0.9319      1.00000
    438       0.9768      1.00000
    439       1.0098      1.00000
    440       1.0247      1.00000
    441       1.0405      1.00000
    442       1.0816      1.00000
    443       2.6122      0.00000
    444       2.6318      0.00000
    445       2.6469      0.00000
    446       2.6524      0.00000
    447       2.6632      0.00000
    448       2.6750      0.00000
```

The mean potential at the atoms differs from the perfect cell's so that −0.029 eV is added to each, and the perfect cell's highest filled level, 1.054 eV, is taken away. The shares are from VASP's projections on the atoms.

| Spin | Band | Level (eV) | Filling | Atoms spanned | Largest shares |
|---|---|---|---|---|---|
| up | 443 | 0.37 | 1.00 | 1.6 | Fe15 78%, Br51 5%, Br35 5% |
| up | 444 | 1.51 | 0.00 | 1.5 | Fe17 80%, Br31 6%, Br57 6% |
| down | 442 | 0.00 | 1.00 | 46.8 | Br55 5%, Br33 5%, Tl87 4% |
| down | 443 | 1.53 | 0.00 | 2.1 | Fe16 67%, Fe14 14%, Br34 4% |

VASP's potentials at the atoms were these, in eV.

```
       1 -96.3609       2 -96.3413       3 -96.3925       4 -96.3778       5 -96.6449
       6 -96.3654       7 -96.3914       8 -96.3426       9 -96.3494      10 -54.0123
      11 -54.0105      12 -54.0196      13 -54.0129      14 -55.4449      15 -52.6343
      16 -55.4485      17 -55.4725      18 -67.8624      19 -67.7843      20 -68.1107
      21 -68.1121      22 -68.0763      23 -67.9180      24 -67.7909      25 -67.2656
      26 -67.2377      27 -67.9055      28 -67.8649      29 -67.8011      30 -67.6217
      31 -68.1243      32 -68.1273      33 -67.7919      34 -68.0953      35 -67.4897
      36 -67.8704      37 -67.8142      38 -67.9294      39 -67.2000      40 -67.2492
      41 -67.9138      42 -67.8155      43 -68.1133      44 -68.1248      45 -68.1124
      46 -68.1115      47 -67.8694      48 -67.7985      49 -67.2371      50 -67.2642
      51 -67.4866      52 -67.8720      53 -67.8021      54 -67.9295      55 -67.7914
      56 -68.0962      57 -68.1278      58 -68.1244      59 -67.9056      60 -67.8692
      61 -67.7871      62 -67.6269      63 -67.2572      64 -67.2211      65 -92.5635
      66 -92.6382      67 -92.5002      68 -92.4826      69 -92.4868      70 -92.6479
      71 -92.4778      72 -92.6163      73 -92.6355      74 -92.5817      75 -92.3952
      76 -92.4990      77 -92.6105      78 -92.4634      79 -92.5933      80 -92.5643
      81 -92.6155      82 -92.5807      83 -92.4906      84 -92.4989      85 -92.4774
      86 -92.6069      87 -92.4820      88 -92.6196      89 -92.5677      90 -92.6424
      91 -92.4942      92 -92.4003      93 -92.5854      94 -92.5677      95 -92.6079
      96 -92.4703
```

Fe15, 7.4 Å away, lies 2.8 V from the far atoms' median, and its moment has gone from −4.04 to −3.68 μB, so it holds a carrier. So the alignment leaves out Br30, Br51 and Br55.

The point-charge model gives +0.088 eV for the images. Beyond 7.62 Å the 34 remaining far atoms' potentials differ from the model's by −0.018 V, with a scatter of 0.036 V. So E_corr = 0.088 − (−1)(−0.018) = +0.069 eV.

E_defect − E_perfect = −2560.9120 − (−2569.3831) = 8.471 eV.

With the second sampling of k the same atoms gave this.

```
   1 F= -.25608853E+04 E0= -.25608853E+04  d E =-.277164E-11  mag=     1.0000
```

There the difference is −2560.8853 − (−2569.3725) = 8.487 eV. The error bar is √(0.016² + 0.036² + 0.000²), which is rounded to 0.04 eV.

Against the pure elements, with E_F = 0, E_f = 8.471 + (0.069) + (−13.062) − (−5.949) + (−1)(1.117) = 0.31 ± 0.04 eV. It becomes 0.31 + (−0.22) − (−0.66) = 0.75 eV when fixed by the rival phases.

##### Its transition levels

Its lowest states cross where E_F = (0.31 − (−0.44))/1 = 0.75 eV, from 0 to −1.

### All the formation energies

| Defect | Charge | fixed by the rival phases (eV) | Error bar (eV) |
|---|---|---|---|
| Sc vacancy | +1 | 0.48 | 0.06 |
| Sc vacancy | 0 | 1.28 | 0.01 |
| Sc vacancy | −1 | 1.65 | 0.06 |
| Sc vacancy | −2 | 2.70 | 0.06 |
| Sc vacancy | −3 | 3.25 | 0.11 |
| Sc interstitial | +3 | 1.36 | 0.15 |
| Sc interstitial | +2 | 1.55 | 0.09 |
| Sc-on-Tl antisite | +2 | 0.70 | 0.11 |
| Sc-on-Tl antisite | +1 | 0.62 | 0.05 |
| Sc-on-Tl antisite | 0 | 1.27 | 0.01 |
| Sc-on-Tl antisite | −1 | 2.31 | 0.22 |
| Sc-on-Fe antisite | 0 | 0.09 | 0.01 |
| Sc-on-Fe antisite | −1 | 0.85 | 0.03 |
| Tl vacancy | −1 | 0.92 | 0.02 |
| Tl interstitial | +1 | −0.03 | 0.03 |
| Tl interstitial | 0 | 0.54 | 0.07 |
| Tl-on-Sc antisite | 0 | 0.09 | 0.01 |
| Tl-on-Sc antisite | −1 | 0.82 | 0.03 |
| Tl-on-Fe antisite | 0 | −0.10 | 0.01 |
| Tl-on-Fe antisite | −2 | 1.51 | 0.09 |
| Fe vacancy | +1 | 2.40 | 0.06 |
| Fe vacancy | 0 | 1.35 | 0.02 |
| Fe vacancy | −1 | 2.30 | 0.03 |
| Fe vacancy | −2 | 4.69 | 0.11 |
| Fe vacancy | −3 | 3.07 | 0.10 |
| Fe interstitial | +3 | 0.91 | 0.31 |
| Fe interstitial | +2 | 0.57 | 0.17 |
| Fe interstitial | +1 | 0.99 | 0.09 |
| Fe interstitial | 0 | 1.46 | 0.01 |
| Fe interstitial | −1 | 2.19 | 0.06 |
| Fe-on-Sc antisite | 0 | 0.02 | 0.01 |
| Fe-on-Sc antisite | −1 | 0.83 | 0.02 |
| Fe-on-Tl antisite | +1 | 0.74 | 0.09 |
| Br vacancy | +1 | −0.06 | 0.02 |
| Br vacancy | 0 | 0.53 | 0.01 |
| Br vacancy | −1 | 1.27 | 0.05 |
| Br interstitial | +1 | 0.33 | 0.06 |
| Br interstitial | 0 | 0.78 | 0.01 |
| Br interstitial | −1 | 1.19 | 0.03 |
| Br-on-Cl antisite | 0 | 0.04 | 0.01 |
| Br-on-Cl antisite | −1 | 0.80 | 0.03 |
| Cl vacancy | +1 | 0.50 | 0.02 |
| Cl vacancy | 0 | 1.11 | 0.08 |
| Cl vacancy | −1 | 1.89 | 0.13 |
| Cl interstitial | +1 | 0.48 | 0.05 |
| Cl interstitial | 0 | 0.91 | 0.02 |
| Cl interstitial | −1 | 1.16 | 0.03 |
| Cl-on-Br antisite | 0 | 0.00 | 0.01 |
| Cl-on-Br antisite | −1 | 0.75 | 0.04 |

These are for a Fermi level at the valence band's top, and each grows by its charge times the Fermi level.

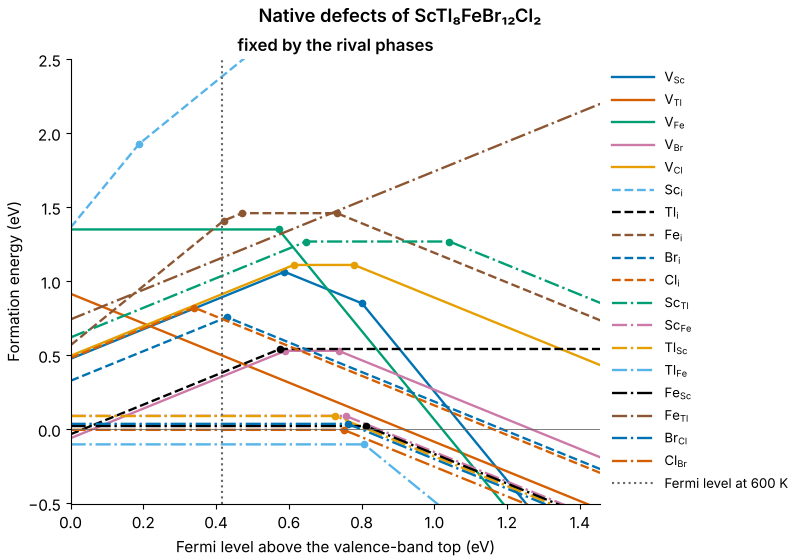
Each defect's formation energy against the Fermi level, in the lowest of the charge states that gave an energy, at the chemical potentials that the rival phases calculated here fix. A line's slope is the charge, and a dot is a transition level. Vacancies (V) are solid, interstitials (i) dashed and antisites dash-dotted. The dotted line is the Fermi level at which the undoped crystal is neutral at 600 K. Lines above 2.5 eV or below −0.5 eV are cut off.

| Defect | Transition levels (eV above the valence band's top) |
|---|---|
| Sc vacancy | (+1/−1) at 0.59 ± 0.04; (−1/−3) at 0.80 ± 0.06 |
| Sc interstitial | (+3/+2) at 0.19 ± 0.17 (no energy for charge +1) |
| Sc-on-Tl antisite | (+1/0) at 0.65 ± 0.05; (0/−1) at 1.04 ± 0.22 |
| Sc-on-Fe antisite | (0/−1) at 0.76 ± 0.03 (at −1 the electron is on a host Fe 7.6 Å away) |
| Tl vacancy | −1 throughout, of the charges tried |
| Tl interstitial | (+1/0) at 0.58 ± 0.06 (no energy for charge −1) |
| Tl-on-Sc antisite | (0/−1) at 0.73 ± 0.03 (no energy for charge −2) |
| Tl-on-Fe antisite | (0/−2) at 0.81 ± 0.04 (no energy for charge −1) |
| Fe vacancy | (0/−3) at 0.57 ± 0.03 (at 0 a hole has its largest share, 29%, on a host Tl 3.5 Å away) |
| Fe interstitial | (+2/+1) at 0.42 ± 0.19; (+1/0) at 0.47 ± 0.09; (0/−1) at 0.73 ± 0.06 |
| Fe-on-Sc antisite | (0/−1) at 0.81 ± 0.01 |
| Fe-on-Tl antisite | only +1 is known (no energy for charge 0) |
| Br vacancy | (+1/0) at 0.59 ± 0.02; (0/−1) at 0.74 ± 0.05 |
| Br interstitial | (+1/−1) at 0.43 ± 0.03 |
| Br-on-Cl antisite | (0/−1) at 0.76 ± 0.03 (at −1 the electron is on a host Fe 5.2 Å away) |
| Cl vacancy | (+1/0) at 0.61 ± 0.08; (0/−1) at 0.78 ± 0.07 (at 0 the electron is on a host Fe 5.2 Å away) (at −1 an electron is on a host Fe 5.2 Å away) |
| Cl interstitial | (+1/−1) at 0.34 ± 0.03 |
| Cl-on-Br antisite | (0/−1) at 0.75 ± 0.04 (at −1 the electron is on a host Fe 7.4 Å away) |

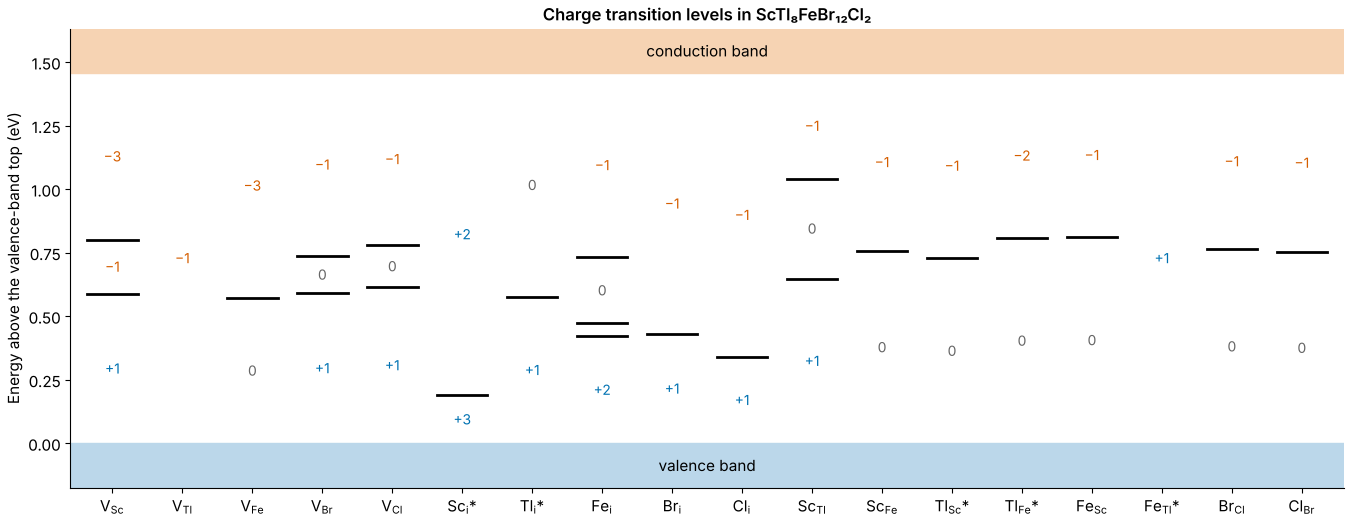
Each defect's transition levels in the gap, as black bars, with the charge that it takes for a Fermi level between them. Only some charges were tried, so a level can be missing, most of all for a dear defect. A defect without a bar keeps one of those charges across the gap, and a range too narrow for a label has none. A star marks one for which some charge gave no energy, so that its levels may be incomplete or misplaced.

### Disorder that keeps the composition

A set of defects that changes neither the composition nor the charge has an energy that depends on no chemical potential or band edge. Its members are far apart, and take the cheapest of their calculated charges that cancel, one for each kind. Where a charge gave no energy, that can force unlikely ones, and the sum is only an upper bound. In its error bar their changes with k add with their signs.

| Set | Defects | Their E_f against the pure elements (eV) | Sum (eV) | For each defect (eV) |
|---|---|---|---|---|
| Br–Cl exchange | Br-on-Cl antisite at 0, Cl-on-Br antisite at 0 | (0.47) + (−0.44) | 0.03 ± 0.01 | 0.02 |
| Sc–Fe exchange | Sc-on-Fe antisite at 0, Fe-on-Sc antisite at 0 | (−4.40) + (4.52) | 0.11 ± 0.01 | 0.06 |
| Tl Frenkel pair | Tl vacancy at −1, Tl interstitial at +1 | (2.59) + (−1.71) | 0.88 ± 0.04 | 0.44 |
| Br Frenkel pair | Br vacancy at +1, Br interstitial at −1 | (0.16) + (0.96) | 1.13 ± 0.04 | 0.56 |
| Schottky set | 12 × Br vacancy at +1, 2 × Cl vacancy at 0, Fe vacancy at −3, Sc vacancy at −1, 8 × Tl vacancy at −1 | 12 × (0.16) + 2 × (1.77) + (5.95) + (9.03) + 8 × (2.59), with 24 atoms returned to the crystal at −1.154 each | 13.54 ± 0.33 | 0.56 |
| Sc–Tl exchange | Sc-on-Tl antisite at 0, Tl-on-Sc antisite at 0 | (−4.43) + (5.79) | 1.36 ± 0.01 | 0.68 |
| Cl Frenkel pair | Cl vacancy at +1, Cl interstitial at −1 | (1.16) + (0.50) | 1.66 ± 0.04 | 0.83 |
| Fe Frenkel pair | Fe vacancy at 0, Fe interstitial at 0 | (4.24) + (−1.43) | 2.81 ± 0.02 | 1.40 |
| Sc Frenkel pair | Sc vacancy at −2, Sc interstitial at +2 | (10.08) + (−5.83) | 4.25 ± 0.11 | 2.13 |

### A larger supercell

The error bars leave out the supercell's size, so the leading defects were relaxed again in 192 atoms, a cell with edges of 17.91, 17.92 and 21.57 Å. Only the directions in which it grew are tested. Each started from the smaller cell's displacements, with the k-point (0.188, 0.228, 0.208).

The perfect supercell's runs took 40 min of wall time on 60 CPU cores. VASP's last iterations for it, and its energy in eV, were these.

```
       N       E                     dE             d eps       ncg     rms          rms(c)
DAV:   1    -0.513884196725E+04   -0.51388E+04   -0.23545E+00  3735   0.155E+00    0.246E+00
DAV:   2    -0.513881734506E+04    0.24622E-01   -0.13206E-01  4380   0.532E-01    0.133E+00
DAV:   3    -0.513879462851E+04    0.22717E-01   -0.37382E-02  4305   0.234E-01    0.776E-01
DAV:   4    -0.513878616635E+04    0.84622E-02   -0.51891E-02  4110   0.240E-01    0.406E-01
DAV:   5    -0.513878726886E+04   -0.11025E-02   -0.92134E-03  3735   0.118E-01    0.354E-01
DAV:   6    -0.513878739553E+04   -0.12667E-03   -0.33707E-03  2895   0.731E-02
   1 F= -.51387874E+04 E0= -.51387874E+04  d E =-.292677E-12  mag=    -0.0000

  free  energy   TOTEN  =     -5138.78739553 eV
  energy  without entropy=    -5138.78739553  energy(sigma->0) =    -5138.78739553
```

It printed this electrostatic potential at each atom, as an electron's energy in eV. Its atoms are Cl 1 to 16, Sc 17 to 24, Fe 25 to 32, Br 33 to 128 and Tl 129 to 192.

```
       1 -96.3226       2 -96.3280       3 -96.3233       4 -96.3287       5 -96.3243
       6 -96.3295       7 -96.3228       8 -96.3276       9 -96.3237      10 -96.3286
      11 -96.3229      12 -96.3283      13 -96.3230      14 -96.3297      15 -96.3224
      16 -96.3271      17 -53.9832      18 -53.9777      19 -53.9833      20 -53.9781
      21 -53.9836      22 -53.9782      23 -53.9826      24 -53.9780      25 -55.4473
      26 -55.4446      27 -55.4476      28 -55.4450      29 -55.4478      30 -55.4458
      31 -55.4468      32 -55.4453      33 -67.8933      34 -67.7599      35 -68.0796
      36 -68.0773      37 -68.0795      38 -68.0775      39 -67.8934      40 -67.7600
      41 -67.2257      42 -67.2261      43 -67.8740      44 -67.8741      45 -67.7576
      46 -67.8910      47 -68.1153      48 -68.1123      49 -68.1145      50 -68.1121
      51 -67.8737      52 -67.8739      53 -67.7577      54 -67.8918      55 -67.2245
      56 -67.2241      57 -67.8935      58 -67.7575      59 -68.0801      60 -68.0771
      61 -68.0798      62 -68.0774      63 -67.8935      64 -67.7583      65 -67.2261
      66 -67.2265      67 -67.8733      68 -67.8742      69 -67.7578      70 -67.8910
      71 -68.1153      72 -68.1129      73 -68.1156      74 -68.1122      75 -67.8741
      76 -67.8747      77 -67.7573      78 -67.8913      79 -67.2243      80 -67.2246
      81 -67.8938      82 -67.7602      83 -68.0791      84 -68.0771      85 -68.0792
      86 -68.0775      87 -67.8926      88 -67.7589      89 -67.2258      90 -67.2255
      91 -67.8734      92 -67.8737      93 -67.7569      94 -67.8913      95 -68.1147
      96 -68.1127      97 -68.1154      98 -68.1119      99 -67.8741     100 -67.8745
     101 -67.7571     102 -67.8914     103 -67.2241     104 -67.2245     105 -67.8934
     106 -67.7584     107 -68.0796     108 -68.0769     109 -68.0796     110 -68.0773
     111 -67.8940     112 -67.7600     113 -67.2259     114 -67.2263     115 -67.8734
     116 -67.8744     117 -67.7586     118 -67.8913     119 -68.1150     120 -68.1121
     121 -68.1153     122 -68.1127     123 -67.8742     124 -67.8738     125 -67.7580
     126 -67.8905     127 -67.2239     128 -67.2240     129 -92.5814     130 -92.5872
     131 -92.4407     132 -92.4407     133 -92.5209     134 -92.5401     135 -92.5196
     136 -92.5415     137 -92.5826     138 -92.5875     139 -92.4349     140 -92.4369
     141 -92.5392     142 -92.5242     143 -92.5402     144 -92.5245     145 -92.5821
     146 -92.5868     147 -92.4405     148 -92.4414     149 -92.5212     150 -92.5412
     151 -92.5210     152 -92.5397     153 -92.5827     154 -92.5861     155 -92.4374
     156 -92.4366     157 -92.5399     158 -92.5239     159 -92.5399     160 -92.5242
     161 -92.5824     162 -92.5875     163 -92.4406     164 -92.4419     165 -92.5195
     166 -92.5415     167 -92.5213     168 -92.5401     169 -92.5818     170 -92.5871
     171 -92.4376     172 -92.4355     173 -92.5398     174 -92.5246     175 -92.5400
     176 -92.5244     177 -92.5820     178 -92.5857     179 -92.4407     180 -92.4397
     181 -92.5210     182 -92.5399     183 -92.5206     184 -92.5415     185 -92.5823
     186 -92.5876     187 -92.4363     188 -92.4366     189 -92.5400     190 -92.5243
     191 -92.5396     192 -92.5233
```

#### The Tl-on-Fe antisite at 0

VASP's energies, step by step, were these.

```
   1 F= -.51781034E+04 E0= -.51781034E+04  d E =-.767874E-11  mag=     5.0006
   1 F= -.51781195E+04 E0= -.51781195E+04  d E =-.517812E+04  mag=     5.0000
   2 F= -.51781230E+04 E0= -.51781230E+04  d E =-.517812E+04  mag=     5.0000
   3 F= -.51781137E+04 E0= -.51781137E+04  d E =-.517811E+04  mag=     5.0000
   4 F= -.51781238E+04 E0= -.51781238E+04  d E =-.517812E+04  mag=     5.0000
   5 F= -.51781211E+04 E0= -.51781211E+04  d E =-.517812E+04  mag=     5.0000
   6 F= -.51781255E+04 E0= -.51781255E+04  d E =-.517813E+04  mag=     5.0000
   7 F= -.51781244E+04 E0= -.51781244E+04  d E =-.517812E+04  mag=     5.0000
   8 F= -.51781260E+04 E0= -.51781260E+04  d E =-.517813E+04  mag=     5.0000
   9 F= -.51781173E+04 E0= -.51781173E+04  d E =-.517812E+04  mag=     5.0000
  10 F= -.51781260E+04 E0= -.51781260E+04  d E =-.517813E+04  mag=     5.0000
   1 F= -.51781265E+04 E0= -.51781265E+04  d E =-.371594E-48  mag=     5.0000

  free  energy   TOTEN  =     -5178.12654835 eV
  energy  without entropy=    -5178.12654835  energy(sigma->0) =    -5178.12654835
```

The difference from the perfect cell is −5178.1265 − (−5138.7874) = −39.339 eV. So the formation energy changes by (−39.339) − (−39.335) = 0.00 eV. The relaxation took 88 min of wall time on 60 CPU cores.

#### The Cl-on-Br antisite at 0

VASP's energies, step by step, were these.

```
   1 F= -.51321019E+04 E0= -.51321019E+04  d E =-.718194E-21  mag=    -0.0000
   1 F= -.51321087E+04 E0= -.51321087E+04  d E =-.513211E+04  mag=    -0.0000
   2 F= -.51321102E+04 E0= -.51321102E+04  d E =-.513211E+04  mag=    -0.0000
   1 F= -.51321125E+04 E0= -.51321125E+04  d E =-.175758E-14  mag=    -0.0000
   1 F= -.51320618E+04 E0= -.51320618E+04  d E =-.309262E-28  mag=    -0.0011
   1 F= -.51321086E+04 E0= -.51321086E+04  d E =-.193094E-26  mag=    -0.0004

  free  energy   TOTEN  =     -5132.10864683 eV
  energy  without entropy=    -5132.10864683  energy(sigma->0) =    -5132.10864683
```

The difference from the perfect cell is −5132.1087 − (−5138.7874) = 6.679 eV. So the formation energy changes by (6.679) − (6.673) = +0.01 eV. The relaxation took 147 min of wall time on 60 CPU cores.

The tables and diagrams keep the smaller cell's energies, so that all the defects are treated alike.

### Equilibrium

A charge state's concentration is its sites per cm³ times exp(−E_f/kT), held below the number of sites, which a defect's charges share, and the Fermi level is where all charges cancel. Different defects don't compete for a site. Only the chosen site and its equivalents are counted. The entropy of vibrations and of spins is left out, as are clusters of defects. Free carriers follow Boltzmann's statistics in one parabolic valley, whose mass comes from the curvatures along x, y and z at the band's very edge. Those are taken from the calculation that relaxed the crystal with no Hubbard term and parallel spins. In a band this undercounts the states, and so the carriers, if there are several valleys, other bands near the edge, or a heavy direction between the axes. For holes the inverse masses along x, y and z are 0.370, 0.654 and 0.871, so the mass is (2² × 2.70 × 1.53 × 1.15)^(1/3) = 2.67, where the first factor is the edge's degeneracy. For electrons the inverse masses along x, y and z are 0.262, 0.262 and 0.010, of which any under 0.02 in size counts as that, so the mass is (1² × 3.82 × 3.82 × 50.00)^(1/3) = 9.00, where the first factor is the edge's degeneracy. A band then offers 2(2πmkT/h²)^(3/2) states, which at 600 K is 3.1×10²⁰ cm⁻³ for holes and 1.9×10²¹ cm⁻³ for electrons. The temperatures are chosen to show the trend, and aren't a recipe for growth. The crystal may not survive the higher ones.

#### fixed by the rival phases

|  | 450 K | 600 K | 750 K | 900 K | E_f at 600 K (eV) |
|---|---|---|---|---|---|
| Fermi level (eV) | 0.42 | 0.42 | 0.42 | 0.42 |  |
| Cl-on-Br antisite at 0 (cm⁻³) | 6.9×10²⁰ | 6.9×10²⁰ | 6.8×10²⁰ | 6.7×10²⁰ | 0.00 |
| Tl-on-Fe antisite at 0 (cm⁻³) | 6.2×10²⁰ | 5.8×10²⁰ | 5.5×10²⁰ | 5.2×10²⁰ | −0.10 |
| Br-on-Cl antisite at 0 (cm⁻³) | 3.7×10²⁰ | 4.4×10²⁰ | 4.8×10²⁰ | 5.1×10²⁰ | 0.04 |
| Fe-on-Sc antisite at 0 (cm⁻³) | 2.4×10²⁰ | 2.6×10²⁰ | 2.8×10²⁰ | 2.8×10²⁰ | 0.02 |
| Tl-on-Sc antisite at 0 (cm⁻³) | 6.0×10¹⁹ | 1.0×10²⁰ | 1.3×10²⁰ | 1.6×10²⁰ | 0.09 |
| Sc-on-Fe antisite at 0 (cm⁻³) | 5.8×10¹⁹ | 9.7×10¹⁹ | 1.3×10²⁰ | 1.6×10²⁰ | 0.09 |
| Br vacancy at +1 (cm⁻³) | 1.4×10¹⁷ | 1.3×10¹⁸ | 5.2×10¹⁸ | 1.3×10¹⁹ | 0.36 |
| Cl-on-Br antisite at −1 (cm⁻³) | 1.2×10¹⁷ | 1.1×10¹⁸ | 3.9×10¹⁸ | 9.3×10¹⁸ | 0.33 |
| Tl interstitial at +1 (cm⁻³) | 6.9×10¹⁶ | 8.0×10¹⁷ | 3.4×10¹⁸ | 9.1×10¹⁸ | 0.38 |
| Br-on-Cl antisite at −1 (cm⁻³) | 4.9×10¹⁶ | 5.5×10¹⁷ | 2.3×10¹⁸ | 6.0×10¹⁸ | 0.38 |
| Tl-on-Sc antisite at −1 (cm⁻³) | 1.9×10¹⁶ | 2.5×10¹⁷ | 1.1×10¹⁸ | 3.0×10¹⁸ | 0.40 |
| Sc-on-Fe antisite at −1 (cm⁻³) | 9.0×10¹⁵ | 1.4×10¹⁷ | 7.0×10¹⁷ | 2.0×10¹⁸ | 0.43 |
| Fe-on-Sc antisite at −1 (cm⁻³) | 8.9×10¹⁵ | 1.3×10¹⁷ | 6.2×10¹⁷ | 1.8×10¹⁸ | 0.42 |
| Tl vacancy at −1 (cm⁻³) | 3.4×10¹⁵ | 8.6×10¹⁶ | 6.0×10¹⁷ | 2.2×10¹⁸ | 0.50 |
| Free holes (cm⁻³) | 4.4×10¹⁵ | 9.7×10¹⁶ | 6.7×10¹⁷ | 2.6×10¹⁸ |  |
| Free electrons (cm⁻³) | 2.7×10⁹ | 3.6×10¹² | 2.8×10¹⁴ | 5.5×10¹⁵ |  |
| Fermi level after cooling to 300 K (eV) | 0.53 | 0.57 | 0.59 | 0.60 |  |
| Free holes after cooling (cm⁻³) | 1.6×10¹¹ | 2.7×10¹⁰ | 1.2×10¹⁰ | 7.8×10⁹ |  |
| Free electrons after cooling (cm⁻³) | 1.5×10⁵ | 9.3×10⁵ | 2.1×10⁶ | 3.2×10⁶ |  |

The neutrality was solved again 300 times, with each formation energy drawn independently from its error bar. The middle 68% of those put the Fermi level at 600 K at 0.40 to 0.43 eV and the Cl-on-Br antisite at 0 at 6.2×10²⁰ to 7.5×10²⁰ cm⁻³, and after cooling gave 2.1×10¹⁰ to 6.2×10¹⁰ free holes and 4.0×10⁵ to 1.2×10⁶ free electrons per cm³.

When fixed by the rival phases, the Cl-on-Br antisite at 0 fills 52% of the sites equivalent to its own at 600 K, which is beyond the dilute limit, so the figures only show that such disorder is easy.

In cooling, each kind of defect keeps the number that it had when hot, and only its charge changes.

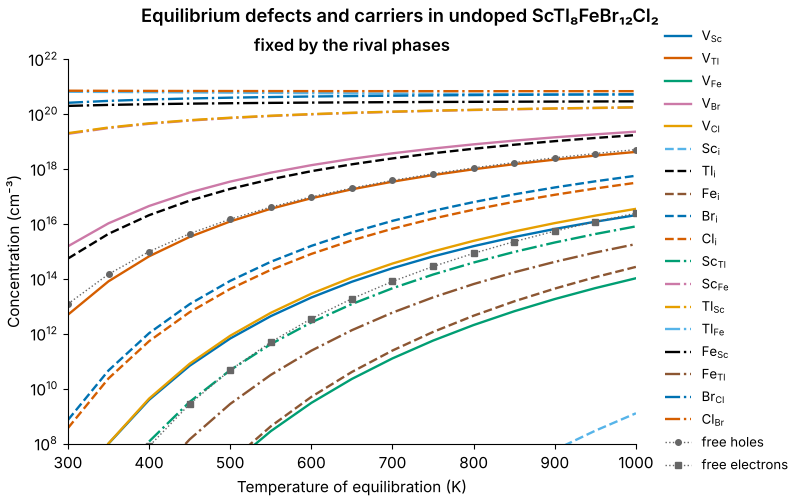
The concentrations of defects, summed over their charge states, and of carriers, if the crystal reaches equilibrium at each temperature. The formation energies and chemical potentials are those at 0 K. Two defects that compensate each other have nearly the same curve, so one can hide the other. What stays below the axis is left out.

### Limits on doping

Doping moves the Fermi level towards a band, which makes the defects of opposite sign cheaper, and it stops where one of them costs nothing. Each limit is taken at the point of the chemical potentials' region that favours it most, which a linear programme finds, and which can lie between corners. For p-type doping that is Δμ = −7.38 eV for Sc, −1.68 eV for Tl, −2.89 eV for Fe, −0.22 eV for Br and −0.66 eV for Cl. For n-type doping that is Δμ = −7.38 eV for Sc, −1.68 eV for Tl, −2.89 eV for Fe, −0.22 eV for Br and −0.66 eV for Cl. Even under the best conditions for p-type doping, the Br vacancy at +1 costs nothing once the Fermi level falls to 0.06 eV, which is 0.06 eV short of the valence band. Even under the best conditions for n-type doping, the Cl-on-Br antisite at −1 costs nothing once the Fermi level rises to 0.75 eV, which is 0.71 eV short of the conduction band. This says nothing of whether a suitable dopant exists.

### Limits

The supercell has 96 atoms. In 192 atoms the energy changed by 0.00 eV for the Tl-on-Fe antisite at 0 and +0.01 eV for the Cl-on-Br antisite at 0. Each kind was calculated on one site, from one start for each charge, except for the few that were started again, where the lowest corrected formation energy counts. Clusters and impurities are left out, so the commonest defect is only that among defects of single atoms. The diagrams, the sets and the equilibrium lack the Sc interstitial at +1, Tl interstitial at −1, Tl-on-Sc antisite at −2, Tl-on-Fe antisite at −1 and Fe-on-Tl antisite at 0, for which no run reached a usable energy. Of the 49 states that count, 1 hadn't finished relaxing. In 8 of the others the energy had nearly stopped falling, but a force of over 0.1 eV/Å was left. The error bars cover the k-points, the charge correction and the unfinished relaxation, and leave out the cell's size, the functional and any lower minimum that no start found. The gap of 1.46 eV is that of r²SCAN+rVV10+U, against 2.00 eV in HSE06, and the free carriers and doping limits depend on it. Charges beyond those listed weren't tried. Semilocal DFT tends to bind holes on anions too weakly. Self-trapping wasn't tried. The filling of the shells with U wasn't controlled, so part of an energy's change with k may be a change of filling. Spin–orbit coupling is left out. The balance between an ion's charges, and so the levels and chemical potentials, depends on U. Only one of the polymorph's orderings was used, and it stands for orderings with 39% of the weight at 300 K. The ions' moments start with 1 Fe up and 1 Fe down in the cell of 48 atoms, an order taken from the study of its magnetism. A Hubbard term is added, with U − J = 2.5 eV on the d shell of Fe (fitted so that the shell has HSE06's moment in polymorph F1), in the crystal and in every phase that holds that element.

## Bound pairs of defects in polymorph F2 of ScTl₈FeBr₁₂Cl₂

Defects of opposite charge attract, and two antisites that undo each other can sit side by side. So the cheapest neutral exchanges or pairs of vacancies were put in one cell and relaxed, the first on its chosen site and the second on the nearest site of its kind. A vacancy near its own interstitial wasn't tried. Such a pair may heal, but where it doesn't it can be much cheaper than the two apart. Such a cell is neutral, but its dipole still meets its images. That is taken away as for two point charges, of the size that the two have when apart, in the static permittivity, and half of it joins the error bar, taken at their nominal charges if those are larger.

The supercell of 96 atoms, the settings of VASP's r²SCAN+rVV10+U, the formation energy and the crystal's chemical potentials are those of the native point defects. There the perfect cell's energy was −2569.3831 eV, and the band edges gave E_v = 1.117 eV and a gap of 1.46 eV.

### The Br-on-Cl antisite with the Cl-on-Br antisite

The two sites are 3.58 Å apart in the perfect crystal. VASP printed this energy after each step of the relaxation, in eV, and then these last iterations.

```
   1 F= -.25690279E+04 E0= -.25690279E+04  d E =-.455667E-14  mag=    -0.0000
   1 F= -.25692435E+04 E0= -.25692435E+04  d E =-.256924E+04  mag=    -0.0063
   2 F= -.25692669E+04 E0= -.25692669E+04  d E =-.256927E+04  mag=     0.0006
   3 F= -.25692720E+04 E0= -.25692720E+04  d E =-.256927E+04  mag=     0.0013
   4 F= -.25692754E+04 E0= -.25692754E+04  d E =-.256928E+04  mag=     0.0010
   5 F= -.25692765E+04 E0= -.25692765E+04  d E =-.256928E+04  mag=    -0.0006
   6 F= -.25692761E+04 E0= -.25692761E+04  d E =-.256928E+04  mag=     0.0007
   7 F= -.25692736E+04 E0= -.25692736E+04  d E =-.256927E+04  mag=     0.0002
   8 F= -.25692773E+04 E0= -.25692773E+04  d E =-.256928E+04  mag=    -0.0000
   9 F= -.25692774E+04 E0= -.25692774E+04  d E =-.256928E+04  mag=     0.0003
  10 F= -.25692772E+04 E0= -.25692772E+04  d E =-.256928E+04  mag=    -0.0004
  11 F= -.25692773E+04 E0= -.25692773E+04  d E =-.256928E+04  mag=    -0.0001
   1 F= -.25692783E+04 E0= -.25692783E+04  d E =-.478738E-58  mag=     0.0000

       N       E                     dE             d eps       ncg     rms          rms(c)
...
DAV:   5    -0.256928413854E+04   -0.78783E-02   -0.11720E-01  2624   0.548E-01    0.620E-01
DAV:   6    -0.256928265454E+04    0.14840E-02   -0.58392E-03  2176   0.180E-01    0.406E-01
DAV:   7    -0.256927917712E+04    0.34774E-02   -0.86117E-03  1984   0.227E-01    0.215E-01
DAV:   8    -0.256927845287E+04    0.72425E-03   -0.62802E-03  1944   0.186E-01    0.112E-01
DAV:   9    -0.256927839868E+04    0.54189E-04   -0.19207E-03  1760   0.760E-02    0.102E-01
DAV:  10    -0.256927830808E+04    0.90598E-04   -0.19197E-04   960   0.432E-02
   1 F= -.25692783E+04 E0= -.25692783E+04  d E =-.478738E-58  mag=     0.0000

  free  energy   TOTEN  =     -2569.27830808 eV
  energy  without entropy=    -2569.27830808  energy(sigma->0) =    -2569.27830808
```

With the other k-point the same atoms gave this.

```
   1 F= -.25692662E+04 E0= -.25692662E+04  d E =-.173499E-56  mag=    -0.0000
```

Among the native defects, the two relaxed states gave these values.

| State | E_defect − E_perfect (eV) | Far atoms' constant (V) | E_corr (eV) | E_f against the pure elements, at E_F = 0 (eV) |
|---|---|---|---|---|
| Br-on-Cl antisite at 0 | −6.640 | 0.000 | 0.000 | 0.47 |
| Cl-on-Br antisite at 0 | 6.673 | 0.000 | 0.000 | −0.44 |

The pair's cell lies −2569.2783 − (−2569.3831) = 0.105 eV from the perfect one, and its largest force ended at 0.027 eV/Å. The relaxation and the second sampling of k took 80 min of wall time on 16 CPU cores. Far apart the two are cheapest at charges 0 and 0, where they cost (−6.640) + (0.000) + (6.673) + (0.000) = 0.033 eV, counting each one's difference and its correction. Their binding energy is 0.033 − (0.105) = −0.07 ± 0.01 eV, where a positive value means that they attract. The error bar covers the k-points, the corrections and the three relaxations, and leaves out strain between images and the functional. An exchange adds and removes nothing, so the pair costs 0.10 eV under any conditions.

### The Fe-on-Sc antisite with the Sc-on-Fe antisite

The two sites are 7.14 Å apart in the perfect crystal. VASP printed this energy after each step of the relaxation, in eV, and then these last iterations.

```
   1 F= -.25688407E+04 E0= -.25688407E+04  d E =-.222170E-11  mag=    -0.0000
   1 F= -.25692210E+04 E0= -.25692210E+04  d E =-.256922E+04  mag=     0.0021
   2 F= -.25692572E+04 E0= -.25692572E+04  d E =-.256926E+04  mag=     0.0007
   3 F= -.25692649E+04 E0= -.25692649E+04  d E =-.256926E+04  mag=     0.0000
   4 F= -.25692650E+04 E0= -.25692650E+04  d E =-.256926E+04  mag=     0.0006
   5 F= -.25692657E+04 E0= -.25692657E+04  d E =-.256927E+04  mag=     0.0007
   6 F= -.25692655E+04 E0= -.25692655E+04  d E =-.256927E+04  mag=     0.0013
   7 F= -.25692677E+04 E0= -.25692677E+04  d E =-.256927E+04  mag=    -0.0012
   8 F= -.25692676E+04 E0= -.25692676E+04  d E =-.256927E+04  mag=    -0.0004
   9 F= -.25692688E+04 E0= -.25692688E+04  d E =-.256927E+04  mag=     0.0002
  10 F= -.25692673E+04 E0= -.25692673E+04  d E =-.256927E+04  mag=    -0.0001
  11 F= -.25692697E+04 E0= -.25692697E+04  d E =-.256927E+04  mag=     0.0000
   1 F= -.25692691E+04 E0= -.25692691E+04  d E =-.330436E-37  mag=    -0.0000

       N       E                     dE             d eps       ncg     rms          rms(c)
...
DAV:   7    -0.256927012100E+04    0.95108E-02   -0.29132E-02  1920   0.385E-01    0.481E-01
DAV:   8    -0.256926997686E+04    0.14414E-03   -0.19423E-02  2264   0.274E-01    0.223E-01
DAV:   9    -0.256926973780E+04    0.23906E-03   -0.33338E-03  1784   0.952E-02    0.189E-01
DAV:  10    -0.256926950798E+04    0.22982E-03   -0.45386E-04  1176   0.479E-02    0.148E-01
DAV:  11    -0.256926901752E+04    0.49045E-03   -0.24723E-03  1984   0.108E-01    0.848E-02
DAV:  12    -0.256926907504E+04   -0.57514E-04   -0.15756E-03  1544   0.699E-02
   1 F= -.25692691E+04 E0= -.25692691E+04  d E =-.330436E-37  mag=    -0.0000

  free  energy   TOTEN  =     -2569.26907504 eV
  energy  without entropy=    -2569.26907504  energy(sigma->0) =    -2569.26907504
```

With the other k-point the same atoms gave this.

```
   1 F= -.25692568E+04 E0= -.25692568E+04  d E =-.250119E-12  mag=     0.0000
```

Among the native defects, the two relaxed states gave these values.

| State | E_defect − E_perfect (eV) | Far atoms' constant (V) | E_corr (eV) | E_f against the pure elements, at E_F = 0 (eV) |
|---|---|---|---|---|
| Fe-on-Sc antisite at 0 | 3.226 | 0.000 | 0.000 | 4.52 |
| Sc-on-Fe antisite at 0 | −3.113 | 0.000 | 0.000 | −4.40 |

The pair's cell lies −2569.2691 − (−2569.3831) = 0.114 eV from the perfect one, and its largest force ended at 0.057 eV/Å. The relaxation and the second sampling of k took 91 min of wall time on 16 CPU cores. Far apart the two are cheapest at charges 0 and 0, where they cost (3.226) + (0.000) + (−3.113) + (0.000) = 0.113 eV, counting each one's difference and its correction. Their binding energy is 0.113 − (0.114) = 0.00 ± 0.01 eV, where a positive value means that they attract. The error bar covers the k-points, the corrections and the three relaxations, and leaves out strain between images and the functional. An exchange adds and removes nothing, so the pair costs 0.11 eV under any conditions.

### The Br vacancy with the Tl vacancy

The two sites are 3.19 Å apart in the perfect crystal. VASP printed this energy after each step of the relaxation, in eV, and then these last iterations.

```
   1 F= -.25007465E+04 E0= -.25007465E+04  d E =-.776255E-17  mag=     0.0000
   1 F= -.25009999E+04 E0= -.25009999E+04  d E =-.250100E+04  mag=    -0.0000
   2 F= -.25010464E+04 E0= -.25010464E+04  d E =-.250105E+04  mag=    -0.0000
   3 F= -.25010639E+04 E0= -.25010639E+04  d E =-.250106E+04  mag=    -0.0000
   4 F= -.25010692E+04 E0= -.25010692E+04  d E =-.250107E+04  mag=    -0.0000
   5 F= -.25010769E+04 E0= -.25010769E+04  d E =-.250108E+04  mag=    -0.0000
   6 F= -.25010819E+04 E0= -.25010819E+04  d E =-.250108E+04  mag=    -0.0000
   7 F= -.25010806E+04 E0= -.25010806E+04  d E =-.250108E+04  mag=     0.0000
   8 F= -.25010871E+04 E0= -.25010871E+04  d E =-.250109E+04  mag=     0.0000
   9 F= -.25010827E+04 E0= -.25010827E+04  d E =-.250108E+04  mag=    -0.0000
  10 F= -.25010905E+04 E0= -.25010905E+04  d E =-.250109E+04  mag=    -0.0000
  11 F= -.25010911E+04 E0= -.25010911E+04  d E =-.250109E+04  mag=    -0.0000
   1 F= -.25010900E+04 E0= -.25010900E+04  d E =-.127101E-52  mag=     0.0000

       N       E                     dE             d eps       ncg     rms          rms(c)
...
DAV:   4    -0.250108709511E+04    0.34720E-01   -0.10852E+00  2068   0.172E+00    0.131E+00
DAV:   5    -0.250109205183E+04   -0.49567E-02   -0.21055E-01  2152   0.854E-01    0.116E+00
DAV:   6    -0.250109212909E+04   -0.77259E-04   -0.24877E-02  2448   0.316E-01    0.527E-01
DAV:   7    -0.250109027950E+04    0.18496E-02   -0.55769E-03  2056   0.157E-01    0.420E-01
DAV:   8    -0.250109007040E+04    0.20911E-03   -0.58774E-03  1880   0.107E-01    0.153E-01
DAV:   9    -0.250109004257E+04    0.27822E-04   -0.38222E-04  1072   0.528E-02
   1 F= -.25010900E+04 E0= -.25010900E+04  d E =-.127101E-52  mag=     0.0000

  free  energy   TOTEN  =     -2501.09004257 eV
  energy  without entropy=    -2501.09004257  energy(sigma->0) =    -2501.09004257
```

With the other k-point the same atoms gave this.

```
   1 F= -.25010720E+04 E0= -.25010720E+04  d E =-.233650E-12  mag=     0.0000
```

Among the native defects, the two relaxed states gave these values.

| State | E_defect − E_perfect (eV) | Far atoms' constant (V) | E_corr (eV) | E_f against the pure elements, at E_F = 0 (eV) |
|---|---|---|---|---|
| Br vacancy at +1 | 12.084 | 0.064 | 0.024 | 0.16 |
| Tl vacancy at −1 | 56.336 | 0.104 | 0.192 | 2.59 |

The pair's cell lies −2501.0900 − (−2569.3831) = 68.293 eV from the perfect one, and its largest force ended at 0.057 eV/Å. The relaxation and the second sampling of k took 94 min of wall time on 16 CPU cores. Far apart the two are cheapest at charges +1 and −1, where they cost (12.084) + (0.024) + (56.336) + (0.192) = 68.636 eV, counting each one's difference and its correction. Two such point charges attract by 0.267 eV among their images and by 0.261 eV alone, so +0.006 eV is added to the pair's cell. Their binding energy is 68.636 − (68.299) = 0.34 ± 0.03 eV, where a positive value means that they attract. The error bar covers the k-points, the corrections and the three relaxations, and leaves out strain between images and the functional. With the removed atoms returned to their reservoirs, the pair costs 0.52 eV when fixed by the rival phases.

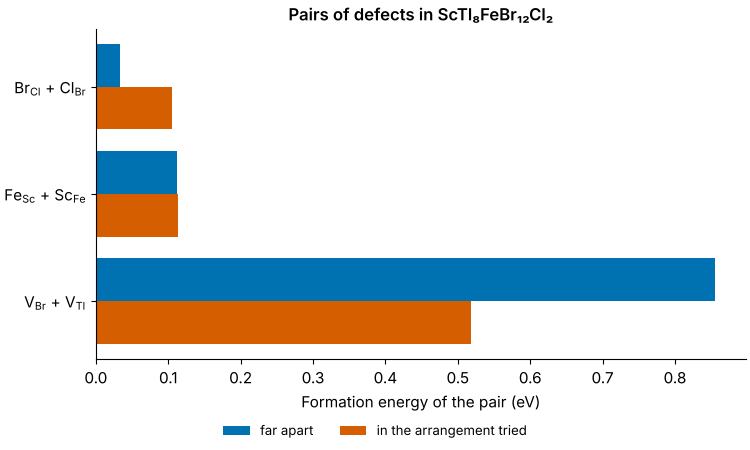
Each neutral pair's formation energy with its two defects far apart, and with the second on the nearest site of its kind to the first one's chosen site, which needn't be the closest pair in the crystal. The difference is their binding energy. A subscript is the site.

One arrangement of each pair was tried: the first defect on its chosen site, and the second on the nearest to that, which needn't be its own best. Another may bind more strongly. Only one start was given to the spins, and they needn't have ended as in the lone defects.
